# Simulated properties of Ga2Ir3Pb3O12, polymorph S23

The nominal charges in Ga2Ir3Pb3O12 are Ga +3, Ir +4, Pb +2 and O -2. A structure search gave the polymorphs and their orderings their names. “The learned potential” is the interatomic potential of that search. PET-MAD and PET-OMat are open learned potentials, and are named wherever they're used. Our DFT code, like VASP, is a plane-wave DFT code. r²SCAN+EpsX is a hybrid whose share of exact exchange is set by the crystal's calculated ε∞. These logs supplement a report on the compound, whose other calculations supply the inputs that aren't derived here.

S23, an ordered state, as relaxed in r²SCAN+rVV10 with no U, in fractional coordinates:
P-1; a 7.161, b 7.643, c 11.493, α 82.6, β 77.7, γ 66.2
Ga 2i 0.345 0.816 0.327
Ga 2i 0.576 0.829 0.077
Ir 2i 0.179 0.176 0.167
Ir 2i 0.240 0.498 0.745
Ir 2i 0.939 0.152 0.430
Pb 2i 0.815 0.341 0.941
Pb 2i 0.748 0.944 0.290
Pb 2i 0.672 0.636 0.577
O 2i 0.316 0.686 0.636
O 2i 0.381 0.298 0.620
O 2i 0.307 0.002 0.029
O 2i 0.967 0.661 0.681
O 2i 0.812 0.318 0.574
O 2i 0.447 0.005 0.219
O 2i 0.080 0.997 0.279
O 2i 0.687 0.666 0.941
O 2i 0.513 0.353 0.806
O 2i 0.221 0.000 0.473
O 2i 0.097 0.679 0.871
O 2i 0.162 0.294 0.847
Ga has 6 O at 1.92–2.13 Å; Ir has 6 O at 1.95–2.11 Å; Pb has 3 or 4 O at 2.23–2.55 Å; Ir–Ir contacts of 2.60 Å.
By those neighbours, the Ga polyhedra share edges with one another and form isolated groups; the Ir polyhedra share edges with one another and form isolated groups; the Pb polyhedra share corners with one another and form isolated groups. All the bonds between cations and anions together form a three-dimensional network.

A calculation below may use another cell or other axes, or relax the structure again.

## Magnetism of Ga2Ir3Pb3O12, polymorph S23

These runs look for the magnetic ground state. They fix a Hubbard U, try several fillings of the open shells, and go on to compare spin orders where there are any to compare.

Starting structure, polymorph S23, as r²SCAN+rVV10 relaxed it
atoms  volume (Å³ an atom)
40     14.042

Our DFT code, linear response in r²SCAN+U, polymorph S23, in a first state, with U in = Ir 4.0 eV, cell repeated 1×1×1
Crystal: 40 atoms, lattice volume = 561.666 Å³
Ir (atom 28 and its equivalents): n₀ = 6.9631, χ₀ = -0.2750 eV⁻¹, χ = -0.1381 eV⁻¹, U = 3.604 eV
Ir (atom 29 and its equivalents): n₀ = 6.9819, χ₀ = -0.2818 eV⁻¹, χ = -0.1402 eV⁻¹, U = 3.583 eV
Ir (atom 30 and its equivalents): n₀ = 7.0994, χ₀ = -0.3912 eV⁻¹, χ = -0.1466 eV⁻¹, U = 4.222 eV

Our DFT code, linear response in r²SCAN+U, polymorph S23, in the lowest state of the search below, with U in = Ir 3.8 eV, cell repeated 1×1×1
Crystal: 40 atoms, lattice volume = 561.666 Å³
Ir (atom 28 and its equivalents): n₀ = 6.9666, χ₀ = -0.2772 eV⁻¹, χ = -0.1387 eV⁻¹, U = 3.603 eV
Ir (atom 29 and its equivalents): n₀ = 6.9856, χ₀ = -0.2840 eV⁻¹, χ = -0.1407 eV⁻¹, U = 3.583 eV
Ir (atom 30 and its equivalents): n₀ = 7.0989, χ₀ = -0.3937 eV⁻¹, χ = -0.1470 eV⁻¹, U = 4.220 eV
Ir (atom 31 and its equivalents): n₀ = 6.9666, χ₀ = -0.2772 eV⁻¹, χ = -0.1387 eV⁻¹, U = 3.603 eV
Ir (atom 32 and its equivalents): n₀ = 7.0989, χ₀ = -0.3937 eV⁻¹, χ = -0.1470 eV⁻¹, U = 4.220 eV
Ir (atom 33 and its equivalents): n₀ = 6.9856, χ₀ = -0.2840 eV⁻¹, χ = -0.1407 eV⁻¹, U = 3.583 eV

U by element, polymorph S23. The U used comes from the state before the last search, as the mean over that element's sites, and the last column is how far it moves when recalculated in that search's lowest state
element  U used (eV)  from             change (eV)
Ir       3.8          linear response  0.0

Occupation-matrix control in r²SCAN+U, polymorph S23, Ir with 5 electrons on four of the cell's six Ir ions, over which the whole cell's energy is shared, while the others start as they last ended: 5 of 5 starts converged, and the lowest 5 end within 1 meV an ion of each other
above lowest (eV an ion)  gap (eV)  moments (μB)
0.0000                    0.44      O |m| 0.00 to 0.14 Ir |m| 0.00 to 0.50

Occupation-matrix control in r²SCAN+U, polymorph S23, Ir with 4 electrons on two of the cell's six Ir ions, over which the whole cell's energy is shared, while the others start as they last ended: 9 of 9 starts converged, and the lowest 9 end within 1 meV an ion of each other
above lowest (eV an ion)  gap (eV)  moments (μB)
0.0000                    0.45      O |m| 0.00 to 0.14 Ir |m| 0.00 to 0.50

Our DFT code, U-ramping in r²SCAN+U, polymorph S23 (some columns)
ramp step   1: up U = 0.0000 eV  F+E_penalty+E_count = -172010.70364662 eV  (n_scf = 29, accepted)
ramp step   2: up U = 0.2500 eV  F+E_penalty+E_count = -172009.65183081 eV  (n_scf = 21, accepted)
ramp step   3: up U = 0.5000 eV  F+E_penalty+E_count = -172008.61284019 eV  (n_scf = 12, accepted)
ramp step   4: up U = 1.0000 eV  F+E_penalty+E_count = -172006.55050293 eV  (n_scf = 13, accepted)
ramp step   5: up U = 1.5000 eV  F+E_penalty+E_count = -172004.50562420 eV  (n_scf = 13, accepted)
ramp step   6: up U = 2.2500 eV  F+E_penalty+E_count = -172001.46655643 eV  (n_scf = 15, accepted)
ramp step   7: up U = 3.0000 eV  F+E_penalty+E_count = -171998.45801248 eV  (n_scf = 16, accepted)
ramp step   8: up U = 3.7500 eV  F+E_penalty+E_count = -171995.47821652 eV  (n_scf = 18, accepted)
ramp step   9: up U = 3.8000 eV  F+E_penalty+E_count = -171995.28057135 eV  (n_scf = 11, accepted)

The routes to the ground state at that U, polymorph S23. Each is named for its start, which the run is free to leave. The fillings tried have the nominal charge's count of electrons, or one within an electron of it. Where none of them beat the state that the search began with, an element's lowest filling is that state's
route                          E (eV)         gap (eV)  moments (μB)
lowest of all                  -171995.43265  0.612     Ir -0.49,-0.47,+0.03,+0.49,-0.03,+0.47
each element's lowest filling  -171995.28057  0.444     O |m| 0.00 to 0.14 Ir +0.50,+0.48,+0.00,+0.50,+0.00,+0.48
Our code's search              -171995.43265  0.612     Ir -0.49,-0.47,+0.03,+0.49,-0.03,+0.47
U-ramping                      -171995.28057  0.444     O |m| 0.00 to 0.14 Ir +0.50,+0.48,+0.00,+0.50,+0.00,+0.48

The state that goes on, after relaxation of the cell and atoms in r²SCAN+U+D4, polymorph S23
state      atoms  volume (Å³ an atom)  space group  E (eV)         gap (eV)  moments (μB)
filling 1  40     14.147               P-1          -171999.78678  0.614     O |m| 0.00 to 0.12 Ir +0.52,+0.50,-0.00,+0.52,-0.00,+0.50

The primitive cell to which the supercells and wavevectors below refer, and its spins, polymorph S23
a =   7.2009   0.0094  -0.0189  (Å; length 7.201)
b =   3.1784   7.0131  -0.0015  (Å; length 7.700)
c =   2.5522   0.5641  11.2057  (Å; length 11.506)
element  fractional position   moment (μB)
Ir       0.1815 0.1753 0.1673  +0.52
Ir       0.2394 0.4976 0.7448  +0.49
Ir       0.8187 0.8256 0.8325  +0.52
Ir       0.7609 0.5033 0.2550  +0.49

Collinear spin orders in r²SCAN+U, polymorph S23: the lowest 14 of 27, each against parallel spins in its own supercell (rows of the matrix on the primitive cell)
supercell    spins     above parallel (meV a primitive cell)  gap (eV)
101/011/002  udduduud  -104.831                               0.70
100/020/001  uudddduu  -104.220                               0.76
110/020/001  udduduud  -102.805                               0.70
110/020/001  uuuudddd  -101.866                               0.71
100/011/002  uudddduu  -101.852                               0.75
100/010/001  uudd      -99.764                                0.77
100/020/001  ududdudu  -98.757                                0.76
100/010/002  uudddduu  -97.817                                0.73
200/010/001  udduduud  -97.281                                0.65
200/010/001  uuuudddd  -96.241                                0.64
100/010/002  ududdudu  -96.203                                0.73
100/010/001  udud      -94.288                                0.71
110/020/001  uuuddddu  -64.614                                0.70
110/020/001  uududdud  -57.896                                0.70

The order that is called the lowest from here on, polymorph S23
udduduud in 101/011/002

Heisenberg fit, E = −Σ J s·s′ over pairs of unit spins within 7.0 Å, polymorph S23: 27 orders, rms energy 72.183 meV, rms miss of an order that is left out 7.056 meV
pair   distance (Å)  pairs a cell  J (meV)         error (meV)
Ir–Ir  3.10–3.10     2             -21.777         0.738
Ir–Ir  5.16–5.16     2             -1.667          0.676
Ir–Ir  5.27–5.27     2             -1.092          0.675
Ir–Ir  5.29–5.29     1             -1.229          1.129
Ir–Ir  5.92–5.92     1             not determined
Ir–Ir  6.00–6.01     2             -0.074          0.632
Ir–Ir  6.05–6.05     1             not determined
Ir–Ir  6.12–6.12     1             not determined
Ir–Ir  6.48–6.48     1             not determined
Ir–Ir  6.87–6.87     2             not determined

Our DFT code, HSE06, polymorph S23, the lowest order, run in supercell 101/011/002
Crystal: 80 atoms, lattice volume = 1131.744 Å³
Magnetization: 0.0000 μB (382.0000 up, 382.0000 down)
Absolute magnetization: 7.8889 μB (∫|ρ↑−ρ↓|, with the PAW one-centre terms)
E sigma→0 (E₀):  -343623.490035 eV

Our DFT code, HSE06, polymorph S23, a rival (uudd in 100/010/001), run in supercell 101/011/002
Crystal: 80 atoms, lattice volume = 1131.744 Å³
Magnetization: 0.0000 μB (382.0000 up, 382.0000 down)
Absolute magnetization: 7.9009 μB (∫|ρ↑−ρ↓|, with the PAW one-centre terms)
E sigma→0 (E₀):  -343623.482634 eV

Classical Monte Carlo on the fitted couplings, without anisotropy, polymorph S23. Those that aren't determined keep the damped fit's own values. The order parameter m is the root of the spins' share in their strongest wavevector, and the other columns are the largest cell's. χ is from the net moment's mean square with nothing subtracted, so in a cell with a net moment it grows with the cell
T (K)  m, 576 spins  m, 1024 spins  m, 4608 spins  C (k_B a spin)  χ (μB/T a spin)  net moment / saturation  wavevector
3.56   0.891         0.885          0.878          0.94            0.000191         0.001                    0 0 0
4.72   0.848         0.843          0.836          1.06            0.000197         0.002                    0 0 0
5.84   0.809         0.805          0.789          1.07            0.000208         0.002                    0 0 0
7.75   0.722         0.718          0.699          1.04            0.000199         0.002                    0 0 0
10     0.588         0.578          0.524          1.22            0.000215         0.003                    0 0 0
12.7   0.285         0.243          0.153          1.16            0.000228         0.003                    0 0 0
16.9   0.216         0.174          0.092          0.77            0.000211         0.003                    0.083 0.083 0.25
20.9   0.196         0.157          0.083          0.55            0.000208         0.004                    0.083 0.083 0.875
27.7   0.184         0.145          0.075          0.61            0.000195         0.004                    0 0 0.25

Peaks in that Monte Carlo, polymorph S23
spins  peak of m's variance (K)  maximum of smoothed C (K)  its height (k_B a spin)
576    11.25                     10.3                       1.66
1024   11.63                     11                         1.35
4608   11.12                     8.93                       1.36
peak of m's variance for 8 sets of couplings drawn from the fit's errors, each cooled through half as many temperatures, 576 spins (K): 9.49, 11.9, 19.84, 7.12, 14.26, 13.39, 14.73, 9.99
their standard deviation (K): 3.92
m at the lowest temperature (2 K), from the smallest cell to the largest: 0.939, 0.939, 0.932
the largest cell's strongest wavevector at the 27 temperatures below the peak: 0 0 0 at 27
its highest m there: 0.932

The lowest order after its own relaxation in r²SCAN+U+D4, polymorph S23. A supercell has its own k-mesh, so this energy doesn't compare with the primitive cell's
state         atoms  volume (Å³ an atom)  space group  E (eV)         gap (eV)  moments (μB)
lowest order  80     14.115               P-1          -343999.83969  0.652     Ir |m| 0.01 to 0.50



Our DFT code, the lowest of the runs with spin–orbit coupling, polymorph S23. Fully relativistic potentials give this energy a zero of its own.
r²SCAN+U gives a shell that isn't half full too little orbital moment, in an f shell by several times, so its orbital and total moments here are unreliable
Magnetization: |M| = 0.0000 μB,  M = (+0.0000, +0.0000, +0.0000) μB
E sigma→0 (E₀):  -343269.843076 eV
--- Hubbard shell moments (per corrected site; Tr N in electrons; μ in μ_B) ---
  shell 0 (Ir): Tr N=6.9415  μ_S=(+0.3331, +0.3386, -0.4602)  μ_L=(+0.1434, +0.1612, -0.2438)  μ=(+0.4765, +0.4998, -0.7040)
  shell 1 (Ir): Tr N=6.9667  μ_S=(-0.3118, -0.3210, +0.4324)  μ_L=(-0.1125, -0.1491, +0.2078)  μ=(-0.4242, -0.4702, +0.6402)
  shell 2 (Ir): Tr N=7.0664  μ_S=(+0.0031, -0.0075, +0.0117)  μ_L=(+0.0146, -0.0109, +0.0024)  μ=(+0.0177, -0.0185, +0.0141)
  shell 3 (Ir): Tr N=6.9415  μ_S=(-0.3331, -0.3386, +0.4602)  μ_L=(-0.1434, -0.1612, +0.2438)  μ=(-0.4765, -0.4998, +0.7040)
  shell 4 (Ir): Tr N=7.0664  μ_S=(-0.0031, +0.0075, -0.0117)  μ_L=(-0.0146, +0.0109, -0.0024)  μ=(-0.0177, +0.0185, -0.0141)
  (the other shells' lines are left out)

Our DFT code, high-frequency dielectric tensor by linear response in HSE06, polymorph S23, and the hybrid's share of exact exchange
  4.892   -0.237   -0.272
 -0.237    6.073   -0.590
 -0.272   -0.590    5.377
3 / trace = 3 / 16.341 = 0.184
Our DFT code warned that the k-mesh looks too coarse for this response.

### Limits

An order is the lowest only among the collinear ones that were tried, and on the one state of the open shells that they started from. Any temperature is for classical spins with fitted couplings. For an open f shell that isn't half filled, those leave out the shell's large anisotropy, and the temperature is no prediction.

## The Hubbard U of Ga2Ir3Pb3O12, polymorph S23

Semilocal functionals spread the electrons of a partly filled d or f shell too far, because each electron partly repels itself. DFT+U adds a penalty on fractional occupations of that shell, and its strength U has to come from somewhere. Here it is calculated in two ways, in VASP 6.6.1 with r²SCAN.

The structure is polymorph S23. These are its lattice vectors in Å, and its atoms with their fractional coordinates:

```
   7.1609   -0.0362   -0.0331
   3.1164    6.9785   -0.0162
   2.5123    0.5332   11.2024
1 O 0.3158 0.6858 0.6363
2 O 0.3815 0.2984 0.6198
3 O 0.3066 0.0016 0.0289
4 O 0.9668 0.6606 0.6810
5 O 0.8120 0.3181 0.5741
6 O 0.4466 0.0047 0.2190
7 O 0.0804 0.9972 0.2788
8 O 0.6874 0.6663 0.9405
9 O 0.5134 0.3532 0.8059
10 O 0.2212 0.9999 0.4733
11 O 0.0969 0.6789 0.8705
12 O 0.1621 0.2944 0.8471
13 O 0.8379 0.7056 0.1529
14 O 0.9031 0.3211 0.1295
15 O 0.7788 0.0001 0.5267
16 O 0.4866 0.6468 0.1941
17 O 0.3126 0.3337 0.0595
18 O 0.9196 0.0028 0.7212
19 O 0.5534 0.9953 0.7810
20 O 0.1880 0.6819 0.4259
21 O 0.0332 0.3394 0.3190
22 O 0.6934 0.9984 0.9711
23 O 0.6185 0.7016 0.3802
24 O 0.6842 0.3142 0.3637
25 Ga 0.3449 0.8162 0.3274
26 Ga 0.5762 0.8285 0.0768
27 Ga 0.6551 0.1838 0.6726
28 Ga 0.4238 0.1715 0.9232
29 Ir 0.1790 0.1763 0.1668
30 Ir 0.2400 0.4975 0.7451
31 Ir 0.9386 0.1523 0.4298
32 Ir 0.8210 0.8237 0.8332
33 Ir 0.0614 0.8477 0.5702
34 Ir 0.7600 0.5025 0.2549
35 Pb 0.8149 0.3411 0.9412
36 Pb 0.7478 0.9438 0.2895
37 Pb 0.6724 0.6360 0.5772
38 Pb 0.3276 0.3640 0.4228
39 Pb 0.2522 0.0562 0.7105
40 Pb 0.1851 0.6589 0.0588
```

### The U that matches a hybrid functional

A hybrid functional removes part of the same self-interaction error as a U does, with no parameter for each element. So one way to fix U is to ask at which value r²SCAN+U leaves the same moment on the open shell as HSE06 does. That moment measures how far the shell's electrons are shared with its neighbours. All these runs have the cell of 40 atoms, a 3×2×2 k-mesh and a cutoff of 500 eV, so that they can be compared directly. The U has Dudarev's form, in which it stands for U − J. Every run starts from the orbitals at U = 4 eV, directly or through its neighbours in U, and is restarted if it doesn't settle, sometimes from free atoms. The inputs shown are excerpts, and the cycles shown are the last start's last. HSE06 has PRECFOCK = Fast. In the tables of moments, ion 29 is Ir, ion 30 is Ir, ion 31 is Ir, ion 32 is Ir, ion 33 is Ir, ion 34 is Ir.

#### r²SCAN+U at U = 0 eV

```
DAV:   7    -0.893013886749E+03   -0.20295E-04   -0.44395E-04  7704   0.847E-02    0.645E-02
DAV:   8    -0.893013919026E+03   -0.32277E-04   -0.75761E-05  4464   0.426E-02
   1 F= -.89301392E+03 E0= -.89301295E+03  d E =-.193078E-02  mag=     0.0097

 magnetization (x)
# of ion       s       p       d       f       tot
   29        0.052   0.003   0.524   0.000   0.580
   30       -0.045  -0.003  -0.480  -0.000  -0.529
   31       -0.004  -0.000  -0.035  -0.000  -0.039
   32        0.052   0.003   0.524   0.000   0.580
   33       -0.004  -0.000  -0.035  -0.000  -0.039
   34       -0.045  -0.003  -0.480  -0.000  -0.529
```

| Spin | Highest filled level (eV) | Lowest empty level (eV) |
| --- | --- | --- |
| 1 | 4.7409 | 5.0909 |
| 2 | 4.7875 | 5.2194 |

The gap is 5.0909 − (4.7875) = 0.3034 eV.

#### r²SCAN+U at U = 2 eV

```
DAV:   6    -0.882217841013E+03   -0.42380E-03   -0.74378E-04 10192   0.102E-01    0.139E-01
DAV:   7    -0.882217832938E+03    0.80759E-05   -0.14816E-04  6504   0.761E-02
   1 F= -.88221783E+03 E0= -.88221783E+03  d E =-.115478E-05  mag=     0.0000

 magnetization (x)
# of ion       s       p       d       f       tot
   29        0.064   0.004   0.656   0.000   0.725
   30       -0.058  -0.004  -0.630  -0.000  -0.692
   31       -0.001   0.000  -0.011  -0.000  -0.011
   32        0.064   0.004   0.656   0.000   0.725
   33       -0.001   0.000  -0.011  -0.000  -0.011
   34       -0.058  -0.004  -0.630  -0.000  -0.692
```

| Spin | Highest filled level (eV) | Lowest empty level (eV) |
| --- | --- | --- |
| 1 | 4.4154 | 5.1067 |
| 2 | 4.4826 | 5.1180 |

The gap is 5.1067 − (4.4826) = 0.6241 eV.

#### r²SCAN+U at U = 4 eV

```
ENCUT = 500
LASPH = True
LMAXMIX = 6
EDIFF = 3.9999999999999996e-05
ISMEAR = 0
SIGMA = 0.1
ISPIN = 2
LDAU = True
LDAUTYPE = 2
LDAUL = -1 -1 2 -1
LDAUU = 0 0 4 0
LDAUJ = 0 0 0 0
METAGGA = R2SCAN
ISTART = 0
ICHARG = 2
```

```
DAV:  24    -0.871902583040E+03   -0.23131E-03   -0.13260E-04  5720   0.474E-02    0.432E-02
DAV:  25    -0.871902617777E+03   -0.34737E-04   -0.10829E-04  5000   0.448E-02
   1 F= -.87190262E+03 E0= -.87190262E+03  d E =-.657680E-08  mag=     0.0000

 magnetization (x)
# of ion       s       p       d       f       tot
   29        0.072   0.005   0.732   0.001   0.808
   30       -0.065  -0.004  -0.711  -0.000  -0.780
   31        0.000   0.000  -0.003  -0.000  -0.002
   32        0.072   0.005   0.732   0.001   0.808
   33        0.000   0.000  -0.003  -0.000  -0.002
   34       -0.065  -0.004  -0.711  -0.000  -0.780
```

| Spin | Highest filled level (eV) | Lowest empty level (eV) |
| --- | --- | --- |
| 1 | 4.1237 | 4.9686 |
| 2 | 4.2019 | 4.9827 |

The gap is 4.9686 − (4.2019) = 0.7667 eV.

#### r²SCAN+U at U = 6 eV

```
DAV:   6    -0.861998308147E+03   -0.51530E-03   -0.10646E-03 11392   0.131E-01    0.134E-01
DAV:   7    -0.861998303145E+03    0.50019E-05   -0.29635E-04  8768   0.883E-02
   1 F= -.86199830E+03 E0= -.86199830E+03  d E =-.476099E-09  mag=    -0.0000

 magnetization (x)
# of ion       s       p       d       f       tot
   29        0.078   0.005   0.792   0.001   0.876
   30       -0.071  -0.005  -0.774  -0.001  -0.851
   31        0.001   0.000   0.001  -0.000   0.001
   32        0.078   0.005   0.792   0.001   0.876
   33        0.001   0.000   0.001  -0.000   0.001
   34       -0.071  -0.005  -0.774  -0.001  -0.851
```

| Spin | Highest filled level (eV) | Lowest empty level (eV) |
| --- | --- | --- |
| 1 | 3.8870 | 4.8041 |
| 2 | 3.9730 | 4.8216 |

The gap is 4.8041 − (3.9730) = 0.8311 eV.

#### r²SCAN+U at U = 8 eV

```
DAV:   9    -0.852489099529E+03   -0.30924E-03   -0.46831E-04  9488   0.854E-02    0.105E-01
DAV:  10    -0.852489111514E+03   -0.11985E-04   -0.74918E-05  5832   0.418E-02
   1 F= -.85248911E+03 E0= -.85248911E+03  d E =-.393795E-08  mag=    -0.0000

 magnetization (x)
# of ion       s       p       d       f       tot
   29        0.084   0.006   0.845   0.001   0.936
   30       -0.077  -0.005  -0.831  -0.001  -0.914
   31        0.001   0.000   0.003  -0.000   0.004
   32        0.084   0.006   0.845   0.001   0.936
   33        0.001   0.000   0.003  -0.000   0.004
   34       -0.077  -0.005  -0.831  -0.001  -0.914
```

| Spin | Highest filled level (eV) | Lowest empty level (eV) |
| --- | --- | --- |
| 1 | 3.7840 | 4.5884 |
| 2 | 3.8074 | 4.6146 |

The gap is 4.5884 − (3.8074) = 0.7810 eV.

#### r²SCAN+U at U = 10 eV

```
DAV:  14    -0.843380093249E+03   -0.41565E-04   -0.97494E-05  5496   0.409E-02    0.448E-02
DAV:  15    -0.843380108277E+03   -0.15028E-04   -0.16003E-05  3920   0.293E-02
   1 F= -.84338011E+03 E0= -.84338009E+03  d E =-.328801E-04  mag=     0.0000

 magnetization (x)
# of ion       s       p       d       f       tot
   29        0.090   0.006   0.891   0.001   0.988
   30       -0.083  -0.006  -0.879  -0.001  -0.969
   31        0.002   0.000   0.013  -0.000   0.015
   32        0.090   0.006   0.891   0.001   0.988
   33        0.002   0.000   0.013  -0.000   0.015
   34       -0.083  -0.006  -0.879  -0.001  -0.969
```

| Spin | Highest filled level (eV) | Lowest empty level (eV) |
| --- | --- | --- |
| 1 | 3.7737 | 4.2732 |
| 2 | 3.7534 | 4.3547 |

The gap is 4.2732 − (3.7737) = 0.4995 eV.

#### HSE06

```
ENCUT = 500
LASPH = True
LMAXMIX = 6
EDIFF = 0.00015999999999999999
ISMEAR = 0
SIGMA = 0.1
ISPIN = 2
GGA = PE
LHFCALC = True
HFSCREEN = 0.20787
PRECFOCK = Fast
ISTART = 1
ICHARG = 0
```

```
DAV:   7    -0.311013331027E+03   -0.72345E-07   -0.22044E-05  4608   0.264E-02    0.235E-02
DAV:   8    -0.311013331771E+03   -0.74361E-06   -0.15825E-05  4608   0.260E-02
   1 F= -.31101333E+03 E0= -.31101333E+03  d E =-.107364E-11  mag=    -0.0000

 magnetization (x)
# of ion       s       p       d       f       tot
   29        0.044   0.005   0.653   0.000   0.701
   30       -0.040  -0.004  -0.631  -0.000  -0.675
   31        0.001   0.000  -0.010  -0.000  -0.010
   32        0.044   0.005   0.653   0.000   0.701
   33        0.001   0.000  -0.010  -0.000  -0.010
   34       -0.040  -0.004  -0.631  -0.000  -0.675
```

| Spin | Highest filled level (eV) | Lowest empty level (eV) |
| --- | --- | --- |
| 1 | 3.9698 | 5.3169 |
| 2 | 4.0364 | 5.3311 |

The gap is 5.3169 − (4.0364) = 1.2805 eV.

#### Matching

HSE06's gap is 1.2805 eV, and the scan's gaps run from 0.3034 to 0.8311 eV. No two neighbouring runs with a gap and HSE06's spin state lie on either side of it, so the gap fixes no U.

The gap reaches half of HSE06's at U = 2 + 2 × (0.6402 − 0.6241) / (0.7667 − 0.6241) = 2.23 eV.

Ir's mean moment is 0.4313 μB in HSE06, and 0.3463 and 0.4323 at U = 0 and 2 eV. So U = 0 + 2 × (0.4313 − 0.3463) / (0.4323 − 0.3463) = 1.98 eV. Atom by atom the same working gives 1.95, 2.02, 2.25, 1.95, 2.25, 2.02, and those that match and have at least 0.1 μB in HSE06 have a standard deviation of 0.04 eV. The moment changes by 0.0430 μB per eV there, so its last printed digit is worth 0.02 eV. In quadrature these give ± 0.04 eV (2.0%), which is numerical only.

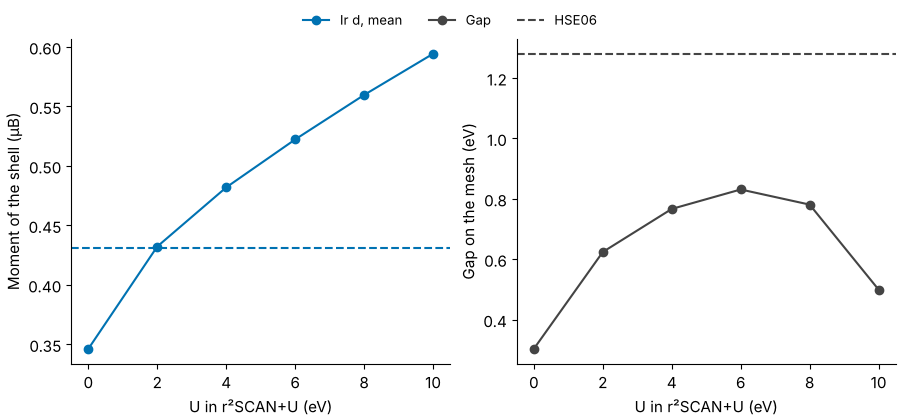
The open shell's moment (left) and the gap (right) in r²SCAN+U against U. The dashed lines are HSE06's values on the same cell and k-mesh.

### Linear response

The exact energy is straight between whole numbers of electrons, and a semilocal functional's is curved. DFT+U assumes that the same should hold for one shell. Linear response measures that curvature. The levels of one atom's shell are lowered by a small amount α, and the shell's electrons N are counted. With the density held the answer is χ₀ = dN/dα, which comes from the orbitals mixing anew, and in a metal also from their refilling. Once the density is self-consistent it is χ, which the electrons' repulsion has made smaller. Then U = 1/χ − 1/χ₀. In VASP the shift is LDAUTYPE = 3, whose LDAUU and LDAUJ lower the two spins' levels. It can't be joined with a U, so the state that answers is plain r²SCAN's. A meta-GGA's potential depends on the kinetic-energy density too, so that is held along with the density. The occupation matrices are held with them, which is why the bare count is read from the table of charges. Only the shifted atom's own answer is inverted, and not the matrix over all sites.

#### Ir (atom 29), in a cell of 40 atoms

The cell is the primitive one, which puts the shifted atom's nearest image 7.16 Å away, and the k-mesh is 3×3×2. The shifted atom is made a species of its own, so these outputs number the ions anew, with it as ion 1. Of the other Ir, ion 36 lies 5.16 Å from it, ion 37 lies 3.17 Å from it, ion 38 lies 5.31 Å from it, ion 39 lies 5.05 Å from it, ion 40 lies 3.09 Å from it.

The main lines of the ground state's input and its cycles, both from its last start if it needed several, the shell's occupation matrix for each spin, and the charges and moments:

```
ENCUT = 500
LASPH = True
LMAXMIX = 6
EDIFF = 8e-07
ISMEAR = 0
SIGMA = 0.03
ISPIN = 2
METAGGA = R2SCAN
LDAU = True
LDAUTYPE = 3
LDAUL = 2 -1 -1 -1 2
LDAUU = 0 0 0 0 0
LDAUJ = 0 0 0 0 0
ISTART = 0
ICHARG = 2
```

```
       N       E                     dE             d eps       ncg     rms          rms(c)
DAV:   1     0.942837630250E+04    0.94284E+04   -0.17615E+05 11308   0.257E+03
DAV:   2     0.171603493821E+04   -0.77123E+04   -0.72404E+04 11520   0.102E+03
DAV:   3    -0.570306064360E+03   -0.22863E+04   -0.21515E+04 11336   0.589E+02
DAV:   4    -0.105848543746E+04   -0.48818E+03   -0.46625E+03 16756   0.325E+02
DAV:   5    -0.110228531869E+04   -0.43800E+02   -0.40322E+02 16800   0.928E+01
DAV:   6    -0.110662512874E+04   -0.43398E+01   -0.40378E+01 17720   0.269E+01    0.143E+02
DAV:   7    -0.898442849235E+03    0.20818E+03   -0.12893E+02 15680   0.444E+01    0.111E+02
DAV:   8    -0.892817212407E+03    0.56256E+01   -0.76088E+01 17584   0.309E+01    0.794E+01
DAV:   9    -0.893948510455E+03   -0.11313E+01   -0.86381E+00 16664   0.126E+01    0.424E+01
DAV:  10    -0.893249255069E+03    0.69926E+00   -0.34159E+00 15868   0.102E+01    0.101E+01
DAV:  11    -0.893045028002E+03    0.20423E+00   -0.10660E+00 16904   0.499E+00    0.541E+00
DAV:  12    -0.893045296759E+03   -0.26876E-03   -0.20969E-01 17392   0.173E+00    0.270E+00
DAV:  13    -0.893043864446E+03    0.14323E-02   -0.30810E-02 16720   0.976E-01    0.191E+00
DAV:  14    -0.893046288237E+03   -0.24238E-02   -0.11802E-02 16256   0.419E-01    0.113E+00
DAV:  15    -0.893045602060E+03    0.68618E-03   -0.74682E-03 16104   0.467E-01    0.535E-01
DAV:  16    -0.893045323146E+03    0.27891E-03   -0.24352E-03 17496   0.170E-01    0.381E-01
DAV:  17    -0.893045056379E+03    0.26677E-03   -0.12343E-03 16536   0.166E-01    0.311E-01
DAV:  18    -0.893044221294E+03    0.83509E-03   -0.69776E-04 17032   0.109E-01    0.148E-01
DAV:  19    -0.893044564867E+03   -0.34357E-03   -0.37460E-04 16720   0.899E-02    0.210E-01
DAV:  20    -0.893044369374E+03    0.19549E-03   -0.56033E-05 16312   0.246E-02    0.161E-01
DAV:  21    -0.893044220506E+03    0.14887E-03   -0.24257E-05 12944   0.217E-02    0.996E-02
DAV:  22    -0.893044202927E+03    0.17579E-04   -0.12448E-05 14072   0.173E-02    0.810E-02
DAV:  23    -0.893044113205E+03    0.89721E-04   -0.39600E-06  9096   0.833E-03    0.397E-02
DAV:  24    -0.893044122426E+03   -0.92208E-05   -0.15466E-06  8032   0.775E-03    0.397E-02
DAV:  25    -0.893044103145E+03    0.19281E-04   -0.67923E-07  6896   0.526E-03    0.273E-02
DAV:  26    -0.893044088423E+03    0.14721E-04   -0.60900E-07  6768   0.516E-03    0.167E-02
DAV:  27    -0.893044068407E+03    0.20016E-04   -0.56316E-07  6720   0.485E-03    0.465E-03
DAV:  28    -0.893044070242E+03   -0.18348E-05   -0.44410E-07  6648   0.438E-03    0.587E-03
DAV:  29    -0.893044064198E+03    0.60441E-05   -0.36358E-07  6416   0.387E-03    0.264E-03
DAV:  30    -0.893044060391E+03    0.38070E-05   -0.29480E-07  6280   0.349E-03    0.914E-04
DAV:  31    -0.893044064363E+03   -0.39714E-05   -0.22665E-07  6152   0.303E-03    0.382E-03
DAV:  32    -0.893044057282E+03    0.70806E-05   -0.20379E-07  6008   0.273E-03    0.272E-04
DAV:  33    -0.893044058232E+03   -0.95000E-06   -0.17723E-07  5840   0.260E-03    0.119E-03
DAV:  34    -0.893044056603E+03    0.16291E-05   -0.15989E-07  5768   0.236E-03    0.763E-04
DAV:  35    -0.893044055066E+03    0.15370E-05   -0.14777E-07  5760   0.229E-03    0.329E-04
DAV:  36    -0.893044054363E+03    0.70243E-06   -0.13645E-07  5760   0.214E-03
   1 F= -.89304405E+03 E0= -.89304405E+03  d E =-.522002E-12  mag=    -0.0000
```

```
spin component  1
  0.6108  0.0398 -0.0932  0.1728  0.0678
  0.0398  0.5005 -0.1325 -0.0772  0.1042
 -0.0932 -0.1325  0.7594  0.0548  0.0896
  0.1728 -0.0772  0.0548  0.7237 -0.0395
  0.0678  0.1042  0.0896 -0.0395  0.7896
spin component  2
  0.5625 -0.0187 -0.0441  0.1990 -0.0419
 -0.0187  0.3945 -0.0643 -0.0283 -0.0442
 -0.0441 -0.0643  0.6890  0.0214  0.2187
  0.1990 -0.0283  0.0214  0.6964  0.0389
 -0.0419 -0.0442  0.2187  0.0389  0.5181
```

```
 total charge
# of ion       s       p       d       f       tot
    1        3.625   6.118   6.187   0.061  15.991
   36        3.591   6.116   6.208   0.060  15.975
   37        3.607   6.117   6.218   0.058  16.001
   38        3.625   6.118   6.187   0.061  15.991
   39        3.607   6.117   6.218   0.058  16.001
   40        3.591   6.116   6.208   0.060  15.975

 magnetization (x)
# of ion       s       p       d       f       tot
    1        0.052   0.003   0.522   0.000   0.577
   36       -0.045  -0.003  -0.476  -0.000  -0.524
   37       -0.004  -0.000  -0.032  -0.000  -0.036
   38        0.052   0.003   0.522   0.000   0.577
   39       -0.004  -0.000  -0.032  -0.000  -0.036
   40       -0.045  -0.003  -0.476  -0.000  -0.524
```

The two traces add to 3.3840 + 2.8605 = 6.2445 d electrons. The table of charges is a slightly different projection, and has 6.187. A run with the density held has this input, and a self-consistent one ICHARG = 1 in place of 11:

```
ENCUT = 500
LASPH = True
LMAXMIX = 6
EDIFF = 8e-07
ISMEAR = 0
SIGMA = 0.03
ISPIN = 2
METAGGA = R2SCAN
LDAU = True
LDAUTYPE = 3
LDAUL = 2 -1 -1 -1 2
LDAUU = 0.1 0.0 0.0 0.0 0.0
LDAUJ = 0.1 0.0 0.0 0.0 0.0
ISTART = 1
ICHARG = 11
```

With the density held, and LDAUU = 0 and LDAUJ = 0, which should give back the ground state:

```
DAV:   5    -0.893044053884E+03   -0.94806E-08   -0.95618E-08  5280   0.174E-03
DAV:   6    -0.893044053893E+03   -0.89494E-08   -0.89193E-08  5280   0.166E-03
   1 F= -.89304405E+03 E0= -.89304405E+03  d E =-.154944E-14  mag=    -0.0000

 total charge
# of ion       s       p       d       f       tot
    1        3.625   6.118   6.187   0.061  15.991
   36        3.591   6.116   6.208   0.060  15.975
   37        3.607   6.117   6.218   0.058  16.001
   38        3.625   6.118   6.187   0.061  15.991
   39        3.607   6.117   6.218   0.058  16.001
   40        3.591   6.116   6.208   0.060  15.975

 magnetization (x)
# of ion       s       p       d       f       tot
    1        0.052   0.003   0.522   0.000   0.577
   36       -0.045  -0.003  -0.476  -0.000  -0.524
   37       -0.004  -0.000  -0.032  -0.000  -0.036
   38        0.052   0.003   0.522   0.000   0.577
   39       -0.004  -0.000  -0.032  -0.000  -0.036
   40       -0.045  -0.003  -0.476  -0.000  -0.524
```

With the density held, and LDAUU = 0.1 and LDAUJ = 0.1:

```
DAV:   5    -0.893670817620E+03   -0.10485E-06   -0.10480E-06  5280   0.558E-03
DAV:   6    -0.893670817690E+03   -0.69675E-07   -0.69527E-07  5280   0.484E-03
   1 F= -.89367082E+03 E0= -.89367082E+03  d E =-.169884E-14  mag=    -0.0000

 total charge
# of ion       s       p       d       f       tot
    1        3.624   6.118   6.233   0.061  16.037
   36        3.591   6.116   6.208   0.060  15.975
   37        3.607   6.117   6.215   0.058  15.997
   38        3.625   6.118   6.187   0.061  15.991
   39        3.607   6.117   6.216   0.058  15.998
   40        3.591   6.116   6.200   0.060  15.967

 magnetization (x)
# of ion       s       p       d       f       tot
    1        0.052   0.003   0.512   0.000   0.567
   36       -0.045  -0.003  -0.476  -0.000  -0.524
   37       -0.004  -0.000  -0.031  -0.000  -0.035
   38        0.052   0.003   0.522   0.000   0.577
   39       -0.004  -0.000  -0.031  -0.000  -0.035
   40       -0.045  -0.003  -0.475  -0.000  -0.522
```

With the density held, and LDAUU = -0.1 and LDAUJ = -0.1:

```
DAV:   5    -0.892421922022E+03   -0.10528E-06   -0.10521E-06  5280   0.564E-03
DAV:   6    -0.892421922092E+03   -0.69529E-07   -0.69788E-07  5280   0.473E-03
   1 F= -.89242192E+03 E0= -.89242192E+03  d E =-.135974E-14  mag=    -0.0000

 total charge
# of ion       s       p       d       f       tot
    1        3.625   6.118   6.141   0.061  15.945
   36        3.591   6.116   6.209   0.060  15.976
   37        3.608   6.117   6.222   0.058  16.005
   38        3.625   6.118   6.187   0.061  15.992
   39        3.607   6.117   6.222   0.058  16.004
   40        3.591   6.116   6.217   0.060  15.983

 magnetization (x)
# of ion       s       p       d       f       tot
    1        0.052   0.003   0.531   0.000   0.587
   36       -0.045  -0.003  -0.476  -0.000  -0.523
   37       -0.004  -0.000  -0.034  -0.000  -0.038
   38        0.052   0.003   0.521   0.000   0.577
   39       -0.004  -0.000  -0.033  -0.000  -0.037
   40       -0.045  -0.003  -0.476  -0.000  -0.524
```

Self-consistent, with LDAUU = 0.1 and LDAUJ = 0.1:

```
DAV:  15    -0.893669222668E+03    0.23769E-05   -0.60212E-07  5392   0.439E-03    0.560E-03
DAV:  16    -0.893669222667E+03    0.13752E-08   -0.38769E-07  5280   0.383E-03
   1 F= -.89366922E+03 E0= -.89366922E+03  d E =-.210642E-15  mag=    -0.0000

spin component  1
  0.6120  0.0398 -0.0931  0.1726  0.0677
  0.0398  0.5019 -0.1322 -0.0770  0.1040
 -0.0931 -0.1322  0.7602  0.0546  0.0894
  0.1726 -0.0770  0.0546  0.7247 -0.0394
  0.0677  0.1040  0.0894 -0.0394  0.7903
spin component  2
  0.5642 -0.0184 -0.0444  0.1987 -0.0411
 -0.0184  0.3968 -0.0647 -0.0286 -0.0430
 -0.0444 -0.0647  0.6905  0.0215  0.2174
  0.1987 -0.0286  0.0215  0.6978  0.0384
 -0.0411 -0.0430  0.2174  0.0384  0.5212
```

The traces are 3.3891 + 2.8705 = 6.2596.

Self-consistent, with LDAUU = -0.1 and LDAUJ = -0.1:

```
DAV:  15    -0.892420314449E+03    0.14982E-05   -0.45502E-07  5280   0.349E-03    0.720E-03
DAV:  16    -0.892420314023E+03    0.42633E-06   -0.30273E-07  5280   0.373E-03
   1 F= -.89242031E+03 E0= -.89242031E+03  d E =-.502477E-16  mag=    -0.0000

spin component  1
  0.6097  0.0399 -0.0933  0.1731  0.0679
  0.0399  0.4992 -0.1328 -0.0773  0.1044
 -0.0933 -0.1328  0.7586  0.0549  0.0898
  0.1731 -0.0773  0.0549  0.7228 -0.0396
  0.0679  0.1044  0.0898 -0.0396  0.7888
spin component  2
  0.5608 -0.0191 -0.0438  0.1992 -0.0428
 -0.0191  0.3922 -0.0640 -0.0280 -0.0452
 -0.0438 -0.0640  0.6876  0.0214  0.2200
  0.1992 -0.0280  0.0214  0.6951  0.0394
 -0.0428 -0.0452  0.2200  0.0394  0.5152
```

The traces are 3.3791 + 2.8509 = 6.2300.

With the density held, and LDAUU = 0.05 and LDAUJ = 0.05:

```
DAV:   5    -0.893356859297E+03   -0.81760E-07   -0.81920E-07  5280   0.539E-03
DAV:   6    -0.893356859355E+03   -0.57626E-07   -0.57642E-07  5280   0.387E-03
   1 F= -.89335686E+03 E0= -.89335686E+03  d E =-.162978E-14  mag=    -0.0000

 total charge
# of ion       s       p       d       f       tot
    1        3.625   6.118   6.210   0.061  16.014
   36        3.591   6.116   6.208   0.060  15.975
   37        3.607   6.117   6.217   0.058  15.999
   38        3.625   6.118   6.187   0.061  15.991
   39        3.607   6.117   6.217   0.058  16.000
   40        3.591   6.116   6.204   0.060  15.971

 magnetization (x)
# of ion       s       p       d       f       tot
    1        0.052   0.003   0.517   0.000   0.572
   36       -0.045  -0.003  -0.476  -0.000  -0.524
   37       -0.004  -0.000  -0.032  -0.000  -0.036
   38        0.052   0.003   0.522   0.000   0.577
   39       -0.004  -0.000  -0.032  -0.000  -0.036
   40       -0.045  -0.003  -0.476  -0.000  -0.523
```

With the density held, and LDAUU = -0.05 and LDAUJ = -0.05:

```
DAV:   5    -0.892732405676E+03   -0.80443E-07   -0.80373E-07  5280   0.539E-03
DAV:   6    -0.892732405732E+03   -0.56214E-07   -0.55883E-07  5280   0.382E-03
   1 F= -.89273241E+03 E0= -.89273241E+03  d E =-.145849E-14  mag=    -0.0000

 total charge
# of ion       s       p       d       f       tot
    1        3.625   6.118   6.164   0.061  15.968
   36        3.591   6.116   6.209   0.060  15.976
   37        3.608   6.117   6.220   0.058  16.003
   38        3.625   6.118   6.187   0.061  15.991
   39        3.607   6.117   6.220   0.058  16.003
   40        3.591   6.116   6.213   0.060  15.979

 magnetization (x)
# of ion       s       p       d       f       tot
    1        0.052   0.003   0.527   0.000   0.582
   36       -0.045  -0.003  -0.476  -0.000  -0.523
   37       -0.004  -0.000  -0.033  -0.000  -0.037
   38        0.052   0.003   0.522   0.000   0.577
   39       -0.004  -0.000  -0.033  -0.000  -0.037
   40       -0.045  -0.003  -0.476  -0.000  -0.524
```

Self-consistent, with LDAUU = 0.05 and LDAUJ = 0.05:

```
DAV:  13    -0.893356446789E+03    0.26316E-05   -0.32788E-07  5328   0.370E-03    0.421E-03
DAV:  14    -0.893356446420E+03    0.36923E-06   -0.21079E-07  5280   0.288E-03
   1 F= -.89335645E+03 E0= -.89335645E+03  d E =-.188196E-15  mag=    -0.0000

spin component  1
  0.6114  0.0398 -0.0931  0.1727  0.0678
  0.0398  0.5012 -0.1324 -0.0771  0.1041
 -0.0931 -0.1324  0.7598  0.0547  0.0895
  0.1727 -0.0771  0.0547  0.7242 -0.0394
  0.0678  0.1041  0.0895 -0.0394  0.7899
spin component  2
  0.5633 -0.0185 -0.0443  0.1988 -0.0415
 -0.0185  0.3957 -0.0645 -0.0285 -0.0436
 -0.0443 -0.0645  0.6897  0.0214  0.2181
  0.1988 -0.0285  0.0214  0.6971  0.0386
 -0.0415 -0.0436  0.2181  0.0386  0.5196
```

The traces are 3.3865 + 2.8654 = 6.2519.

Self-consistent, with LDAUU = -0.05 and LDAUJ = -0.05:

```
DAV:  14    -0.892731992007E+03    0.12317E-05   -0.19947E-07  5280   0.280E-03    0.255E-03
DAV:  15    -0.892731991610E+03    0.39639E-06   -0.14311E-07  5280   0.241E-03
   1 F= -.89273199E+03 E0= -.89273199E+03  d E =-.812563E-16  mag=    -0.0000

spin component  1
  0.6102  0.0399 -0.0933  0.1730  0.0678
  0.0399  0.4998 -0.1326 -0.0773  0.1043
 -0.0933 -0.1326  0.7590  0.0548  0.0897
  0.1730 -0.0773  0.0548  0.7233 -0.0395
  0.0678  0.1043  0.0897 -0.0395  0.7892
spin component  2
  0.5616 -0.0189 -0.0440  0.1991 -0.0423
 -0.0189  0.3934 -0.0642 -0.0282 -0.0447
 -0.0440 -0.0642  0.6883  0.0214  0.2193
  0.1991 -0.0282  0.0214  0.6958  0.0391
 -0.0423 -0.0447  0.2193  0.0391  0.5166
```

The traces are 3.3815 + 2.8557 = 6.2372.

With the density held, and LDAUU = 0.1 and LDAUJ = -0.1:

```
DAV:   5    -0.893098694950E+03   -0.10729E-06   -0.10715E-06  5280   0.565E-03
DAV:   6    -0.893098695021E+03   -0.71021E-07   -0.71067E-07  5280   0.484E-03
   1 F= -.89309870E+03 E0= -.89309870E+03  d E =-.170505E-14  mag=    -0.0000

 total charge
# of ion       s       p       d       f       tot
    1        3.625   6.118   6.177   0.061  15.981
   36        3.591   6.116   6.208   0.060  15.975
   37        3.607   6.117   6.220   0.058  16.003
   38        3.625   6.118   6.187   0.061  15.992
   39        3.607   6.117   6.220   0.058  16.002
   40        3.591   6.116   6.209   0.060  15.976

 magnetization (x)
# of ion       s       p       d       f       tot
    1        0.052   0.003   0.567   0.000   0.622
   36       -0.045  -0.003  -0.476  -0.000  -0.524
   37       -0.004  -0.000  -0.036  -0.000  -0.040
   38        0.052   0.003   0.521   0.000   0.577
   39       -0.004  -0.000  -0.035  -0.000  -0.039
   40       -0.045  -0.002  -0.484  -0.000  -0.531
```

With the density held, and LDAUU = -0.1 and LDAUJ = 0.1:

```
DAV:   5    -0.892994044692E+03   -0.10281E-06   -0.10287E-06  5280   0.557E-03
DAV:   6    -0.892994044760E+03   -0.68074E-07   -0.68246E-07  5280   0.474E-03
   1 F= -.89299404E+03 E0= -.89299404E+03  d E =-.135785E-14  mag=    -0.0000

 total charge
# of ion       s       p       d       f       tot
    1        3.625   6.118   6.197   0.061  16.001
   36        3.591   6.116   6.209   0.060  15.975
   37        3.607   6.117   6.217   0.058  16.000
   38        3.625   6.118   6.187   0.061  15.991
   39        3.607   6.117   6.218   0.058  16.000
   40        3.591   6.116   6.208   0.060  15.975

 magnetization (x)
# of ion       s       p       d       f       tot
    1        0.052   0.003   0.475   0.000   0.531
   36       -0.045  -0.002  -0.475  -0.000  -0.523
   37       -0.004  -0.000  -0.029  -0.000  -0.032
   38        0.052   0.003   0.522   0.000   0.578
   39       -0.004  -0.000  -0.030  -0.000  -0.033
   40       -0.045  -0.003  -0.467  -0.000  -0.515
```

Self-consistent, with LDAUU = 0.1 and LDAUJ = -0.1:

```
DAV:   9    -0.893099721590E+03    0.16810E-06   -0.55141E-07  5304   0.615E-03    0.413E-03
DAV:  10    -0.893099721384E+03    0.20577E-06   -0.30863E-07  5280   0.361E-03
   1 F= -.89309972E+03 E0= -.89309972E+03  d E =-.521835E-16  mag=    -0.0000

spin component  1
  0.6175  0.0400 -0.0932  0.1715  0.0686
  0.0400  0.5082 -0.1316 -0.0768  0.1048
 -0.0932 -0.1316  0.7639  0.0540  0.0869
  0.1715 -0.0768  0.0540  0.7290 -0.0395
  0.0686  0.1048  0.0869 -0.0395  0.7961
spin component  2
  0.5563 -0.0204 -0.0426  0.1994 -0.0458
 -0.0204  0.3863 -0.0630 -0.0273 -0.0487
 -0.0426 -0.0630  0.6840  0.0214  0.2238
  0.1994 -0.0273  0.0214  0.6919  0.0406
 -0.0458 -0.0487  0.2238  0.0406  0.5068
```

The traces are 3.4147 + 2.8253 = 6.2400.

Self-consistent, with LDAUU = -0.1 and LDAUJ = 0.1:

```
DAV:   9    -0.892995315549E+03    0.49036E-06   -0.16647E-06  5976   0.583E-03    0.669E-03
DAV:  10    -0.892995315356E+03    0.19335E-06   -0.35684E-07  5280   0.393E-03
   1 F= -.89299532E+03 E0= -.89299532E+03  d E =-.416568E-14  mag=    -0.0000

spin component  1
  0.6035  0.0393 -0.0927  0.1739  0.0662
  0.0393  0.4923 -0.1329 -0.0772  0.1027
 -0.0927 -0.1329  0.7543  0.0555  0.0931
  0.1739 -0.0772  0.0555  0.7179 -0.0391
  0.0662  0.1027  0.0931 -0.0391  0.7812
spin component  2
  0.5690 -0.0164 -0.0461  0.1980 -0.0369
 -0.0164  0.4037 -0.0664 -0.0298 -0.0381
 -0.0461 -0.0664  0.6947  0.0217  0.2122
  0.1980 -0.0298  0.0217  0.7008  0.0365
 -0.0369 -0.0381  0.2122  0.0365  0.5322
```

The traces are 3.3492 + 2.9004 = 6.2496.

For shifts of ±0.1 eV, χ₀ = (6.233 − 6.141) / 0.2 = 0.46000 and χ = (6.2596 − 6.2300) / 0.2 = 0.14800 electrons per eV. So U = 1/χ − 1/χ₀ = 6.76 − 2.17 = 4.58 eV, which the rounding of the printed numbers leaves uncertain by 0.03.

The energy falls by Nα + χα²/2, so the last cycles' energies give the same quantities by another road: χ₀ = (2 × (-893.0440539) − (-893.6708177) − (-892.4219221)) / 0.1² = 0.46320, and χ = (2 × (-893.0440544) − (-893.6692227) − (-892.4203140)) / 0.1² = 0.14280. From these U = 4.84 eV.

For shifts of ±0.05 eV, χ₀ = (6.210 − 6.164) / 0.1 = 0.46000 and χ = (6.2519 − 6.2372) / 0.1 = 0.14700 electrons per eV. So U = 1/χ − 1/χ₀ = 6.80 − 2.17 = 4.63 eV, which the rounding of the printed numbers leaves uncertain by 0.06.

The energy falls by Nα + χα²/2, so the last cycles' energies give the same quantities by another road: χ₀ = (2 × (-893.0440539) − (-893.3568594) − (-892.7324057)) / 0.05² = 0.46292, and χ = (2 × (-893.0440544) − (-893.3564464) − (-892.7319916)) / 0.05² = 0.13172. From these U = 5.43 eV.

For Hund's J the two spins are counted apart. With the density held they are half the sum and half the difference of the charge and the moment.

| Run | Lowering of ↑ (eV) | Of ↓ (eV) | ↑ electrons | ↓ electrons |
| --- | --- | --- | --- | --- |
| bare | 0.1 | 0.1 | 3.3725 | 2.8605 |
| bare | -0.1 | -0.1 | 3.3360 | 2.8050 |
| bare | 0.1 | -0.1 | 3.3720 | 2.8050 |
| bare | -0.1 | 0.1 | 3.3360 | 2.8610 |
| screened | 0.1 | 0.1 | 3.3891 | 2.8705 |
| screened | -0.1 | -0.1 | 3.3791 | 2.8509 |
| screened | 0.1 | -0.1 | 3.4147 | 2.8253 |
| screened | -0.1 | 0.1 | 3.3492 | 2.9004 |

Half the sum of the two kinds of shift's slopes is the answer to ↑ alone, and half their difference that to ↓ alone. With a row for each spin that answers and a column for each that is shifted, χ₀ = [[0.1812, 0.0012], [-0.0013, 0.2788]] and χ = [[0.1887, -0.1387], [-0.1388, 0.2367]]. Then f = χ⁻¹ − χ₀⁻¹ = [[3.79, 5.48], [5.43, 3.83]] eV, and J = (f↑↓ + f↓↑ − f↑↑ − f↓↓) / 4 = 0.82 eV. With no numerical error f↑↓ and f↓↑ would be equal. That formula weighs the two spins equally. Under opposite shifts they really change by a = 0.3275 and b = -0.3755 per eV, and with those weights J = −((f↑↑ − f↓↑)a + (f↑↓ − f↓↓)b) / (2(a − b)) = 0.82 eV. The latter is the one quoted, and moving the printed numbers at random by their rounding moves it by 0.011 eV.

#### Ir (atom 33), in a cell of 40 atoms

The cell is the primitive one, which puts the shifted atom's nearest image 7.16 Å away, and the k-mesh is 3×3×2. The shifted atom is made a species of its own, so these outputs number the ions anew, with it as ion 1. Of the other Ir, ion 36 lies 5.05 Å from it, ion 37 lies 3.13 Å from it, ion 38 lies 2.6 Å from it, ion 39 lies 3.17 Å from it, ion 40 lies 5.4 Å from it.

The main lines of the ground state's input and its cycles, both from its last start if it needed several, the shell's occupation matrix for each spin, and the charges and moments:

```
ENCUT = 500
LASPH = True
LMAXMIX = 6
EDIFF = 8e-07
ISMEAR = 0
SIGMA = 0.03
ISPIN = 2
METAGGA = R2SCAN
LDAU = True
LDAUTYPE = 3
LDAUL = 2 -1 -1 -1 2
LDAUU = 0 0 0 0 0
LDAUJ = 0 0 0 0 0
ISTART = 0
ICHARG = 2
```

```
       N       E                     dE             d eps       ncg     rms          rms(c)
DAV:   1     0.942837630251E+04    0.94284E+04   -0.17615E+05 11308   0.257E+03
DAV:   2     0.171603493820E+04   -0.77123E+04   -0.72404E+04 11520   0.102E+03
DAV:   3    -0.570306064374E+03   -0.22863E+04   -0.21515E+04 11336   0.589E+02
DAV:   4    -0.105848543746E+04   -0.48818E+03   -0.46625E+03 16756   0.325E+02
DAV:   5    -0.110228531869E+04   -0.43800E+02   -0.40322E+02 16800   0.928E+01
DAV:   6    -0.110662512874E+04   -0.43398E+01   -0.40378E+01 17720   0.269E+01    0.143E+02
DAV:   7    -0.898442849235E+03    0.20818E+03   -0.12893E+02 15680   0.444E+01    0.111E+02
DAV:   8    -0.892817212407E+03    0.56256E+01   -0.76088E+01 17584   0.309E+01    0.794E+01
DAV:   9    -0.893948510455E+03   -0.11313E+01   -0.86381E+00 16664   0.126E+01    0.424E+01
DAV:  10    -0.893249255070E+03    0.69926E+00   -0.34159E+00 15868   0.102E+01    0.101E+01
DAV:  11    -0.893045028002E+03    0.20423E+00   -0.10660E+00 16904   0.499E+00    0.541E+00
DAV:  12    -0.893045296759E+03   -0.26876E-03   -0.20969E-01 17392   0.173E+00    0.270E+00
DAV:  13    -0.893043864446E+03    0.14323E-02   -0.30810E-02 16720   0.976E-01    0.191E+00
DAV:  14    -0.893046288237E+03   -0.24238E-02   -0.11802E-02 16256   0.419E-01    0.113E+00
DAV:  15    -0.893045602060E+03    0.68618E-03   -0.74682E-03 16104   0.467E-01    0.535E-01
DAV:  16    -0.893045323146E+03    0.27891E-03   -0.24352E-03 17496   0.170E-01    0.381E-01
DAV:  17    -0.893045056379E+03    0.26677E-03   -0.12343E-03 16536   0.166E-01    0.311E-01
DAV:  18    -0.893044221294E+03    0.83509E-03   -0.69776E-04 17032   0.109E-01    0.148E-01
DAV:  19    -0.893044564867E+03   -0.34357E-03   -0.37460E-04 16720   0.899E-02    0.210E-01
DAV:  20    -0.893044369375E+03    0.19549E-03   -0.56033E-05 16312   0.246E-02    0.161E-01
DAV:  21    -0.893044220506E+03    0.14887E-03   -0.24257E-05 12944   0.217E-02    0.996E-02
DAV:  22    -0.893044202927E+03    0.17580E-04   -0.12448E-05 14072   0.173E-02    0.810E-02
DAV:  23    -0.893044113206E+03    0.89721E-04   -0.39600E-06  9096   0.833E-03    0.396E-02
DAV:  24    -0.893044122426E+03   -0.92205E-05   -0.15466E-06  8032   0.775E-03    0.397E-02
DAV:  25    -0.893044103145E+03    0.19281E-04   -0.67921E-07  6896   0.526E-03    0.273E-02
DAV:  26    -0.893044088423E+03    0.14722E-04   -0.60900E-07  6768   0.516E-03    0.167E-02
DAV:  27    -0.893044068408E+03    0.20015E-04   -0.56316E-07  6720   0.485E-03    0.465E-03
DAV:  28    -0.893044070242E+03   -0.18349E-05   -0.44408E-07  6648   0.438E-03    0.587E-03
DAV:  29    -0.893044064198E+03    0.60447E-05   -0.36356E-07  6416   0.387E-03    0.264E-03
DAV:  30    -0.893044060391E+03    0.38065E-05   -0.29480E-07  6280   0.349E-03    0.914E-04
DAV:  31    -0.893044064362E+03   -0.39712E-05   -0.22663E-07  6152   0.303E-03    0.382E-03
DAV:  32    -0.893044057282E+03    0.70803E-05   -0.20377E-07  6008   0.273E-03    0.272E-04
DAV:  33    -0.893044058232E+03   -0.94973E-06   -0.17721E-07  5840   0.260E-03    0.119E-03
DAV:  34    -0.893044056603E+03    0.16289E-05   -0.15985E-07  5768   0.236E-03    0.763E-04
DAV:  35    -0.893044055066E+03    0.15374E-05   -0.14775E-07  5760   0.229E-03    0.330E-04
DAV:  36    -0.893044054364E+03    0.70194E-06   -0.13643E-07  5760   0.214E-03
   1 F= -.89304405E+03 E0= -.89304405E+03  d E =-.522002E-12  mag=    -0.0000
```

```
spin component  1
  0.5963  0.0369 -0.0658  0.1944  0.0272
  0.0369  0.4665 -0.1166 -0.0247  0.0211
 -0.0658 -0.1166  0.7421  0.0160  0.1351
  0.1944 -0.0247  0.0160  0.6743  0.0142
  0.0272  0.0211  0.1351  0.0142  0.6430
spin component  2
  0.6035  0.0340 -0.0614  0.2038  0.0341
  0.0340  0.4672 -0.1192 -0.0258  0.0210
 -0.0614 -0.1192  0.7479  0.0241  0.1359
  0.2038 -0.0258  0.0241  0.6855  0.0232
  0.0341  0.0210  0.1359  0.0232  0.6505
```

```
 total charge
# of ion       s       p       d       f       tot
    1        3.607   6.117   6.218   0.058  16.001
   36        3.625   6.118   6.187   0.061  15.991
   37        3.591   6.116   6.208   0.060  15.975
   38        3.607   6.117   6.218   0.058  16.001
   39        3.625   6.118   6.187   0.061  15.991
   40        3.591   6.116   6.208   0.060  15.975

 magnetization (x)
# of ion       s       p       d       f       tot
    1       -0.004  -0.000  -0.032  -0.000  -0.036
   36        0.052   0.003   0.522   0.000   0.577
   37       -0.045  -0.003  -0.476  -0.000  -0.524
   38       -0.004  -0.000  -0.032  -0.000  -0.036
   39        0.052   0.003   0.522   0.000   0.577
   40       -0.045  -0.003  -0.476  -0.000  -0.524
```

The two traces add to 3.1222 + 3.1546 = 6.2768 d electrons. The table of charges is a slightly different projection, and has 6.218. A run with the density held has this input, and a self-consistent one ICHARG = 1 in place of 11:

```
ENCUT = 500
LASPH = True
LMAXMIX = 6
EDIFF = 8e-07
ISMEAR = 0
SIGMA = 0.03
ISPIN = 2
METAGGA = R2SCAN
LDAU = True
LDAUTYPE = 3
LDAUL = 2 -1 -1 -1 2
LDAUU = 0.1 0.0 0.0 0.0 0.0
LDAUJ = 0.1 0.0 0.0 0.0 0.0
ISTART = 1
ICHARG = 11
```

With the density held, and LDAUU = 0 and LDAUJ = 0, which should give back the ground state:

```
DAV:   5    -0.893044053884E+03   -0.93569E-08   -0.95600E-08  5280   0.174E-03
DAV:   6    -0.893044053893E+03   -0.88912E-08   -0.89175E-08  5280   0.166E-03
   1 F= -.89304405E+03 E0= -.89304405E+03  d E =-.154944E-14  mag=    -0.0000

 total charge
# of ion       s       p       d       f       tot
    1        3.607   6.117   6.218   0.058  16.001
   36        3.625   6.118   6.187   0.061  15.991
   37        3.591   6.116   6.208   0.060  15.975
   38        3.607   6.117   6.218   0.058  16.001
   39        3.625   6.118   6.187   0.061  15.991
   40        3.591   6.116   6.208   0.060  15.975

 magnetization (x)
# of ion       s       p       d       f       tot
    1       -0.004  -0.000  -0.032  -0.000  -0.036
   36        0.052   0.003   0.522   0.000   0.577
   37       -0.045  -0.003  -0.476  -0.000  -0.524
   38       -0.004  -0.000  -0.032  -0.000  -0.036
   39        0.052   0.003   0.522   0.000   0.577
   40       -0.045  -0.003  -0.476  -0.000  -0.524
```

With the density held, and LDAUU = 0.1 and LDAUJ = 0.1:

```
DAV:   5    -0.893674260551E+03   -0.92077E-07   -0.92041E-07  5280   0.567E-03
DAV:   6    -0.893674260611E+03   -0.59736E-07   -0.59551E-07  5280   0.469E-03
   1 F= -.89367426E+03 E0= -.89367426E+03  d E =-.120013E-13  mag=    -0.0000

 total charge
# of ion       s       p       d       f       tot
    1        3.607   6.117   6.269   0.058  16.051
   36        3.625   6.118   6.184   0.061  15.988
   37        3.591   6.116   6.204   0.060  15.971
   38        3.607   6.117   6.215   0.058  15.997
   39        3.624   6.118   6.183   0.061  15.987
   40        3.590   6.116   6.206   0.060  15.972

 magnetization (x)
# of ion       s       p       d       f       tot
    1       -0.004  -0.000  -0.030  -0.000  -0.034
   36        0.052   0.003   0.523   0.000   0.578
   37       -0.045  -0.003  -0.479  -0.000  -0.527
   38       -0.004  -0.000  -0.033  -0.000  -0.037
   39        0.052   0.003   0.523   0.000   0.578
   40       -0.045  -0.003  -0.477  -0.000  -0.524
```

With the density held, and LDAUU = -0.1 and LDAUJ = -0.1:

```
DAV:   5    -0.892418929280E+03   -0.94224E-07   -0.94167E-07  5280   0.580E-03
DAV:   6    -0.892418929339E+03   -0.59576E-07   -0.59988E-07  5280   0.460E-03
   1 F= -.89241893E+03 E0= -.89241893E+03  d E =-.251344E-15  mag=    -0.0000

 total charge
# of ion       s       p       d       f       tot
    1        3.608   6.117   6.168   0.058  15.951
   36        3.625   6.118   6.190   0.061  15.994
   37        3.591   6.116   6.213   0.060  15.980
   38        3.608   6.117   6.223   0.058  16.005
   39        3.625   6.118   6.191   0.061  15.995
   40        3.592   6.116   6.211   0.060  15.978

 magnetization (x)
# of ion       s       p       d       f       tot
    1       -0.004  -0.000  -0.035  -0.000  -0.039
   36        0.052   0.003   0.521   0.000   0.576
   37       -0.045  -0.003  -0.472  -0.000  -0.520
   38       -0.004  -0.000  -0.032  -0.000  -0.036
   39        0.052   0.003   0.521   0.000   0.576
   40       -0.045  -0.003  -0.475  -0.000  -0.523
```

Self-consistent, with LDAUU = 0.1 and LDAUJ = 0.1:

```
DAV:  11    -0.893672455820E+03    0.85372E-06   -0.33513E-07  5280   0.390E-03    0.912E-03
DAV:  12    -0.893672455742E+03    0.77831E-07   -0.21488E-07  5280   0.284E-03
   1 F= -.89367246E+03 E0= -.89367246E+03  d E =-.425448E-15  mag=    -0.0000

spin component  1
  0.5976  0.0369 -0.0656  0.1942  0.0274
  0.0369  0.4684 -0.1165 -0.0249  0.0216
 -0.0656 -0.1165  0.7432  0.0162  0.1345
  0.1942 -0.0249  0.0162  0.6757  0.0140
  0.0274  0.0216  0.1345  0.0140  0.6451
spin component  2
  0.6047  0.0340 -0.0613  0.2034  0.0341
  0.0340  0.4691 -0.1191 -0.0259  0.0215
 -0.0613 -0.1191  0.7488  0.0242  0.1352
  0.2034 -0.0259  0.0242  0.6866  0.0228
  0.0341  0.0215  0.1352  0.0228  0.6525
```

The traces are 3.1300 + 3.1617 = 6.2917.

Self-consistent, with LDAUU = -0.1 and LDAUJ = -0.1:

```
DAV:  11    -0.892417111063E+03    0.98474E-06   -0.34191E-07  5280   0.391E-03    0.111E-02
DAV:  12    -0.892417110579E+03    0.48398E-06   -0.21523E-07  5280   0.292E-03
   1 F= -.89241711E+03 E0= -.89241711E+03  d E =-.816290E-16  mag=    -0.0000

spin component  1
  0.5950  0.0368 -0.0660  0.1947  0.0270
  0.0368  0.4647 -0.1166 -0.0245  0.0206
 -0.0660 -0.1166  0.7410  0.0157  0.1357
  0.1947 -0.0245  0.0157  0.6728  0.0144
  0.0270  0.0206  0.1357  0.0144  0.6409
spin component  2
  0.6024  0.0340 -0.0615  0.2042  0.0340
  0.0340  0.4654 -0.1193 -0.0256  0.0205
 -0.0615 -0.1193  0.7469  0.0240  0.1365
  0.2042 -0.0256  0.0240  0.6843  0.0236
  0.0340  0.0205  0.1365  0.0236  0.6484
```

The traces are 3.1144 + 3.1474 = 6.2618.

With the density held, and LDAUU = 0.05 and LDAUJ = 0.05:

```
DAV:   5    -0.893358525755E+03   -0.72971E-07   -0.73310E-07  5280   0.514E-03
DAV:   6    -0.893358525808E+03   -0.52831E-07   -0.52561E-07  5280   0.367E-03
   1 F= -.89335853E+03 E0= -.89335853E+03  d E =-.417806E-14  mag=    -0.0000

 total charge
# of ion       s       p       d       f       tot
    1        3.607   6.117   6.244   0.058  16.026
   36        3.625   6.118   6.186   0.061  15.990
   37        3.591   6.116   6.206   0.060  15.973
   38        3.607   6.117   6.217   0.058  15.999
   39        3.625   6.118   6.185   0.061  15.989
   40        3.591   6.116   6.207   0.060  15.974

 magnetization (x)
# of ion       s       p       d       f       tot
    1       -0.004  -0.000  -0.031  -0.000  -0.035
   36        0.052   0.003   0.522   0.000   0.578
   37       -0.045  -0.003  -0.478  -0.000  -0.525
   38       -0.004  -0.000  -0.033  -0.000  -0.036
   39        0.052   0.003   0.522   0.000   0.578
   40       -0.045  -0.003  -0.476  -0.000  -0.524
```

With the density held, and LDAUU = -0.05 and LDAUJ = -0.05:

```
DAV:   5    -0.892730852211E+03   -0.78100E-07   -0.78123E-07  5280   0.532E-03
DAV:   6    -0.892730852267E+03   -0.55254E-07   -0.55183E-07  5280   0.376E-03
   1 F= -.89273085E+03 E0= -.89273085E+03  d E =-.608430E-15  mag=    -0.0000

 total charge
# of ion       s       p       d       f       tot
    1        3.608   6.117   6.193   0.058  15.976
   36        3.625   6.118   6.188   0.061  15.993
   37        3.591   6.116   6.211   0.060  15.978
   38        3.607   6.117   6.220   0.058  16.003
   39        3.625   6.118   6.189   0.061  15.993
   40        3.591   6.116   6.210   0.060  15.977

 magnetization (x)
# of ion       s       p       d       f       tot
    1       -0.004  -0.000  -0.034  -0.000  -0.037
   36        0.052   0.003   0.521   0.000   0.577
   37       -0.045  -0.003  -0.474  -0.000  -0.522
   38       -0.004  -0.000  -0.032  -0.000  -0.036
   39        0.052   0.003   0.521   0.000   0.576
   40       -0.045  -0.003  -0.476  -0.000  -0.523
```

Self-consistent, with LDAUU = 0.05 and LDAUJ = 0.05:

```
DAV:  11    -0.893358058656E+03    0.31319E-05   -0.11852E-07  5280   0.228E-03    0.559E-03
DAV:  12    -0.893358057889E+03    0.76646E-06   -0.85637E-08  5280   0.208E-03
   1 F= -.89335806E+03 E0= -.89335806E+03  d E =-.283373E-15  mag=    -0.0000

spin component  1
  0.5970  0.0369 -0.0657  0.1943  0.0273
  0.0369  0.4675 -0.1165 -0.0248  0.0213
 -0.0657 -0.1165  0.7426  0.0161  0.1348
  0.1943 -0.0248  0.0161  0.6750  0.0141
  0.0273  0.0213  0.1348  0.0141  0.6440
spin component  2
  0.6041  0.0340 -0.0613  0.2036  0.0341
  0.0340  0.4682 -0.1191 -0.0258  0.0212
 -0.0613 -0.1191  0.7483  0.0242  0.1355
  0.2036 -0.0258  0.0242  0.6861  0.0230
  0.0341  0.0212  0.1355  0.0230  0.6515
```

The traces are 3.1261 + 3.1582 = 6.2843.

Self-consistent, with LDAUU = -0.05 and LDAUJ = -0.05:

```
DAV:  13    -0.892730384721E+03    0.83460E-06   -0.68577E-08  5280   0.160E-03    0.289E-03
DAV:  14    -0.892730384145E+03    0.57613E-06   -0.48733E-08  5280   0.153E-03
   1 F= -.89273038E+03 E0= -.89273038E+03  d E =-.872772E-16  mag=    -0.0000

spin component  1
  0.5956  0.0368 -0.0659  0.1945  0.0271
  0.0368  0.4656 -0.1166 -0.0246  0.0208
 -0.0659 -0.1166  0.7415  0.0158  0.1354
  0.1945 -0.0246  0.0158  0.6735  0.0143
  0.0271  0.0208  0.1354  0.0143  0.6419
spin component  2
  0.6030  0.0340 -0.0614  0.2040  0.0341
  0.0340  0.4663 -0.1193 -0.0257  0.0207
 -0.0614 -0.1193  0.7474  0.0241  0.1362
  0.2040 -0.0257  0.0241  0.6849  0.0234
  0.0341  0.0207  0.1362  0.0234  0.6495
```

The traces are 3.1181 + 3.1511 = 6.2692.

With the density held, and LDAUU = 0.1 and LDAUJ = -0.1:

```
DAV:   5    -0.893043343371E+03   -0.93059E-07   -0.92947E-07  5280   0.575E-03
DAV:   6    -0.893043343431E+03   -0.59910E-07   -0.59802E-07  5280   0.463E-03
   1 F= -.89304334E+03 E0= -.89304334E+03  d E =-.120013E-13  mag=    -0.0000

 total charge
# of ion       s       p       d       f       tot
    1        3.607   6.117   6.220   0.058  16.003
   36        3.625   6.118   6.188   0.061  15.992
   37        3.591   6.116   6.205   0.060  15.972
   38        3.607   6.117   6.219   0.058  16.001
   39        3.625   6.118   6.188   0.061  15.992
   40        3.591   6.116   6.208   0.060  15.975

 magnetization (x)
# of ion       s       p       d       f       tot
    1       -0.004  -0.000   0.018  -0.000   0.014
   36        0.052   0.003   0.519   0.000   0.574
   37       -0.045  -0.003  -0.481  -0.000  -0.528
   38       -0.004  -0.000  -0.036  -0.000  -0.040
   39        0.052   0.003   0.518   0.000   0.573
   40       -0.046  -0.003  -0.478  -0.000  -0.527
```

With the density held, and LDAUU = -0.1 and LDAUJ = 0.1:

```
DAV:   5    -0.893049846459E+03   -0.93511E-07   -0.93263E-07  5280   0.572E-03
DAV:   6    -0.893049846519E+03   -0.59677E-07   -0.59738E-07  5280   0.466E-03
   1 F= -.89304985E+03 E0= -.89304985E+03  d E =-.251342E-15  mag=    -0.0000

 total charge
# of ion       s       p       d       f       tot
    1        3.607   6.117   6.216   0.058  15.999
   36        3.625   6.118   6.186   0.061  15.990
   37        3.591   6.116   6.212   0.060  15.979
   38        3.607   6.117   6.219   0.058  16.002
   39        3.625   6.118   6.186   0.061  15.990
   40        3.591   6.116   6.209   0.060  15.976

 magnetization (x)
# of ion       s       p       d       f       tot
    1       -0.004  -0.000  -0.083  -0.000  -0.087
   36        0.052   0.003   0.525   0.000   0.580
   37       -0.045  -0.003  -0.471  -0.000  -0.519
   38       -0.004   0.000  -0.029  -0.000  -0.032
   39        0.052   0.003   0.526   0.000   0.581
   40       -0.044  -0.002  -0.474  -0.000  -0.520
```

Self-consistent, with LDAUU = 0.1 and LDAUJ = -0.1:

```
DAV:  11    -0.893045161508E+03    0.82960E-06   -0.27465E-07  5280   0.335E-03    0.788E-04
DAV:  12    -0.893045161186E+03    0.32232E-06   -0.19112E-07  5280   0.271E-03
   1 F= -.89304516E+03 E0= -.89304516E+03  d E =-.552803E-14  mag=    -0.0000

spin component  1
  0.6022  0.0372 -0.0652  0.1930  0.0289
  0.0372  0.4770 -0.1177 -0.0272  0.0265
 -0.0652 -0.1177  0.7476  0.0185  0.1296
  0.1930 -0.0272  0.0185  0.6816  0.0108
  0.0289  0.0265  0.1296  0.0108  0.6576
spin component  2
  0.5981  0.0334 -0.0614  0.2061  0.0331
  0.0334  0.4564 -0.1181 -0.0232  0.0151
 -0.0614 -0.1181  0.7425  0.0222  0.1421
  0.2061 -0.0232  0.0222  0.6789  0.0278
  0.0331  0.0151  0.1421  0.0278  0.6352
```

The traces are 3.1660 + 3.1111 = 6.2771.

Self-consistent, with LDAUU = -0.1 and LDAUJ = 0.1:

```
DAV:   9    -0.893051671565E+03    0.15352E-05   -0.81003E-07  5560   0.529E-03    0.461E-03
DAV:  10    -0.893051670842E+03    0.72272E-06   -0.42652E-07  5280   0.440E-03
   1 F= -.89305167E+03 E0= -.89305167E+03  d E =-.204369E-16  mag=    -0.0000

spin component  1
  0.5904  0.0365 -0.0665  0.1956  0.0254
  0.0365  0.4562 -0.1153 -0.0220  0.0156
 -0.0665 -0.1153  0.7364  0.0133  0.1405
  0.1956 -0.0220  0.0133  0.6666  0.0176
  0.0254  0.0156  0.1405  0.0176  0.6282
spin component  2
  0.6090  0.0346 -0.0613  0.2014  0.0350
  0.0346  0.4782 -0.1202 -0.0282  0.0268
 -0.0613 -0.1202  0.7532  0.0259  0.1297
  0.2014 -0.0282  0.0259  0.6920  0.0187
  0.0350  0.0268  0.1297  0.0187  0.6657
```

The traces are 3.0778 + 3.1981 = 6.2759.

For shifts of ±0.1 eV, χ₀ = (6.269 − 6.168) / 0.2 = 0.50500 and χ = (6.2917 − 6.2618) / 0.2 = 0.14950 electrons per eV. So U = 1/χ − 1/χ₀ = 6.69 − 1.98 = 4.71 eV, which the rounding of the printed numbers leaves uncertain by 0.03.

The energy falls by Nα + χα²/2, so the last cycles' energies give the same quantities by another road: χ₀ = (2 × (-893.0440539) − (-893.6742606) − (-892.4189293)) / 0.1² = 0.50822, and χ = (2 × (-893.0440544) − (-893.6724557) − (-892.4171106)) / 0.1² = 0.14576. From these U = 4.89 eV.

For shifts of ±0.05 eV, χ₀ = (6.244 − 6.193) / 0.1 = 0.51000 and χ = (6.2843 − 6.2692) / 0.1 = 0.15100 electrons per eV. So U = 1/χ − 1/χ₀ = 6.62 − 1.96 = 4.66 eV, which the rounding of the printed numbers leaves uncertain by 0.06.

The energy falls by Nα + χα²/2, so the last cycles' energies give the same quantities by another road: χ₀ = (2 × (-893.0440539) − (-893.3585258) − (-892.7308523)) / 0.05² = 0.50812, and χ = (2 × (-893.0440544) − (-893.3580579) − (-892.7303841)) / 0.05² = 0.13332. From these U = 5.53 eV.

For Hund's J the two spins are counted apart. With the density held they are half the sum and half the difference of the charge and the moment.

| Run | Lowering of ↑ (eV) | Of ↓ (eV) | ↑ electrons | ↓ electrons |
| --- | --- | --- | --- | --- |
| bare | 0.1 | 0.1 | 3.1195 | 3.1495 |
| bare | -0.1 | -0.1 | 3.0665 | 3.1015 |
| bare | 0.1 | -0.1 | 3.1190 | 3.1010 |
| bare | -0.1 | 0.1 | 3.0665 | 3.1495 |
| screened | 0.1 | 0.1 | 3.1300 | 3.1617 |
| screened | -0.1 | -0.1 | 3.1144 | 3.1474 |
| screened | 0.1 | -0.1 | 3.1660 | 3.1111 |
| screened | -0.1 | 0.1 | 3.0778 | 3.1981 |

Half the sum of the two kinds of shift's slopes is the answer to ↑ alone, and half their difference that to ↓ alone. With a row for each spin that answers and a column for each that is shifted, χ₀ = [[0.2637, 0.0013], [-0.0013, 0.2413]] and χ = [[0.2595, -0.1815], [-0.1818, 0.2533]]. Then f = χ⁻¹ − χ₀⁻¹ = [[3.95, 5.56], [5.53, 3.78]] eV, and J = (f↑↓ + f↓↑ − f↑↑ − f↓↓) / 4 = 0.84 eV. With no numerical error f↑↓ and f↓↑ would be equal. That formula weighs the two spins equally. Under opposite shifts they really change by a = 0.4410 and b = -0.4350 per eV, and with those weights J = −((f↑↑ − f↓↑)a + (f↑↓ − f↓↓)b) / (2(a − b)) = 0.84 eV. The latter is the one quoted, and moving the printed numbers at random by their rounding moves it by 0.008 eV.

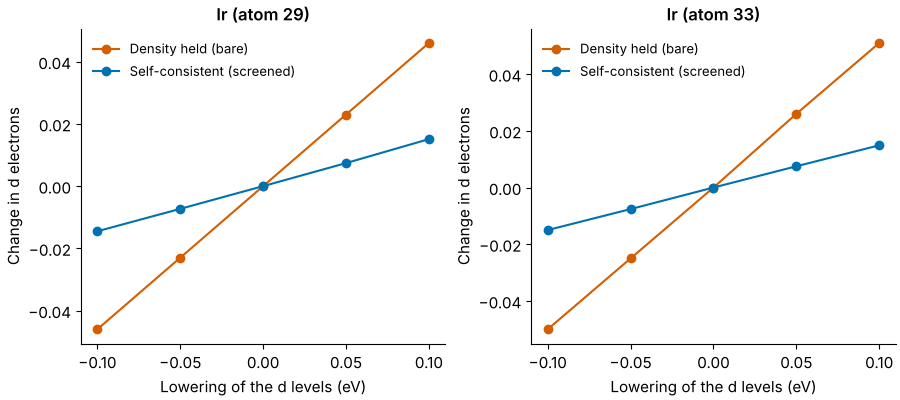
The electrons that one atom's shell gains as its levels are lowered, in the cell of 40 atoms. U is the inverse slope of the screened line less that of the bare one.

#### Results of the linear response

Ir (atom 29) has U = 4.58 eV in the cell of 40 atoms, from the counts. Its errors are 0.03 eV from the printed digits, 0.26 eV from the difference between counts and energies, 0.59 eV from halving the shift (by the energies), or 0.64 eV (14%) in quadrature. Its J is 0.82 ± 0.01 (1.2%) eV, with 0.01 from the printed digits, 0.00 from the weighting of the spins.

Ir (atom 33) has U = 4.71 eV in the cell of 40 atoms, from the counts. Its errors are 0.03 eV from the printed digits, 0.18 eV from the difference between counts and energies, 0.64 eV from halving the shift (by the energies), or 0.67 eV (14%) in quadrature. Its J is 0.84 ± 0.01 (1.2%) eV, with 0.01 from the printed digits, 0.00 from the weighting of the spins.


```
```

### Limits

The open shells' moments start with some opposed to the others. That need not be the lowest spin order, so gaps in another order or on another k-mesh will differ. There is no spin–orbit coupling, and the atoms are held where r²SCAN+rVV10 put them. The runs leave out rVV10. A U belongs to the projectors on which it acts, here those of VASP's Ir_sv_GW, and doesn't carry over to another code or another PAW file. This crystal was given no U in VASP by polymorph F1's scan, where Ir's moments were too small to match. Polymorph S23 would take about 2 eV, which doubles its gap on this mesh (0.303 to 0.624 eV), so its gaps with no U are probably too narrow. Ir's mean moment is over four magnetic atoms and two with next to none, of which atom 33 is one. The response's U from the energies changes far more with the shift than that from the counts, probably as the ground state's energy had settled less than the shifted runs', and that makes up most of its errors. Only the atoms named were shifted. Any other kind of site may answer differently, which the errors leave out. A matched U is a fit to HSE06, and the linear response's is a curvature of r²SCAN's energy, so the two need not agree, and neither's error covers their difference. The response is from one cell only, whose size is untested, for Ir (atom 29), Ir (atom 33). In polymorph S23 the gap reaches half of HSE06's only at U = 2.2 eV, above the U that matches Ir's moment. In polymorph S23 the spread among atoms leaves out any Ir with under 0.1 μB in HSE06, which is too little to match. In polymorph S23 the density may not have wholly settled when the energy had: its last printed residual, rms(c), is 0.0024 in HSE06 and up to 0.014 in the scan. The errors leave out what that does to the moments and gaps. No U is adopted for this crystal's runs in VASP. Runs in another code state their own. By convention the runs in VASP don't take a d shell's U from its linear response.

## Charges and bonding of Ga2Ir3Pb3O12 in polymorph S23

It is one ordered structure, in space group P-1.

Bader's analysis divides space at the surfaces across which the electron density has no gradient, so that each nucleus has a basin. The basins were found in the density of all electrons, rebuilt from the projector-augmented waves, with the weights of Yu and Trinkle in critic2. The smooth valence density was then added up in them, since a grid can't resolve the cusps at the nuclei.

The cell has 40 atoms, and these vectors in Å, which fix the axes x, y and z and all fractional coordinates: a₁ = (7.1609, -0.0362, -0.0331); a₂ = (3.1164, 6.9785, -0.0162); a₃ = (2.5123, 0.5332, 11.2024). The density is that of r²SCAN+rVV10 in VASP at 600 eV, on a 4×4×2 mesh of k-points, and is tabulated on a grid of 120×128×192 points. No Hubbard U is added. The spins are in the lowest collinear order that our DFT code's r²SCAN+U found for a cell of 40 atoms, with opposed sublattices. Another method may put another order lower.

```
       N       E                     dE             d eps       ncg     rms          rms(c)
DAV:   1     0.103551530434E+05    0.10355E+05   -0.19069E+05 22896   0.288E+03
DAV:   2     0.212769508608E+04   -0.82275E+04   -0.77609E+04 23480   0.119E+03
DAV:   3    -0.463941150743E+03   -0.25916E+04   -0.24452E+04 23564   0.664E+02
DAV:   4    -0.102396746356E+04   -0.56003E+03   -0.53022E+03 33476   0.357E+02
DAV:   5    -0.108092092506E+04   -0.56953E+02   -0.53054E+02 34376   0.113E+02
DAV:   6    -0.108633001124E+04   -0.54091E+01   -0.50456E+01 35560   0.298E+01    0.151E+02
DAV:   7    -0.879789678762E+03    0.20654E+03   -0.15127E+02 31352   0.450E+01    0.116E+02
DAV:   8    -0.880534150276E+03   -0.74447E+00   -0.54089E+01 35344   0.285E+01    0.821E+01
DAV:   9    -0.881579018964E+03   -0.10449E+01   -0.88852E+00 36104   0.122E+01    0.565E+01
DAV:  10    -0.881160928464E+03    0.41809E+00   -0.38804E+00 32816   0.111E+01    0.124E+01
DAV:  11    -0.881504312955E+03   -0.34338E+00   -0.13761E+00 33312   0.652E+00    0.775E+00
DAV:  12    -0.881566470664E+03   -0.62158E-01   -0.38372E-01 34608   0.251E+00    0.332E+00
DAV:  13    -0.881593019473E+03   -0.26549E-01   -0.88143E-02 34120   0.113E+00    0.217E+00
DAV:  14    -0.881604806401E+03   -0.11787E-01   -0.42774E-02 34344   0.652E-01    0.127E+00
DAV:  15    -0.881606456262E+03   -0.16499E-02   -0.10272E-02 33032   0.468E-01    0.106E+00
DAV:  16    -0.881606805216E+03   -0.34895E-03   -0.62048E-03 33216   0.257E-01    0.706E-01
DAV:  17    -0.881604604501E+03    0.22007E-02   -0.53311E-03 33800   0.280E-01    0.495E-01
DAV:  18    -0.881605954598E+03   -0.13501E-02   -0.51272E-03 25936   0.223E-01    0.370E-01
DAV:  19    -0.881605927877E+03    0.26721E-04   -0.54113E-04 29960   0.744E-02    0.362E-01
DAV:  20    -0.881605928805E+03   -0.92767E-06   -0.86076E-05 21064   0.295E-02
   1 F= -.88160593E+03 E0= -.88160593E+03  d E =-.739354E-14  mag=     0.0000
```

This is critic2's table, with the atoms in order of atomic number. Volumes are in bohr³, each of 0.14818 Å³. The last column has the valence electrons in each basin, and the columns cp, ncp and mult, which label the sites, aren't used. Nor are Pop and Lap, the sums of the whole density and its Laplacian, which the cusps spoil.

```
* Integrated atomic properties
# Integrable properties 1 to 4
# Id   cp   ncp   Name  Z   mult     Volume            Pop             Lap          electrons
  1    1    1      O    8   --   7.92014490E+01  9.02745719E+00  9.07026943E-01  7.00095089E+00
  2    2    2      O    8   --   8.41619805E+01  9.22118597E+00 -1.40442196E+00  7.17100405E+00
  3    3    3      O    8   --   9.48367417E+01  9.15186372E+00 -1.38751419E-01  7.16139157E+00
  4    4    4      O    8   --   8.08130544E+01  8.97182278E+00  1.33230998E-01  6.98210196E+00
  5    5    5      O    8   --   9.63709946E+01  9.13927334E+00 -1.35081938E-01  7.14938702E+00
  6    6    6      O    8   --   8.14310865E+01  9.19436353E+00 -2.82670180E-01  7.20149741E+00
  7    7    7      O    8   --   7.46085890E+01  9.04619905E+00 -4.22836948E+00  7.07276686E+00
  8    8    8      O    8   --   1.00373420E+02  9.10176714E+00 -1.32192110E-01  7.12627956E+00
  9    9    9      O    8   --   9.38597598E+01  9.17518282E+00 -1.71189005E-02  7.18345744E+00
  10   10   10     O    8   --   8.27706348E+01  9.01072381E+00  2.34439533E+00  7.01138059E+00
  11   11   11     O    8   --   8.81899036E+01  8.97624496E+00 -5.53673029E-01  6.97222715E+00
  12   12   12     O    8   --   8.39447184E+01  9.13655956E+00 -2.25489453E-01  7.15528807E+00
  13   13   12     O    8   --   8.39447265E+01  9.13655962E+00 -2.25489499E-01  7.15528907E+00
  14   14   11     O    8   --   8.81899084E+01  8.97624466E+00 -5.53671948E-01  6.97222729E+00
  15   15   10     O    8   --   8.27706442E+01  9.01072236E+00  2.34440458E+00  7.01138037E+00
  16   16   9      O    8   --   9.38597630E+01  9.17518258E+00 -1.71203474E-02  7.18345806E+00
  17   17   8      O    8   --   1.00373405E+02  9.10176849E+00 -1.32194167E-01  7.12627946E+00
  18   18   7      O    8   --   7.46085666E+01  9.04620060E+00 -4.22837187E+00  7.07276494E+00
  19   19   6      O    8   --   8.14311010E+01  9.19436036E+00 -2.82671643E-01  7.20149666E+00
  20   20   5      O    8   --   9.63709930E+01  9.13927380E+00 -1.35081982E-01  7.14938770E+00
  21   21   4      O    8   --   8.08130724E+01  8.97182180E+00  1.33235670E-01  6.98210351E+00
  22   22   3      O    8   --   9.48367183E+01  9.15186518E+00 -1.38752990E-01  7.16138948E+00
  23   23   2      O    8   --   8.41619591E+01  9.22118923E+00 -1.40442079E+00  7.17100418E+00
  24   24   1      O    8   --   7.92014489E+01  9.02745374E+00  9.07023815E-01  7.00095109E+00
  25   25   13     Ga   31  --   4.92488497E+01  2.81399646E+01  1.09716218E-01  1.10620144E+01
  26   26   14     Ga   31  --   4.91856714E+01  3.09121636E+01  2.67512157E-01  1.10753663E+01
  27   27   13     Ga   31  --   4.92488660E+01  2.81399658E+01  1.09716214E-01  1.10620154E+01
  28   28   14     Ga   31  --   4.91856854E+01  3.09121642E+01  2.67512098E-01  1.10753679E+01
  29   29   15     Ir   77  --   8.69753961E+01  7.30721148E+01 -4.80416854E-01  1.52604248E+01
  30   30   16     Ir   77  --   8.74602977E+01  7.42552234E+01  1.89532023E-01  1.52852644E+01
  31   31   17     Ir   77  --   8.09996829E+01  7.03412710E+01  2.21293019E-01  1.53629740E+01
  32   32   15     Ir   77  --   8.69753950E+01  7.30721207E+01 -4.80422858E-01  1.52604294E+01
  33   33   17     Ir   77  --   8.09996901E+01  7.03412736E+01  2.21293270E-01  1.53629742E+01
  34   34   16     Ir   77  --   8.74602833E+01  7.42552322E+01  1.89531749E-01  1.52852663E+01
  35   35   18     Pb   82  --   1.76105078E+02  7.60157190E+01  8.44086904E-01  1.45846617E+01
  36   36   19     Pb   82  --   1.58626879E+02  7.58889773E+01  3.95160290E+00  1.45893615E+01
  37   37   20     Pb   82  --   1.65989305E+02  7.81992791E+01 -1.37021198E+00  1.45921957E+01
  38   38   20     Pb   82  --   1.65989309E+02  7.81992793E+01 -1.37020831E+00  1.45921955E+01
  39   39   19     Pb   82  --   1.58626880E+02  7.58889776E+01  3.95160264E+00  1.45893626E+01
  40   40   18     Pb   82  --   1.76105064E+02  7.60157188E+01  8.44087197E-01  1.45846631E+01
------------------------------------------------------------------------------------------------
  Sum                            3.79030697E+03  1.23195473E+03 -1.61392011E-11  3.94000002E+02
```

critic2 took 7.9 s, reading the grids included, with 16 threads (AMD EPYC).

The basins hold 394.001 of the cell's 394 valence electrons, and fill 561.67 of its 561.67 Å³. An atom's charge is the valence count that the calculation gives it, less the electrons N in its basin. Its radius is that of a sphere of the basin's volume.

The moments are sums of VASP's spin density in soft-edged spheres round the atoms, as large as can be without overlapping (radii O 0.87 Å, Ir 0.88 Å). They miss the spin between the spheres, and can lie below or above VASP's projected moments.

| Site | Atoms | Fractional position | Valence | N | Charge (e) | Volume (Å³) | Radius (Å) | Moment in a sphere (μB) |
| --- | --- | --- | --- | --- | --- | --- | --- | --- |
| Ga1 | 2 | 0.345 0.816 0.327 | 13 | 11.062 | +1.938 | 7.30 | 1.20 | 0.00, 0.00 |
| Ga2 | 2 | 0.576 0.829 0.077 | 13 | 11.075 | +1.925 | 7.29 | 1.20 | 0.00, 0.00 |
| Ir1 | 2 | 0.179 0.176 0.167 | 17 | 15.260 | +1.740 | 12.89 | 1.45 | +0.37, -0.37 |
| Ir2 | 2 | 0.240 0.498 0.745 | 17 | 15.285 | +1.715 | 12.96 | 1.46 | +0.34, -0.34 |
| Ir3 | 2 | 0.939 0.152 0.430 | 17 | 15.363 | +1.637 | 12.00 | 1.42 | -0.02, +0.02 |
| Pb1 | 2 | 0.815 0.341 0.941 | 16 | 14.585 | +1.415 | 26.10 | 1.84 | 0.00, 0.00 |
| Pb2 | 2 | 0.748 0.944 0.290 | 16 | 14.589 | +1.411 | 23.51 | 1.78 | 0.00, 0.00 |
| Pb3 | 2 | 0.672 0.636 0.577 | 16 | 14.592 | +1.408 | 24.60 | 1.80 | 0.00, 0.00 |
| O1 | 2 | 0.316 0.686 0.636 | 6 | 7.001 | -1.001 | 11.74 | 1.41 | +0.11, -0.11 |
| O2 | 2 | 0.381 0.298 0.620 | 6 | 7.171 | -1.171 | 12.47 | 1.44 | +0.02, -0.02 |
| O3 | 2 | 0.307 0.002 0.029 | 6 | 7.161 | -1.161 | 14.05 | 1.50 | -0.01, +0.01 |
| O4 | 2 | 0.967 0.661 0.681 | 6 | 6.982 | -0.982 | 11.98 | 1.42 | 0.00, 0.00 |
| O5 | 2 | 0.812 0.318 0.574 | 6 | 7.149 | -1.149 | 14.28 | 1.51 | 0.00, 0.00 |
| O6 | 2 | 0.447 0.005 0.219 | 6 | 7.202 | -1.202 | 12.07 | 1.42 | +0.02, -0.02 |
| O7 | 2 | 0.080 0.997 0.279 | 6 | 7.073 | -1.073 | 11.06 | 1.38 | +0.03, -0.03 |
| O8 | 2 | 0.687 0.666 0.941 | 6 | 7.126 | -1.126 | 14.87 | 1.53 | -0.09, +0.09 |
| O9 | 2 | 0.513 0.353 0.806 | 6 | 7.184 | -1.184 | 13.91 | 1.49 | -0.01, +0.01 |
| O10 | 2 | 0.221 0.000 0.473 | 6 | 7.011 | -1.011 | 12.27 | 1.43 | 0.00, 0.00 |
| O11 | 2 | 0.097 0.679 0.871 | 6 | 6.972 | -0.972 | 13.07 | 1.46 | -0.02, +0.02 |
| O12 | 2 | 0.162 0.294 0.847 | 6 | 7.155 | -1.155 | 12.44 | 1.44 | +0.04, -0.04 |

For an error bar the charges were found again in r²SCAN with lighter settings: 500 eV, a 2×2×1 mesh, a grid of 100×108×160 points and no rVV10.

```
* Integrated atomic properties
# Integrable properties 1 to 4
# Id   cp   ncp   Name  Z   mult     Volume            Pop             Lap          electrons
  1    1    1      O    8   --   7.91695747E+01  8.99267508E+00 -1.10897402E+00  7.00164752E+00
  2    2    2      O    8   --   8.41555781E+01  9.18868935E+00 -1.61773079E+00  7.17391459E+00
  3    3    3      O    8   --   9.46480361E+01  9.13334198E+00  1.79511425E+00  7.16189996E+00
  4    4    4      O    8   --   8.08331491E+01  9.00257316E+00 -2.50539653E-01  6.98544790E+00
  5    5    5      O    8   --   9.65894067E+01  9.14580925E+00  2.60951310E-01  7.15086630E+00
  6    6    6      O    8   --   8.12720491E+01  9.19375234E+00 -2.68775636E+00  7.20241525E+00
  7    7    7      O    8   --   7.46131203E+01  9.05062420E+00 -1.44692816E+01  7.07462076E+00
  8    8    8      O    8   --   1.00849624E+02  9.10326164E+00  1.49578174E-01  7.12728144E+00
  9    9    9      O    8   --   9.34933847E+01  9.19503690E+00 -2.10061224E-01  7.18307840E+00
  10   10   10     O    8   --   8.27633980E+01  9.07193740E+00  1.85970144E+00  7.01191888E+00
  11   11   11     O    8   --   8.81293645E+01  8.95977349E+00  1.11021850E+00  6.97302802E+00
  12   12   12     O    8   --   8.38914104E+01  9.13673110E+00 -3.31940984E-01  7.15696832E+00
  13   13   12     O    8   --   8.38914104E+01  9.13673110E+00 -3.31940984E-01  7.15696832E+00
  14   14   11     O    8   --   8.81293645E+01  8.95977349E+00  1.11021850E+00  6.97302802E+00
  15   15   10     O    8   --   8.27633980E+01  9.07193740E+00  1.85970144E+00  7.01191888E+00
  16   16   9      O    8   --   9.34933847E+01  9.19503690E+00 -2.10061224E-01  7.18307840E+00
  17   17   8      O    8   --   1.00849624E+02  9.10326164E+00  1.49578174E-01  7.12728144E+00
  18   18   7      O    8   --   7.46131203E+01  9.05062420E+00 -1.44692816E+01  7.07462076E+00
  19   19   6      O    8   --   8.12720491E+01  9.19375234E+00 -2.68775636E+00  7.20241525E+00
  20   20   5      O    8   --   9.65894067E+01  9.14580925E+00  2.60951310E-01  7.15086630E+00
  21   21   4      O    8   --   8.08331491E+01  9.00257316E+00 -2.50539653E-01  6.98544790E+00
  22   22   3      O    8   --   9.46480361E+01  9.13334198E+00  1.79511425E+00  7.16189996E+00
  23   23   2      O    8   --   8.41555781E+01  9.18868935E+00 -1.61773079E+00  7.17391459E+00
  24   24   1      O    8   --   7.91695747E+01  8.99267508E+00 -1.10897402E+00  7.00164752E+00
  25   25   13     Ga   31  --   4.93378395E+01  2.77109612E+01  4.30894734E-02  1.10648816E+01
  26   26   14     Ga   31  --   4.93178344E+01  2.77493395E+01  1.80221002E-01  1.10784278E+01
  27   27   13     Ga   31  --   4.93378395E+01  2.77109612E+01  4.30894734E-02  1.10648816E+01
  28   28   14     Ga   31  --   4.93178344E+01  2.77493395E+01  1.80221002E-01  1.10784278E+01
  29   29   15     Ir   77  --   8.68452632E+01  7.67271175E+01  1.69756590E-01  1.52571448E+01
  30   30   16     Ir   77  --   8.73882258E+01  7.76896444E+01 -2.78647907E-03  1.52803803E+01
  31   31   17     Ir   77  --   8.09642705E+01  7.22999293E+01  5.26431651E-01  1.53590067E+01
  32   32   15     Ir   77  --   8.68452632E+01  7.67271175E+01  1.69756590E-01  1.52571448E+01
  33   33   17     Ir   77  --   8.09642705E+01  7.22999293E+01  5.26431651E-01  1.53590067E+01
  34   34   16     Ir   77  --   8.73882258E+01  7.76896444E+01 -2.78647912E-03  1.52803803E+01
  35   35   18     Pb   82  --   1.76117581E+02  7.45080862E+01 -2.16511908E+00  1.45813023E+01
  36   36   19     Pb   82  --   1.58653713E+02  8.08442164E+01  1.57626594E+01  1.45865090E+01
  37   37   20     Pb   82  --   1.66120663E+02  7.65144512E+01  9.86468432E-01  1.45892629E+01
  38   38   20     Pb   82  --   1.66120663E+02  7.65144512E+01  9.86468432E-01  1.45892629E+01
  39   39   19     Pb   82  --   1.58653713E+02  8.08442164E+01  1.57626594E+01  1.45865090E+01
  40   40   18     Pb   82  --   1.76117581E+02  7.45080862E+01 -2.16511908E+00  1.45813023E+01
------------------------------------------------------------------------------------------------
  Sum                            3.79030697E+03  1.24643590E+03  6.69388989E-11  3.94000006E+02
```

critic2 took 6.7 s, reading the grids included, with 16 threads (Intel(R) Xeon(R) Processor).

Then they were found with those settings in the hybrid HSE06.

```
       N       E                     dE             d eps       ncg     rms          rms(c)
DAV:   1    -0.311225411627E+03   -0.31123E+03   -0.19305E+01  5728   0.384E+01    0.181E+01
DAV:   2    -0.311230161427E+03   -0.47498E-02   -0.15033E+00  5848   0.847E+00    0.150E+01
DAV:   3    -0.311098930378E+03    0.13123E+00   -0.35112E-01  5628   0.519E+00    0.122E+01
DAV:   4    -0.311058143519E+03    0.40787E-01   -0.12046E-01  5580   0.275E+00    0.956E+00
DAV:   5    -0.311043828105E+03    0.14315E-01   -0.30395E-02  4628   0.141E+00    0.726E+00
DAV:   6    -0.311038101084E+03    0.57270E-02   -0.88673E-03  2908   0.786E-01    0.547E+00
DAV:   7    -0.311035810195E+03    0.22909E-02   -0.40231E-03  2680   0.494E-01    0.412E+00
DAV:   8    -0.311034924201E+03    0.88599E-03   -0.20344E-03  2216   0.354E-01    0.310E+00
DAV:   9    -0.311034583047E+03    0.34115E-03   -0.13040E-03  2016   0.276E-01    0.233E+00
DAV:  10    -0.311034483673E+03    0.99373E-04   -0.10559E-03  1944   0.230E-01    0.175E+00
DAV:  11    -0.311034491768E+03   -0.80947E-05   -0.90235E-04  1904   0.203E-01    0.132E+00
DAV:  12    -0.311034527626E+03   -0.35858E-04   -0.68909E-04  1888   0.200E-01    0.996E-01
DAV:  13    -0.311034572833E+03   -0.45207E-04   -0.54960E-04  1888   0.163E-01    0.752E-01
DAV:  14    -0.311034614338E+03   -0.41505E-04   -0.41781E-04  1888   0.151E-01
   1 F= -.31103461E+03 E0= -.31103461E+03  d E =-.593041E-81  mag=    -0.0000
```

```
* Integrated atomic properties
# Integrable properties 1 to 4
# Id   cp   ncp   Name  Z   mult     Volume            Pop             Lap          electrons
  1    1    1      O    8   --   8.01008731E+01  9.02883462E+00 -7.36504501E-01  7.03740194E+00
  2    2    2      O    8   --   8.51632852E+01  9.21737480E+00 -2.15047945E+00  7.20225658E+00
  3    3    3      O    8   --   9.54726609E+01  9.15697205E+00  1.96653252E+00  7.18511535E+00
  4    4    4      O    8   --   8.16168240E+01  9.03354049E+00 -4.03450564E-01  7.01619031E+00
  5    5    5      O    8   --   9.76141437E+01  9.17018779E+00  3.54149616E-01  7.17489923E+00
  6    6    6      O    8   --   8.19808337E+01  9.21878971E+00 -1.70946383E+00  7.22711950E+00
  7    7    7      O    8   --   7.52871863E+01  9.07986476E+00 -1.59209952E+01  7.10347664E+00
  8    8    8      O    8   --   1.01921472E+02  9.12878518E+00  7.38311124E-02  7.15248361E+00
  9    9    9      O    8   --   9.43047970E+01  9.21855671E+00 -1.97034897E-01  7.20623003E+00
  10   10   10     O    8   --   8.32399480E+01  9.08518521E+00  1.56297093E+00  7.02492215E+00
  11   11   11     O    8   --   8.93388824E+01  8.99820461E+00  1.04078888E+00  7.01094674E+00
  12   12   12     O    8   --   8.49277046E+01  9.16471558E+00 -3.87900696E-01  7.18463373E+00
  13   13   12     O    8   --   8.49277075E+01  9.16471588E+00 -3.87900940E-01  7.18463393E+00
  14   14   11     O    8   --   8.93388709E+01  8.99820420E+00  1.04079151E+00  7.01094624E+00
  15   15   10     O    8   --   8.32399488E+01  9.08518518E+00  1.56297060E+00  7.02492212E+00
  16   16   9      O    8   --   9.43047923E+01  9.21855683E+00 -1.97033696E-01  7.20623010E+00
  17   17   8      O    8   --   1.01921461E+02  9.12878453E+00  7.38314850E-02  7.15248301E+00
  18   18   7      O    8   --   7.52871945E+01  9.07986511E+00 -1.59210245E+01  7.10347707E+00
  19   19   6      O    8   --   8.19808321E+01  9.21879008E+00 -1.70945975E+00  7.22711994E+00
  20   20   5      O    8   --   9.76141404E+01  9.17018793E+00  3.54149849E-01  7.17489932E+00
  21   21   4      O    8   --   8.16168316E+01  9.03354068E+00 -4.03450378E-01  7.01619043E+00
  22   22   3      O    8   --   9.54726463E+01  9.15697184E+00  1.96653062E+00  7.18511512E+00
  23   23   2      O    8   --   8.51632921E+01  9.21737541E+00 -2.15048264E+00  7.20225720E+00
  24   24   1      O    8   --   8.01008809E+01  9.02883481E+00 -7.36505871E-01  7.03740211E+00
  25   25   13     Ga   31  --   4.87161464E+01  2.76860352E+01 -1.08919632E-02  1.10403311E+01
  26   26   14     Ga   31  --   4.87047708E+01  2.77232231E+01  1.51930110E-01  1.10527903E+01
  27   27   13     Ga   31  --   4.87161502E+01  2.76860355E+01 -1.08925244E-02  1.10403313E+01
  28   28   14     Ga   31  --   4.87047705E+01  2.77232225E+01  1.51930209E-01  1.10527904E+01
  29   29   15     Ir   77  --   8.60574282E+01  7.66779199E+01 -5.42962095E-02  1.52084670E+01
  30   30   16     Ir   77  --   8.65791620E+01  7.76335844E+01  5.94123062E-02  1.52250181E+01
  31   31   17     Ir   77  --   8.07414406E+01  7.22663051E+01  5.26108179E-01  1.53257535E+01
  32   32   15     Ir   77  --   8.60574280E+01  7.66779243E+01 -5.43003400E-02  1.52084650E+01
  33   33   17     Ir   77  --   8.07414372E+01  7.22663050E+01  5.26108471E-01  1.53257532E+01
  34   34   16     Ir   77  --   8.65791530E+01  7.76335847E+01  5.94120077E-02  1.52250168E+01
  35   35   18     Pb   82  --   1.73503918E+02  7.44616412E+01 -1.80663850E+00  1.45352246E+01
  36   36   19     Pb   82  --   1.56090401E+02  8.07983820E+01  1.61406759E+01  1.45414541E+01
  37   37   20     Pb   82  --   1.63791618E+02  7.64700544E+01  1.50125512E+00  1.45452898E+01
  38   38   20     Pb   82  --   1.63791615E+02  7.64700541E+01  1.50125123E+00  1.45452897E+01
  39   39   19     Pb   82  --   1.56090395E+02  8.07983805E+01  1.61407093E+01  1.45414541E+01
  40   40   18     Pb   82  --   1.73503929E+02  7.44616404E+01 -1.80663336E+00  1.45352246E+01
------------------------------------------------------------------------------------------------
  Sum                            3.79030697E+03  1.24643632E+03  5.34949862E-12  3.94000006E+02
```

The error bar is the root of the sum of the squares of the two changes in each element's mean. It covers the settings and the choice between these two functionals, and not the choice of how to divide space.

| Element | First run (e) | Lighter settings (e) | HSE06 (e) | ± |
| --- | --- | --- | --- | --- |
| Ga | +1.931 | +1.928 | +1.953 | 0.025 |
| Ir | +1.697 | +1.701 | +1.747 | 0.046 |
| Pb | +1.411 | +1.414 | +1.459 | 0.045 |
| O | -1.099 | -1.100 | -1.127 | 0.027 |

Hirshfeld's rule divides space otherwise. It shares the density at each point among the atoms in proportion to their free, neutral densities, and usually gives smaller charges. Here it was applied to the smooth valence density of the first run.

```
* Integrated atomic properties
# Integrable properties 1 to 4
# Id   cp   ncp   Name  Z   mult     Volume            Pop             Lap          electrons
  1    1    1      O    8   --   5.30132937E+01  8.27814247E+00 -2.09733517E+00  6.24429863E+00
  2    2    2      O    8   --   5.32211103E+01  8.36240131E+00 -2.30804347E+00  6.30556151E+00
  3    3    3      O    8   --   5.89937450E+01  8.31112834E+00 -2.11790865E+00  6.31466397E+00
  4    4    4      O    8   --   5.37832119E+01  8.21828728E+00 -2.08555354E+00  6.22256351E+00
  5    5    5      O    8   --   5.85930297E+01  8.32130164E+00 -2.12896814E+00  6.32449992E+00
  6    6    6      O    8   --   5.17272493E+01  8.30308504E+00 -2.33352613E+00  6.30328172E+00
  7    7    7      O    8   --   5.02199608E+01  8.23242148E+00 -2.18833888E+00  6.25193162E+00
  8    8    8      O    8   --   6.08130857E+01  8.29322185E+00 -2.11916914E+00  6.31085918E+00
  9    9    9      O    8   --   5.77940331E+01  8.31106078E+00 -2.18084851E+00  6.31341740E+00
  10   10   10     O    8   --   5.55047837E+01  8.24137495E+00 -2.08799349E+00  6.23618183E+00
  11   11   11     O    8   --   5.65627534E+01  8.23808591E+00 -2.03034406E+00  6.22609809E+00
  12   12   12     O    8   --   5.36728478E+01  8.29265410E+00 -2.28992356E+00  6.30499776E+00
  13   13   12     O    8   --   5.36728478E+01  8.29265425E+00 -2.28992307E+00  6.30499784E+00
  14   14   11     O    8   --   5.65627534E+01  8.23808560E+00 -2.03034344E+00  6.22609876E+00
  15   15   10     O    8   --   5.55047837E+01  8.24137345E+00 -2.08799273E+00  6.23618198E+00
  16   16   9      O    8   --   5.77940331E+01  8.31106054E+00 -2.18084835E+00  6.31341761E+00
  17   17   8      O    8   --   6.08130857E+01  8.29322318E+00 -2.11916984E+00  6.31085963E+00
  18   18   7      O    8   --   5.02199608E+01  8.23242343E+00 -2.18833948E+00  6.25193006E+00
  19   19   6      O    8   --   5.17272493E+01  8.30308198E+00 -2.33352414E+00  6.30328160E+00
  20   20   5      O    8   --   5.85930297E+01  8.32130222E+00 -2.12896827E+00  6.32449977E+00
  21   21   4      O    8   --   5.37832119E+01  8.21828622E+00 -2.08555293E+00  6.22256415E+00
  22   22   3      O    8   --   5.89937450E+01  8.31113027E+00 -2.11790946E+00  6.31466216E+00
  23   23   2      O    8   --   5.32211103E+01  8.36240508E+00 -2.30804534E+00  6.30556058E+00
  24   24   1      O    8   --   5.30132937E+01  8.27813943E+00 -2.09733288E+00  6.24429897E+00
  25   25   13     Ga   31  --   1.00946736E+02  2.96835453E+01  3.83482335E+00  1.26134135E+01
  26   26   14     Ga   31  --   1.02488984E+02  3.24509224E+01  3.78567086E+00  1.26219995E+01
  27   27   13     Ga   31  --   1.00946736E+02  2.96835462E+01  3.83482157E+00  1.26134131E+01
  28   28   14     Ga   31  --   1.02488984E+02  3.24509224E+01  3.78566960E+00  1.26220001E+01
  29   29   15     Ir   77  --   1.28565031E+02  7.44694457E+01  3.46981152E+00  1.66746681E+01
  30   30   16     Ir   77  --   1.28256443E+02  7.56426106E+01  3.44238551E+00  1.66891927E+01
  31   31   17     Ir   77  --   1.14699047E+02  7.16594246E+01  3.27996016E+00  1.66960614E+01
  32   32   15     Ir   77  --   1.28565031E+02  7.44694507E+01  3.46981051E+00  1.66746719E+01
  33   33   17     Ir   77  --   1.14699047E+02  7.16594269E+01  3.27995996E+00  1.66960616E+01
  34   34   16     Ir   77  --   1.28256443E+02  7.56426183E+01  3.44238202E+00  1.66891945E+01
  35   35   18     Pb   82  --   2.33284600E+02  7.68496357E+01  2.66201668E+00  1.54234788E+01
  36   36   19     Pb   82  --   2.06002568E+02  7.67554166E+01  2.74621937E+00  1.54614391E+01
  37   37   20     Pb   82  --   2.17010972E+02  7.90631912E+01  2.74706814E+00  1.54613896E+01
  38   38   20     Pb   82  --   2.17010972E+02  7.90631914E+01  2.74706751E+00  1.54613894E+01
  39   39   19     Pb   82  --   2.06002568E+02  7.67554170E+01  2.74621908E+00  1.54614395E+01
  40   40   18     Pb   82  --   2.33284600E+02  7.68496355E+01  2.66201684E+00  1.54234803E+01
------------------------------------------------------------------------------------------------
  Sum                            3.79030697E+03  1.23195473E+03  1.06908704E-10  3.94000002E+02
```

critic2 took 15.4 s, reading the grids included, with 16 threads (AMD EPYC).

| Element | Valence | Mean N | Hirshfeld charge (e) | Bader charge (e) |
| --- | --- | --- | --- | --- |
| Ga | 13 | 12.618 | +0.382 | +1.931 |
| Ir | 17 | 16.687 | +0.313 | +1.697 |
| Pb | 16 | 15.449 | +0.551 | +1.411 |
| O | 6 | 6.280 | -0.280 | -1.099 |

The nominal charges are oxidation states that were assumed with the composition, and not calculated, so they need not be this structure's. Against them the mean Bader charges are Ga +1.93 for +3 (64%), Ir +1.70 for +4 (42%), Pb +1.41 for +2 (71%) and O -1.10 for -2 (55%).

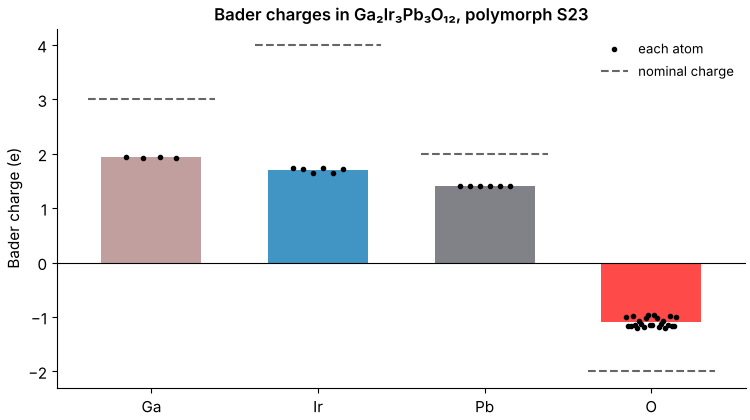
The Bader charge of each atom (dots) and each element's mean (bars), with the assumed nominal charges (dashed).

Neighbours are pairs with no third atom in the sphere that they span, and within 1.2 times either atom's nearest distance, with each distance scaled by the two covalent radii. A contact with under a fifth of the density of the densest one between the same elements is left out, as is one whose line dips twice. Along each pair's straight line the density of all electrons was interpolated, and its least value found. That lies close to the bond critical point of an unbent bond. It is low where closed shells touch, and higher where electrons are shared. Its place divides the distance into two radii.

| Pair | Distance (Å) | In the cell | Least density (e/Å³) | First radius (Å) | Second radius (Å) |
| --- | --- | --- | --- | --- | --- |
| Ir1–O11 | 1.946 | 2 | 0.987 | 1.01 | 0.93 |
| Ir2–O11 | 1.946 | 2 | 0.988 | 1.01 | 0.93 |
| Ir2–O1 | 1.950 | 2 | 0.970 | 1.01 | 0.94 |
| Ir1–O8 | 1.981 | 2 | 0.912 | 1.03 | 0.95 |
| Ir1–O7 | 1.990 | 2 | 0.895 | 1.03 | 0.96 |
| Ir3–O1 | 1.990 | 2 | 0.912 | 1.03 | 0.96 |
| Ir1–O6 | 2.004 | 2 | 0.854 | 1.04 | 0.96 |
| Ir2–O12 | 2.010 | 2 | 0.845 | 1.05 | 0.96 |
| Ir3–O4 | 2.016 | 2 | 0.875 | 1.05 | 0.97 |
| Ir1–O3 | 2.018 | 2 | 0.847 | 1.05 | 0.97 |
| Ir3–O10 | 2.021 | 2 | 0.835 | 1.05 | 0.97 |
| Ir3–O10 | 2.024 | 2 | 0.836 | 1.05 | 0.97 |
| Ir2–O2 | 2.029 | 2 | 0.801 | 1.06 | 0.97 |
| Ir3–O5 | 2.037 | 2 | 0.789 | 1.06 | 0.98 |
| Ir2–O9 | 2.045 | 2 | 0.783 | 1.06 | 0.98 |
| Ir3–O7 | 2.063 | 2 | 0.758 | 1.07 | 0.99 |
| Ir2–O4 | 2.083 | 2 | 0.703 | 1.08 | 1.00 |
| Ir1–O4 | 2.107 | 2 | 0.669 | 1.07 | 1.03 |
| Ga1–O5 | 1.919 | 2 | 0.707 | 0.92 | 1.00 |
| Ga2–O8 | 1.948 | 2 | 0.659 | 0.94 | 1.01 |
| Ga1–O9 | 1.960 | 2 | 0.653 | 0.94 | 1.02 |
| Ga2–O3 | 1.975 | 2 | 0.631 | 0.95 | 1.03 |
| Ga1–O7 | 1.988 | 2 | 0.598 | 0.95 | 1.03 |
| Ga1–O2 | 1.990 | 2 | 0.597 | 0.96 | 1.03 |
| Ga2–O3 | 1.996 | 2 | 0.603 | 0.96 | 1.04 |
| Ga2–O9 | 2.005 | 2 | 0.588 | 0.96 | 1.04 |
| Ga1–O6 | 2.038 | 2 | 0.539 | 0.98 | 1.06 |
| Ga2–O12 | 2.057 | 2 | 0.510 | 0.99 | 1.07 |
| Ga2–O6 | 2.064 | 2 | 0.510 | 0.99 | 1.07 |
| Ga1–O10 | 2.131 | 2 | 0.439 | 1.00 | 1.13 |
| Ir3–Ir3 | 2.604 | 1 | 0.504 | 1.30 | 1.30 |
| Pb3–O5 | 2.225 | 2 | 0.543 | 1.18 | 1.05 |
| Pb1–O8 | 2.276 | 2 | 0.486 | 1.21 | 1.07 |
| Pb2–O6 | 2.316 | 2 | 0.431 | 1.23 | 1.09 |
| Pb3–O2 | 2.335 | 2 | 0.426 | 1.24 | 1.10 |
| Pb1–O11 | 2.351 | 2 | 0.407 | 1.25 | 1.10 |
| Pb2–O12 | 2.357 | 2 | 0.416 | 1.25 | 1.11 |
| Pb3–O1 | 2.381 | 2 | 0.377 | 1.26 | 1.12 |
| Pb1–O12 | 2.390 | 2 | 0.379 | 1.27 | 1.12 |
| Pb2–O2 | 2.416 | 2 | 0.365 | 1.28 | 1.14 |
| Pb2–O7 | 2.550 | 2 | 0.271 | 1.38 | 1.17 |
| Ir3–Pb2 | 3.220 | 2 | 0.150 | 1.64 | 1.58 |
| Pb2–Pb3 | 3.636 | 2 | 0.072 | 1.82 | 1.82 |

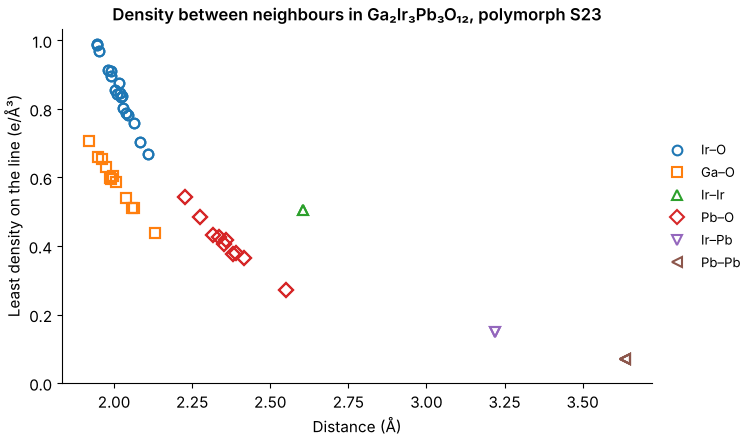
The least electron density on the straight line between each pair of neighbours, against their distance.

This is the density in e/Å³ along the densest contact of each pair of elements, against the share of the way from the first atom to the second.

| Share | Ir–O, 1.95 Å | Ga–O, 1.92 Å | Ir–Ir, 2.60 Å | Pb–O, 2.23 Å | Ir–Pb, 3.22 Å | Pb–Pb, 3.64 Å |
| --- | --- | --- | --- | --- | --- | --- |
| 0.15 | 97.3 | 49.1 | 27.1 | 48 | 13.7 | 10.5 |
| 0.20 | 27.2 | 22.1 | 10.2 | 19.5 | 5.59 | 3.28 |
| 0.25 | 12 | 8.92 | 4.64 | 9.87 | 2.31 | 1.15 |
| 0.30 | 6.25 | 3.67 | 2.17 | 4.76 | 1.03 | 0.487 |
| 0.35 | 3.34 | 1.71 | 1.14 | 2.33 | 0.512 | 0.235 |
| 0.40 | 1.89 | 0.979 | 0.716 | 1.23 | 0.288 | 0.128 |
| 0.45 | 1.24 | 0.732 | 0.548 | 0.752 | 0.187 | 0.0831 |
| 0.50 | 1.01 | 0.718 | 0.504 | 0.569 | 0.151 | 0.0716 |
| 0.55 | 1.02 | 0.842 | 0.548 | 0.553 | 0.166 | 0.0872 |
| 0.60 | 1.22 | 1.11 | 0.716 | 0.669 | 0.244 | 0.136 |
| 0.65 | 1.62 | 1.58 | 1.14 | 0.953 | 0.434 | 0.247 |
| 0.70 | 2.29 | 2.3 | 2.17 | 1.48 | 0.881 | 0.503 |
| 0.75 | 3.31 | 3.38 | 4.64 | 2.38 | 2.07 | 1.17 |
| 0.80 | 4.73 | 4.88 | 10.2 | 3.81 | 5.57 | 3.28 |
| 0.85 | 6.52 | 6.75 | 27.1 | 5.75 | 15.4 | 10.5 |

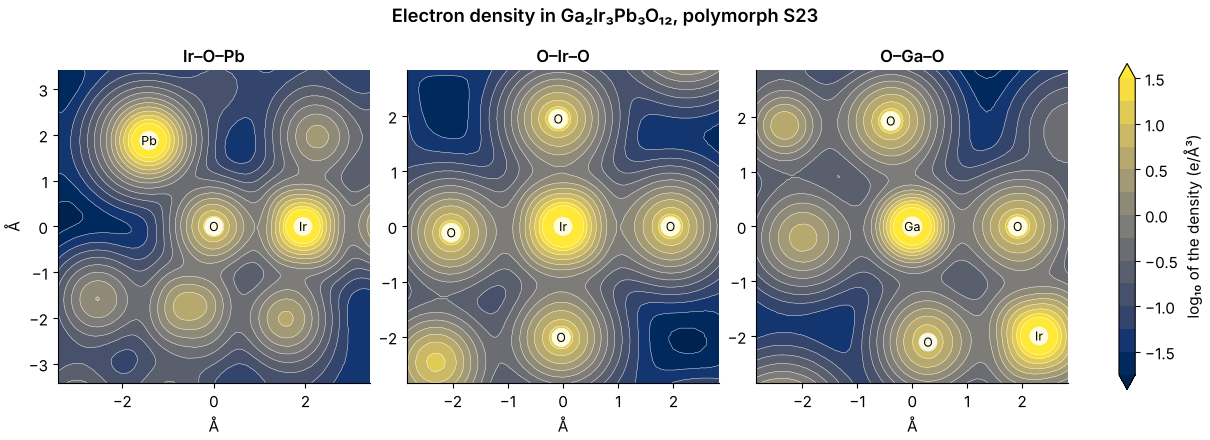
The density of all electrons in planes through Ir–O–Pb, O–Ir–O and O–Ga–O, with contours a quarter of a decade apart. Atoms within 0.35 Å of a plane are labelled.

The electron localisation function, ELF, is near 1 where electrons pair, 0.5 in a uniform gas, and near 0 between closed shells. It was found from the smooth valence orbitals, as the mean of the two spins', on a grid of 48×48×70 points, so it is only qualitative near a nucleus, and means nothing inside the cores. These are its values along the same lines.

| Share | Ir–O | Ga–O | Ir–Ir | Pb–O | Ir–Pb | Pb–Pb |
| --- | --- | --- | --- | --- | --- | --- |
| 0.25 | 0.72 | 0.05 | 0.61 | 0.14 | 0.64 | 0.43 |
| 0.30 | 0.59 | 0.12 | 0.43 | 0.16 | 0.54 | 0.47 |
| 0.35 | 0.40 | 0.17 | 0.31 | 0.25 | 0.42 | 0.39 |
| 0.40 | 0.24 | 0.17 | 0.28 | 0.32 | 0.29 | 0.25 |
| 0.45 | 0.17 | 0.18 | 0.30 | 0.30 | 0.15 | 0.10 |
| 0.50 | 0.21 | 0.30 | 0.33 | 0.23 | 0.09 | 0.07 |
| 0.55 | 0.38 | 0.54 | 0.30 | 0.27 | 0.12 | 0.12 |
| 0.60 | 0.63 | 0.75 | 0.28 | 0.47 | 0.24 | 0.29 |
| 0.65 | 0.79 | 0.83 | 0.31 | 0.70 | 0.41 | 0.41 |
| 0.70 | 0.84 | 0.84 | 0.43 | 0.82 | 0.47 | 0.48 |
| 0.75 | 0.82 | 0.82 | 0.61 | 0.84 | 0.34 | 0.45 |

| Pair | Mean ELF where the density is least |
| --- | --- |
| Ir–O | 0.25 |
| Ga–O | 0.21 |
| Ir–Ir | 0.33 |
| Pb–O | 0.18 |
| Ir–Pb | 0.09 |
| Pb–Pb | 0.07 |

Its maxima above 0.6 that lie over 0.45 Å from every nucleus mark bonding pairs, lone pairs, or the closed outer shell of an anion or a cation. One this close to a heavy atom can lie inside its core. In a void with almost no density the function is unreliable. Those over 0.5 Å beyond the nearest atom's covalent radius aren't listed. This is the highest beside each site.

| Nearest site | ELF | Fractional position | Distance (Å) | Next nearest | Its distance (Å) |
| --- | --- | --- | --- | --- | --- |
| O10 | 0.90 | 0.750 0.958 0.500 | 0.59 | Ir3 | 2.33 |
| O4 | 0.89 | 0.062 0.396 0.343 | 0.66 | Pb3 | 2.20 |
| O9 | 0.89 | 0.542 0.417 0.814 | 0.62 | Ir2 | 2.28 |
| O5 | 0.89 | 0.125 0.688 0.400 | 0.58 | Ga1 | 2.15 |
| O3 | 0.89 | 0.750 0.021 0.986 | 0.56 | Ir1 | 2.30 |
| O7 | 0.88 | 0.042 0.958 0.257 | 0.59 | Pb2 | 2.10 |
| O8 | 0.87 | 0.625 0.667 0.914 | 0.59 | Ir1 | 2.19 |
| O1 | 0.87 | 0.333 0.729 0.671 | 0.62 | Ir2 | 2.15 |
| O11 | 0.87 | 0.854 0.312 0.100 | 0.56 | Pb1 | 1.88 |
| O6 | 0.86 | 0.521 0.958 0.757 | 0.56 | Pb2 | 1.93 |
| O12 | 0.86 | 0.917 0.667 0.114 | 0.63 | Pb1 | 1.87 |
| O2 | 0.86 | 0.625 0.667 0.429 | 0.59 | Pb3 | 1.78 |

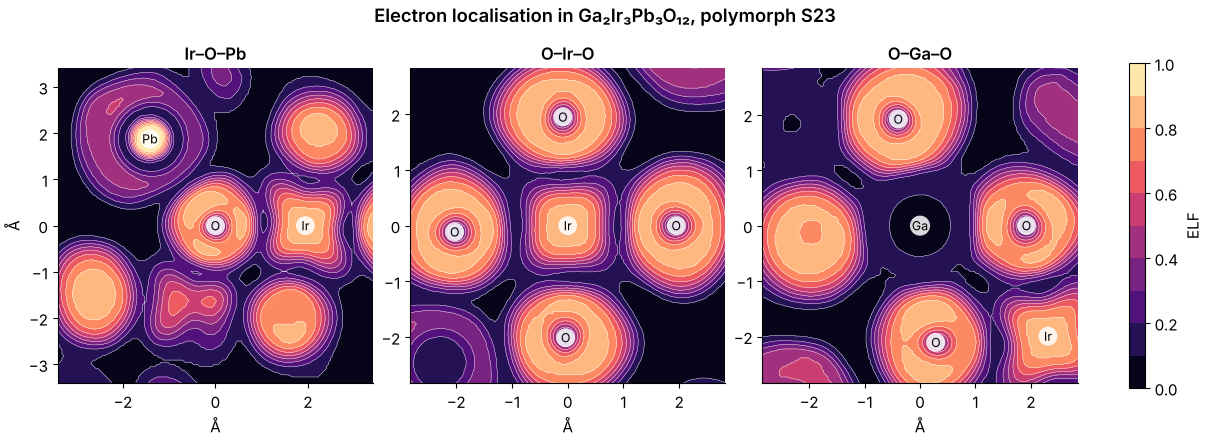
The electron localisation function of the valence electrons in planes through Ir–O–Pb, O–Ir–O and O–Ga–O. Atoms within 0.35 Å of a plane are labelled, and values inside their cores mean nothing. Any specks or ragged edges where the density is low are numerical noise.

VASP averages an electron's electrostatic energy in the smooth density over a small sphere round each nucleus. Between atoms of one element, a lower energy tends to bind the core electrons more tightly. It isn't a core level, which also feels exchange and correlation, and the true shape of the atom's own shells inside its sphere. So calculated core levels can split by more or less. These are VASP's values in eV, with the atoms in order of atomic number.

```
 average (electrostatic) potential at core
       1-120.0334       2-119.6039       3-118.8364       4-120.1094       5-119.2551
       6-119.3088       7-119.8275       8-119.1516       9-119.1754      10-120.3345
      11-120.1238      12-119.4138      13-119.4138      14-120.1238      15-120.3345
      16-119.1754      17-119.1516      18-119.8275      19-119.3087      20-119.2551
      21-120.1093      22-118.8364      23-119.6039      24-120.0334      25-115.5715
      26-115.1938      27-115.5714      28-115.1938      29 -98.1216      30 -98.1718
      31 -98.6955      32 -98.1216      33 -98.6955      34 -98.1719      35 -56.2386
      36 -56.3652      37 -56.3452      38 -56.3452      39 -56.3652      40 -56.2386
```

| Site | Energy at the core (eV) | Below the element's mean (eV) | Madelung potential of the Bader charges (V) | Of the nominal charges (V) |
| --- | --- | --- | --- | --- |
| Ga1 | -115.571 | +0.19 | -21.58 | -34.05 |
| Ga2 | -115.194 | -0.19 | -22.07 | -36.09 |
| Ir1 | -98.122 | -0.21 | -20.47 | -42.37 |
| Ir2 | -98.172 | -0.16 | -20.53 | -42.78 |
| Ir3 | -98.695 | +0.37 | -17.76 | -37.57 |
| Pb1 | -56.239 | -0.08 | -13.53 | -22.01 |
| Pb2 | -56.365 | +0.05 | -12.56 | -19.30 |
| Pb3 | -56.345 | +0.03 | -13.11 | -20.19 |
| O1 | -120.033 | +0.44 | +11.29 | +25.10 |
| O2 | -119.604 | +0.01 | +13.45 | +23.14 |
| O3 | -118.836 | -0.76 | +13.60 | +22.94 |
| O4 | -120.109 | +0.51 | +11.29 | +27.15 |
| O5 | -119.255 | -0.34 | +13.24 | +24.15 |
| O6 | -119.309 | -0.29 | +14.67 | +24.68 |
| O7 | -119.828 | +0.23 | +13.65 | +27.85 |
| O8 | -119.152 | -0.45 | +12.22 | +21.32 |
| O9 | -119.175 | -0.42 | +14.09 | +23.60 |
| O10 | -120.335 | +0.74 | +12.96 | +27.91 |
| O11 | -120.124 | +0.53 | +10.54 | +23.58 |
| O12 | -119.414 | -0.18 | +12.74 | +21.81 |

The Madelung potentials are Ewald sums over point charges at the other nuclei. A higher one binds electrons more tightly, but it leaves out the atom's own charge and the shapes of its neighbours, so it need not follow small shifts. Their energy, E = ½ Σ qV, is -10.24 eV per atom with the Bader charges and -35.27 with the nominal ones.

## Vibrations at the zone centre, in DFT: polymorph S23 of Ga2Ir3Pb3O12

### The relaxed cell

A calculation with spin can converge on a state that isn't the lowest. With a U, here 3.8 eV on Ir, several fillings of a partly filled shell can each be self-consistent too. So a single point in r²SCAN+rVV10+U came before the relaxation, on a coarse k-mesh and with scf.lower_state_search set to standard. At that setting our DFT code can try other magnetic orders of the same cell and keep a lower one. It doesn't always try any, and no setting proves that a state is the lowest.

That run ended at an energy of -221.2883 eV, with a net moment of 0.00 μB in its cell. It left the order that it started from, as some moments were reversed against the others. The relaxed cell has a net moment of 0.00 μB, with opposed moments (2 Ir up, 2 Ir down). The table has each atom that was given a starting moment or ended either run with at least 0.3 μB. These moments needn't add up to the cell's.

| Atom | Start (μB) | After the single point (μB) | Relaxed (μB) |
|---|---:|---:|---:|
| Ir1 | 0.58 | 0.56 | 0.58 |
| Ir2 | -0.53 | 0.54 | 0.55 |
| Ir4 | 0.58 | -0.56 | -0.58 |
| Ir6 | -0.53 | -0.54 | -0.55 |

Frequencies are curvatures of the energy at its minimum, and a low one moves a lot with a small error in the structure. So the cell and the atoms were relaxed again with the settings that give the forces: r²SCAN+rVV10 with a Hubbard U of 3.8 eV on Ir in our DFT code, with projector-augmented waves up to 627 eV and a mesh of 5×4×3 k-points through Γ. All the runs here are without spin–orbit coupling. Our DFT code's steps follow, between which the energy can also shift slightly as the basis follows the cell. The aim was forces under 0.004 eV/Å and stresses under 0.01 GPa.

| Step | Energy above the lowest (meV/atom) | Largest force component (eV/Å) | Pressure (GPa) |
| --- | --- | --- | --- |
| 1 | 1.669 | 0.4839 | 0.120 |
| 2 | 1.314 | 0.5331 | 0.222 |
| 3 | 1.116 | 0.1455 | 0.173 |
| 4 | 0.122 | 0.0561 | -0.046 |
| 5 | 0.008 | 0.0151 | 0.004 |
| 6 | 0.001 | 0.0068 | -0.001 |
| 7 | 0.000 | 0.0018 | 0.002 |

The volume went from 14.042 to 14.027 Å³ per atom. The total energy at rest is -5.5338 eV per atom, which compares only with runs of the same build and settings and the same U. The space group is P-1 and the point group -1. The gap on this mesh is 0.70 eV. The primitive cell that it returned, averaged over that symmetry, has these vectors, as rows in Å. They fix the Cartesian axes x, y and z of every tensor below:

```
 7.1825   0.0156   0.0130
 3.1055   6.9865   0.0082
 2.4867   0.5512  11.1966
```

| Atom | Fractional coordinates in the primitive cell | Moment (μB) |
| --- | --- | --- |
| O1 | 0.31806 0.68819 0.63779 | 0.09 |
| O2 | 0.38228 0.30035 0.61932 | 0.04 |
| O3 | 0.30854 0.00040 0.02769 | -0.01 |
| O4 | 0.96684 0.65984 0.68014 | 0.00 |
| O5 | 0.80798 0.32041 0.57396 | 0.00 |
| O6 | 0.44631 0.00389 0.21990 | 0.02 |
| O7 | 0.08106 0.99374 0.27889 | 0.03 |
| O8 | 0.69227 0.66453 0.94110 | -0.09 |
| O9 | 0.51326 0.35256 0.80654 | -0.02 |
| O10 | 0.22093 1.00099 0.47381 | 0.00 |
| O11 | 0.09895 0.68169 0.87213 | -0.01 |
| O12 | 0.16146 0.29586 0.84784 | 0.05 |
| O13 | 0.83854 0.70414 0.15216 | -0.05 |
| O14 | 0.90105 0.31831 0.12787 | 0.01 |
| O15 | 0.77907 -0.00099 0.52619 | 0.00 |
| O16 | 0.48674 0.64744 0.19346 | 0.02 |
| O17 | 0.30773 0.33547 0.05890 | 0.09 |
| O18 | 0.91894 0.00626 0.72111 | -0.03 |
| O19 | 0.55369 0.99611 0.78010 | -0.02 |
| O20 | 0.19202 0.67959 0.42604 | 0.00 |
| O21 | 0.03316 0.34016 0.31986 | 0.00 |
| O22 | 0.69146 0.99960 0.97231 | 0.01 |
| O23 | 0.61772 0.69965 0.38068 | -0.04 |
| O24 | 0.68194 0.31181 0.36221 | -0.09 |
| Ga1 | 0.34457 0.81510 0.32722 | 0.00 |
| Ga2 | 0.57599 0.82786 0.07643 | 0.00 |
| Ga3 | 0.65543 0.18490 0.67278 | 0.00 |
| Ga4 | 0.42401 0.17214 0.92357 | 0.00 |
| Ir1 | 0.17945 0.17500 0.16677 | 0.58 |
| Ir2 | 0.24034 0.49761 0.74531 | 0.55 |
| Ir3 | 0.93914 0.15216 0.42973 | -0.03 |
| Ir4 | 0.82055 0.82500 0.83323 | -0.58 |
| Ir5 | 0.06086 0.84784 0.57027 | 0.03 |
| Ir6 | 0.75966 0.50239 0.25469 | -0.55 |
| Pb1 | 0.81696 0.34048 0.94166 | 0.00 |
| Pb2 | 0.74756 0.94351 0.28885 | 0.00 |
| Pb3 | 0.67087 0.63658 0.57690 | 0.00 |
| Pb4 | 0.32913 0.36342 0.42310 | 0.00 |
| Pb5 | 0.25244 0.05649 0.71115 | 0.00 |
| Pb6 | 0.18304 0.65952 0.05834 | 0.00 |

The spins are collinear and not all parallel, with 0.0 μB in the cell: opposed moments (2 Ir up, 2 Ir down), reached from a start in another order; the lowest order of the magnetic calculations needs a larger cell.

The U is the same as in the magnetic calculations, where it is calculated by linear response. A U belongs to its program's projectors, so this one is our DFT code's alone.

The tensors are averaged over the crystal's symmetry without its spins, which this order may break slightly.

### Displaced cells and force constants

Each atom that symmetry doesn't relate to an earlier one was moved by 0.015 Å, in as many directions as its site's symmetry needs, and in both senses unless symmetry turns one into the other. That takes 120 cells, where there would be 240 without symmetry. Our DFT code returned these energies in eV (at zero smearing) and forces along x, y and z in eV/Å, with the shifts in Å:

```
at rest; energy -221.352167
O1 0.00075 0.00046 0.00018
O2 -0.00050 -0.00033 -0.00065
O3 0.00009 0.00050 -0.00131
O4 -0.00083 -0.00032 0.00029
O5 0.00116 -0.00058 -0.00020
O6 -0.00043 0.00018 -0.00013
O7 -0.00109 0.00017 0.00030
O8 -0.00030 -0.00009 0.00023
O9 0.00003 0.00088 0.00035
O10 0.00028 0.00002 0.00162
O11 -0.00053 0.00058 -0.00103
O12 0.00135 -0.00005 0.00068
O13 -0.00135 0.00005 -0.00068
O14 0.00053 -0.00058 0.00103
O15 -0.00028 -0.00002 -0.00162
O16 -0.00003 -0.00088 -0.00035
O17 0.00030 0.00009 -0.00023
O18 0.00109 -0.00017 -0.00030
O19 0.00043 -0.00018 0.00013
O20 -0.00116 0.00058 0.00020
O21 0.00083 0.00032 -0.00029
O22 -0.00009 -0.00050 0.00131
O23 0.00050 0.00033 0.00065
O24 -0.00075 -0.00046 -0.00018
Ga1 0.00084 -0.00069 0.00042
Ga2 0.00180 -0.00029 0.00059
Ga3 -0.00084 0.00069 -0.00042
Ga4 -0.00180 0.00029 -0.00059
Ir1 0.00018 -0.00077 -0.00061
Ir2 0.00077 -0.00084 0.00108
Ir3 -0.00111 0.00045 -0.00074
Ir4 -0.00018 0.00077 0.00061
Ir5 0.00111 -0.00045 0.00074
Ir6 -0.00077 0.00084 -0.00108
Pb1 0.00072 0.00008 0.00008
Pb2 0.00018 -0.00017 0.00086
Pb3 -0.00061 -0.00060 -0.00024
Pb4 0.00061 0.00060 0.00024
Pb5 -0.00018 0.00017 -0.00086
Pb6 -0.00072 -0.00008 -0.00008

O1 moved by 0.01500 0.00003 0.00003; energy -221.350327
O1 -0.24543 0.01653 0.03008
O2 0.00224 0.01145 0.00082
O3 -0.00050 0.00203 -0.00167
O4 0.03135 0.01271 -0.00665
O5 -0.00454 -0.01523 0.00055
O6 -0.00109 0.00099 -0.00105
O7 -0.00067 -0.00039 -0.00115
O8 0.00043 0.00003 0.00055
O9 -0.00605 -0.00347 0.00532
O10 -0.00701 0.00747 -0.00381
O11 0.00192 -0.00399 -0.01098
O12 -0.00661 0.02079 -0.00550
O13 -0.00088 -0.00078 -0.00126
O14 0.00105 -0.00189 0.00008
O15 0.00465 -0.01048 0.00207
O16 0.00015 -0.00211 -0.00140
O17 0.00010 0.00035 -0.00019
O18 -0.00065 -0.00335 0.00064
O19 0.00051 -0.00081 0.00117
O20 -0.00008 -0.00109 -0.00029
O21 -0.00396 -0.00314 0.00120
O22 -0.00036 -0.00078 0.00167
O23 -0.00533 0.00188 -0.01094
O24 0.00134 -0.00335 0.00144
Ga1 0.00415 -0.00438 0.00296
Ga2 0.00239 -0.00070 0.00115
Ga3 0.00340 0.00527 -0.00024
Ga4 0.00171 0.00162 -0.00256
Ir1 -0.00035 -0.00111 -0.00044
Ir2 0.09748 0.02077 -0.02880
Ir3 0.01704 -0.00202 0.00501
Ir4 -0.00160 0.00310 -0.00284
Ir5 0.09034 -0.04745 0.04050
Ir6 -0.00230 0.00919 0.00102
Pb1 -0.00132 0.00023 -0.00047
Pb2 -0.00152 -0.00349 0.00271
Pb3 0.03875 -0.00003 -0.01513
Pb4 -0.00086 0.00428 0.00128
Pb5 -0.00808 -0.00827 -0.00604
Pb6 0.00022 -0.00039 0.00115

O1 moved by -0.01500 -0.00003 -0.00003; energy -221.350280
O1 0.25183 -0.01738 -0.02772
O2 -0.00321 -0.01221 -0.00204
O3 0.00067 -0.00104 -0.00108
O4 -0.03475 -0.01377 0.00791
O5 0.00679 0.01397 -0.00082
O6 0.00025 -0.00060 0.00073
O7 -0.00150 0.00070 0.00167
O8 -0.00099 -0.00023 -0.00014
O9 0.00597 0.00530 -0.00460
O10 0.00779 -0.00750 0.00710
O11 -0.00296 0.00527 0.00892
O12 0.00970 -0.02064 0.00662
O13 -0.00178 0.00095 -0.00019
O14 -0.00002 0.00070 0.00183
O15 -0.00444 0.00988 -0.00499
O16 -0.00028 0.00040 0.00065
O17 0.00053 -0.00013 -0.00039
O18 0.00289 0.00291 -0.00124
O19 0.00037 0.00051 -0.00091
O20 -0.00223 0.00237 0.00085
O21 0.00589 0.00389 -0.00199
O22 0.00021 -0.00017 0.00091
O23 0.00630 -0.00125 0.01214
O24 -0.00311 0.00256 -0.00188
Ga1 -0.00241 0.00318 -0.00209
Ga2 0.00122 0.00013 0.00016
Ga3 -0.00500 -0.00381 -0.00070
Ga4 -0.00521 -0.00117 0.00159
Ir1 0.00066 -0.00047 -0.00056
Ir2 -0.09747 -0.02441 0.03293
Ir3 -0.01964 0.00403 -0.00726
Ir4 0.00108 -0.00158 0.00413
Ir5 -0.09423 0.05052 -0.04186
Ir6 0.00081 -0.00767 -0.00292
Pb1 0.00270 -0.00001 0.00076
Pb2 0.00188 0.00316 -0.00097
Pb3 -0.03639 -0.00192 0.01345
Pb4 0.00193 -0.00324 -0.00098
Pb5 0.00779 0.00855 0.00418
Pb6 -0.00165 0.00023 -0.00120

O1 moved by 0.00609 0.01371 0.00002; energy -221.350722
O1 -0.08192 -0.17383 0.11690
O2 0.01072 0.02786 0.00277
O3 -0.00074 0.00179 -0.00397
O4 0.00657 0.00058 0.00005
O5 -0.00319 -0.00671 0.00045
O6 -0.00121 0.00080 -0.00156
O7 -0.00050 0.00032 -0.00123
O8 -0.00007 -0.00136 0.00023
O9 -0.00301 -0.00190 0.00459
O10 -0.00750 0.00806 -0.00282
O11 -0.00171 -0.00801 -0.00727
O12 0.01978 0.03249 -0.01334
O13 -0.00086 -0.00054 -0.00252
O14 -0.00016 -0.00117 -0.00137
O15 -0.02158 0.00067 -0.00664
O16 -0.00039 -0.00084 -0.00176
O17 0.00089 0.00086 -0.00160
O18 -0.00058 -0.00186 0.00081
O19 -0.00012 -0.00133 0.00081
O20 0.00284 -0.00345 0.00294
O21 0.00008 0.00037 -0.00125
O22 -0.00023 0.00021 0.00149
O23 0.00024 0.00017 -0.00353
O24 -0.00261 0.00012 -0.00003
Ga1 0.00222 -0.00063 0.00387
Ga2 0.00244 -0.00037 0.00280
Ga3 0.00452 -0.00234 -0.00485
Ga4 0.00325 -0.00081 0.00170
Ir1 -0.00052 -0.00185 0.00260
Ir2 0.07707 0.08850 -0.06899
Ir3 0.00484 -0.00984 0.00430
Ir4 -0.00028 0.00440 -0.00349
Ir5 0.00256 0.05147 -0.00871
Ir6 -0.00117 0.00282 0.00188
Pb1 -0.00323 0.00158 0.00210
Pb2 0.00058 0.00003 0.00339
Pb3 0.00924 0.00371 -0.00694
Pb4 -0.00167 0.00033 -0.00348
Pb5 -0.01428 -0.01009 -0.01078
Pb6 -0.00029 -0.00020 0.00245

O1 moved by -0.00609 -0.01371 -0.00002; energy -221.350657
O1 0.08880 0.18178 -0.12446
O2 -0.01171 -0.02901 -0.00420
O3 0.00092 -0.00080 0.00134
O4 -0.00821 -0.00134 0.00070
O5 0.00549 0.00554 -0.00086
O6 0.00037 -0.00044 0.00130
O7 -0.00168 0.00001 0.00182
O8 -0.00055 0.00117 0.00025
O9 0.00304 0.00384 -0.00403
O10 0.00779 -0.00785 0.00581
O11 0.00085 0.00939 0.00510
O12 -0.01731 -0.03261 0.01508
O13 -0.00184 0.00066 0.00116
O14 0.00123 0.00001 0.00341
O15 0.02097 -0.00100 0.00346
O16 0.00031 -0.00090 0.00107
O17 -0.00029 -0.00067 0.00110
O18 0.00268 0.00155 -0.00144
O19 0.00102 0.00096 -0.00054
O20 -0.00507 0.00464 -0.00256
O21 0.00161 0.00030 0.00063
O22 0.00006 -0.00117 0.00110
O23 0.00077 0.00045 0.00490
O24 0.00098 -0.00100 -0.00034
Ga1 -0.00054 -0.00066 -0.00305
Ga2 0.00117 -0.00020 -0.00161
Ga3 -0.00621 0.00365 0.00397
Ga4 -0.00688 0.00131 -0.00285
Ir1 0.00087 0.00029 -0.00377
Ir2 -0.08081 -0.09693 0.07940
Ir3 -0.00695 0.01115 -0.00612
Ir4 -0.00010 -0.00286 0.00471
Ir5 -0.00014 -0.05262 0.01042
Ir6 -0.00036 -0.00122 -0.00402
Pb1 0.00472 -0.00143 -0.00194
Pb2 -0.00021 -0.00034 -0.00168
Pb3 -0.01028 -0.00506 0.00642
Pb4 0.00284 0.00076 0.00393
Pb5 0.01380 0.01057 0.00897
Pb6 -0.00114 0.00004 -0.00258

O1 moved by 0.00325 0.00072 0.01463; energy -221.350944
O1 -0.02149 0.11083 -0.16817
O2 0.00618 0.00637 -0.01052
O3 0.00076 0.00007 0.00173
O4 0.00344 0.00403 -0.00594
O5 -0.00024 -0.00055 -0.00105
O6 0.00039 -0.00018 0.00147
O7 -0.00165 -0.00113 0.00210
O8 -0.00057 0.00109 0.00121
O9 -0.00011 0.00207 -0.00128
O10 0.00441 -0.00548 0.00335
O11 -0.00947 0.00197 0.01821
O12 -0.01456 -0.01722 0.00957
O13 -0.00248 0.00020 0.00233
O14 0.00142 -0.00014 0.00431
O15 0.01332 -0.01206 -0.00804
O16 0.00061 -0.00165 0.00176
O17 -0.00051 -0.00141 0.00255
O18 -0.00271 0.00203 -0.00700
O19 0.00038 0.00020 -0.00198
O20 0.00815 -0.00487 0.00628
O21 0.00034 -0.00051 0.00209
O22 -0.00034 -0.00143 0.00134
O23 -0.00505 0.00089 0.00230
O24 0.00115 -0.00156 0.00118
Ga1 0.00189 0.00019 -0.00495
Ga2 0.00152 -0.00056 -0.00272
Ga3 -0.00064 0.00297 0.00692
Ga4 -0.00625 0.00317 -0.00393
Ir1 0.00145 0.00079 -0.00543
Ir2 -0.02770 -0.06187 0.08044
Ir3 -0.00121 0.00473 -0.00747
Ir4 0.00421 -0.00366 0.00376
Ir5 0.04501 -0.02560 0.08018
Ir6 -0.00051 0.00167 -0.00615
Pb1 0.00382 -0.00106 -0.00330
Pb2 -0.00092 -0.00090 -0.00168
Pb3 0.00354 -0.00220 0.00639
Pb4 -0.00117 -0.00250 -0.00015
Pb5 -0.00210 0.00343 0.00578
Pb6 -0.00233 -0.00014 -0.00551

O1 moved by -0.00325 -0.00072 -0.01463; energy -221.350930
O1 0.02806 -0.10989 0.16809
O2 -0.00706 -0.00684 0.00935
O3 -0.00058 0.00093 -0.00439
O4 -0.00498 -0.00470 0.00650
O5 0.00258 -0.00049 0.00070
O6 -0.00125 0.00055 -0.00175
O7 -0.00053 0.00150 -0.00151
O8 0.00001 -0.00127 -0.00077
O9 0.00007 -0.00032 0.00200
O10 -0.00399 0.00572 -0.00025
O11 0.00811 -0.00076 -0.01981
O12 0.01696 0.01708 -0.00828
O13 -0.00022 -0.00008 -0.00372
O14 -0.00036 -0.00104 -0.00231
O15 -0.01416 0.01207 0.00503
O16 -0.00068 -0.00010 -0.00248
O17 0.00111 0.00160 -0.00306
O18 0.00496 -0.00235 0.00644
O19 0.00046 -0.00054 0.00224
O20 -0.01091 0.00617 -0.00628
O21 0.00134 0.00116 -0.00271
O22 0.00017 0.00044 0.00124
O23 0.00615 -0.00027 -0.00113
O24 -0.00277 0.00065 -0.00156
Ga1 -0.00022 -0.00156 0.00586
Ga2 0.00209 -0.00002 0.00396
Ga3 -0.00103 -0.00165 -0.00779
Ga4 0.00270 -0.00261 0.00281
Ir1 -0.00111 -0.00235 0.00428
Ir2 0.02774 0.05704 -0.07687
Ir3 -0.00093 -0.00360 0.00584
Ir4 -0.00463 0.00516 -0.00246
Ir5 -0.04504 0.02687 -0.07998
Ir6 -0.00104 0.00003 0.00406
Pb1 -0.00241 0.00123 0.00351
Pb2 0.00129 0.00057 0.00341
Pb3 -0.00490 0.00106 -0.00663
Pb4 0.00239 0.00373 0.00057
Pb5 0.00175 -0.00308 -0.00753
Pb6 0.00088 -0.00002 0.00537

O2 moved by 0.01500 0.00003 0.00003; energy -221.351125
O1 0.00340 0.01159 0.00582
O2 -0.13950 0.02637 -0.02749
O3 -0.00026 0.00031 -0.00179
O4 -0.00303 0.00047 -0.00192
O5 0.02561 0.00350 -0.00605
O6 -0.00031 0.00089 0.00027
O7 -0.00078 -0.00183 -0.00141
O8 0.00027 -0.00033 0.00061
O9 0.00281 0.01376 0.02872
O10 -0.00034 0.00000 0.00150
O11 -0.01407 0.00088 -0.01069
O12 0.00287 -0.00306 -0.00880
O13 -0.00100 0.00025 -0.00085
O14 0.00084 -0.00073 0.00095
O15 0.00592 -0.01016 -0.00627
O16 -0.00127 -0.00151 0.00010
O17 -0.00016 0.00062 0.00089
O18 0.00744 -0.00181 0.00098
O19 -0.00354 -0.01144 0.00954
O20 -0.00113 -0.00214 -0.00106
O21 0.00170 0.00171 -0.00175
O22 0.00032 -0.00107 0.00188
O23 0.00017 0.00074 -0.00053
O24 -0.00654 0.00183 -0.00478
Ga1 0.00147 0.00013 0.00078
Ga2 0.00246 -0.00015 -0.00013
Ga3 0.04549 -0.00954 0.00659
Ga4 0.00363 0.00228 -0.00417
Ir1 -0.00158 -0.00052 0.00011
Ir2 0.05945 -0.02717 0.00342
Ir3 -0.00161 0.00069 0.00584
Ir4 -0.00776 0.00402 0.00322
Ir5 -0.00129 0.00287 -0.00278
Ir6 -0.00056 -0.00040 0.00026
Pb1 -0.00345 0.00075 -0.00029
Pb2 0.00149 -0.00079 0.00196
Pb3 -0.00220 -0.00758 -0.00006
Pb4 0.01465 -0.00112 0.01969
Pb5 0.01091 0.00891 -0.01240
Pb6 -0.00055 -0.00122 0.00010

O2 moved by -0.01500 -0.00003 -0.00003; energy -221.351173
O1 -0.00203 -0.01068 -0.00544
O2 0.13200 -0.02290 0.02352
O3 0.00045 0.00068 -0.00081
O4 0.00136 -0.00101 0.00257
O5 -0.02276 -0.00464 0.00544
O6 -0.00054 -0.00051 -0.00052
O7 -0.00140 0.00215 0.00198
O8 -0.00083 0.00015 -0.00016
O9 -0.00255 -0.01186 -0.02729
O10 0.00088 0.00003 0.00171
O11 0.01302 0.00007 0.00849
O12 -0.00010 0.00294 0.01029
O13 -0.00169 -0.00013 -0.00052
O14 0.00023 -0.00044 0.00111
O15 -0.00642 0.01000 0.00291
O16 0.00119 -0.00026 -0.00080
O17 0.00075 -0.00040 -0.00133
O18 -0.00526 0.00152 -0.00159
O19 0.00444 0.01105 -0.00921
O20 -0.00118 0.00328 0.00144
O21 0.00005 -0.00105 0.00118
O22 -0.00050 0.00008 0.00075
O23 0.00082 -0.00007 0.00179
O24 0.00511 -0.00276 0.00434
Ga1 0.00022 -0.00149 0.00008
Ga2 0.00114 -0.00041 0.00131
Ga3 -0.04141 0.00806 -0.00507
Ga4 -0.00723 -0.00168 0.00296
Ir1 0.00192 -0.00104 -0.00133
Ir2 -0.05758 0.02490 -0.00189
Ir3 -0.00063 0.00028 -0.00719
Ir4 0.00732 -0.00239 -0.00211
Ir5 0.00351 -0.00379 0.00430
Ir6 -0.00099 0.00207 -0.00239
Pb1 0.00487 -0.00060 0.00043
Pb2 -0.00114 0.00046 -0.00023
Pb3 0.00103 0.00629 -0.00041
Pb4 -0.01340 0.00229 -0.01913
Pb5 -0.01181 -0.00921 0.01103
Pb6 -0.00086 0.00103 -0.00020

O2 moved by 0.00609 0.01371 0.00002; energy -221.351075
O1 0.01275 0.02913 0.00509
O2 -0.03169 -0.14494 -0.05286
O3 -0.00003 0.00019 -0.00312
O4 -0.00047 0.00026 -0.00111
O5 0.01131 -0.00157 -0.00227
O6 -0.00038 0.00020 -0.00033
O7 -0.00096 0.00000 -0.00002
O8 -0.00074 0.00040 -0.00052
O9 -0.00115 0.00002 0.00604
O10 0.00036 -0.00027 0.00185
O11 -0.01034 0.01997 0.02113
O12 -0.00071 -0.01022 -0.00262
O13 -0.00207 0.00042 -0.00042
O14 0.00030 -0.00079 0.00038
O15 -0.00951 0.00645 0.00189
O16 0.00050 -0.00146 0.00030
O17 -0.00015 -0.00121 -0.00015
O18 0.01442 0.00132 0.00103
O19 -0.01203 0.00916 -0.01095
O20 -0.00176 -0.00119 -0.00415
O21 0.00164 0.00012 -0.00057
O22 -0.00087 -0.00028 0.00058
O23 0.00074 0.00047 0.00021
O24 -0.00174 -0.00031 -0.00175
Ga1 0.00050 -0.00134 0.00048
Ga2 0.00250 -0.00084 0.00155
Ga3 0.00718 0.01417 -0.00310
Ga4 0.00068 0.00477 0.00249
Ir1 -0.00001 -0.00010 -0.00054
Ir2 0.01897 0.06608 0.04790
Ir3 -0.00074 0.00395 -0.00070
Ir4 0.00883 -0.00908 0.00645
Ir5 0.00302 -0.00615 0.00181
Ir6 -0.00066 0.00162 -0.00054
Pb1 -0.00051 0.00133 0.00106
Pb2 0.00023 -0.00095 0.00017
Pb3 -0.00616 -0.00436 -0.00049
Pb4 0.00349 0.00941 0.00554
Pb5 -0.00120 0.01494 -0.01618
Pb6 -0.00353 0.00070 -0.00354

O2 moved by -0.00609 -0.01371 -0.00002; energy -221.351097
O1 -0.01095 -0.02719 -0.00475
O2 0.03283 0.14187 0.04562
O3 0.00022 0.00080 0.00055
O4 -0.00116 -0.00095 0.00161
O5 -0.00906 0.00029 0.00186
O6 -0.00046 0.00017 0.00010
O7 -0.00123 0.00035 0.00062
O8 0.00013 -0.00058 0.00099
O9 0.00114 0.00163 -0.00543
O10 0.00015 0.00027 0.00136
O11 0.00918 -0.01862 -0.02299
O12 0.00343 0.01004 0.00399
O13 -0.00064 -0.00031 -0.00092
O14 0.00077 -0.00038 0.00170
O15 0.00899 -0.00645 -0.00514
O16 -0.00057 -0.00031 -0.00098
O17 0.00075 0.00140 -0.00029
O18 -0.01235 -0.00167 -0.00167
O19 0.01292 -0.00954 0.01128
O20 -0.00058 0.00239 0.00451
O21 0.00011 0.00056 0.00001
O22 0.00069 -0.00070 0.00203
O23 0.00026 0.00018 0.00106
O24 0.00015 -0.00063 0.00143
Ga1 0.00118 -0.00002 0.00039
Ga2 0.00110 0.00027 -0.00040
Ga3 -0.00904 -0.01279 0.00233
Ga4 -0.00433 -0.00421 -0.00366
Ir1 0.00037 -0.00146 -0.00071
Ir2 -0.01823 -0.06452 -0.04137
Ir3 -0.00145 -0.00309 -0.00077
Ir4 -0.00899 0.01064 -0.00522
Ir5 -0.00067 0.00519 -0.00027
Ir6 -0.00086 0.00012 -0.00166
Pb1 0.00197 -0.00118 -0.00092
Pb2 0.00012 0.00060 0.00155
Pb3 0.00487 0.00325 0.00004
Pb4 -0.00238 -0.00828 -0.00481
Pb5 -0.00049 -0.01629 0.01561
Pb6 0.00208 -0.00086 0.00335

O2 moved by 0.00325 0.00072 0.01463; energy -221.350341
O1 0.00330 0.00715 -0.00886
O2 -0.05320 -0.04730 -0.23515
O3 -0.00001 0.00072 0.00297
O4 -0.00088 0.00302 -0.00738
O5 0.00306 -0.00015 -0.00526
O6 0.00104 0.00180 0.00346
O7 -0.00187 -0.00228 0.00176
O8 -0.00166 -0.00069 0.00336
O9 0.00556 0.01595 0.02078
O10 -0.00072 -0.00152 0.00073
O11 -0.01243 0.02504 0.01036
O12 -0.00847 -0.00124 0.01923
O13 -0.00346 0.00027 0.00338
O14 0.00171 -0.00004 0.00619
O15 -0.00624 0.00227 -0.00302
O16 -0.00026 -0.00362 0.00445
O17 -0.00087 -0.00214 0.00507
O18 0.00222 -0.00061 -0.00626
O19 0.00081 -0.01486 0.00807
O20 -0.00239 -0.01258 -0.00469
O21 0.01226 0.00380 0.00151
O22 -0.00041 -0.00207 0.00279
O23 -0.00067 0.00046 -0.00029
O24 -0.01315 0.00051 0.00299
Ga1 0.00346 0.00210 -0.00201
Ga2 0.00296 -0.00058 -0.00693
Ga3 0.02508 -0.00991 0.02533
Ga4 -0.00226 0.00352 -0.00931
Ir1 -0.00038 0.00007 -0.00871
Ir2 0.03360 0.02833 0.10749
Ir3 0.00257 -0.00142 0.00160
Ir4 -0.00134 0.00091 0.00861
Ir5 0.00077 0.00163 0.01053
Ir6 0.00240 0.00569 -0.00750
Pb1 0.00217 0.00041 -0.00500
Pb2 0.00101 -0.00376 -0.00161
Pb3 -0.00223 0.00011 0.00406
Pb4 0.01085 0.00266 0.05253
Pb5 0.00136 -0.00318 0.01459
Pb6 -0.00332 0.00153 -0.00983

O2 moved by -0.00325 -0.00072 -0.01463; energy -221.350375
O1 -0.00180 -0.00634 0.00922
O2 0.05189 0.04096 0.23193
O3 0.00018 0.00026 -0.00563
O4 -0.00079 -0.00379 0.00799
O5 -0.00101 -0.00109 0.00495
O6 -0.00190 -0.00146 -0.00375
O7 -0.00032 0.00266 -0.00116
O8 0.00109 0.00052 -0.00294
O9 -0.00504 -0.01375 -0.01935
O10 0.00127 0.00159 0.00247
O11 0.01097 -0.02342 -0.01239
O12 0.01083 0.00111 -0.01735
O13 0.00077 -0.00015 -0.00477
O14 -0.00064 -0.00113 -0.00415
O15 0.00560 -0.00213 -0.00004
O16 0.00022 0.00189 -0.00520
O17 0.00146 0.00233 -0.00557
O18 0.00008 0.00036 0.00572
O19 0.00003 0.01434 -0.00790
O20 0.00007 0.01394 0.00514
O21 -0.01060 -0.00324 -0.00204
O22 0.00022 0.00108 -0.00023
O23 0.00169 0.00019 0.00163
O24 0.01173 -0.00141 -0.00344
Ga1 -0.00183 -0.00351 0.00288
Ga2 0.00064 0.00000 0.00819
Ga3 -0.02476 0.01043 -0.02589
Ga4 -0.00136 -0.00288 0.00825
Ir1 0.00077 -0.00161 0.00755
Ir2 -0.03150 -0.02475 -0.10036
Ir3 -0.00486 0.00245 -0.00330
Ir4 0.00098 0.00052 -0.00720
Ir5 0.00148 -0.00271 -0.00911
Ir6 -0.00398 -0.00404 0.00539
Pb1 -0.00070 -0.00024 0.00519
Pb2 -0.00068 0.00348 0.00333
Pb3 0.00108 -0.00122 -0.00460
Pb4 -0.01110 -0.00087 -0.05671
Pb5 -0.00208 0.00336 -0.01651
Pb6 0.00191 -0.00174 0.00976

O3 moved by 0.01500 0.00003 0.00003; energy -221.350817
O1 0.00017 -0.00019 0.00103
O2 -0.00086 -0.00031 -0.00067
O3 -0.18108 0.00418 0.00935
O4 -0.00005 -0.00208 -0.00361
O5 0.00130 -0.00079 -0.00090
O6 0.00427 0.00985 0.02732
O7 -0.00163 -0.00185 -0.00243
O8 0.00099 -0.00850 -0.00210
O9 -0.00019 0.00219 0.00075
O10 0.00010 -0.00048 0.00247
O11 0.00183 -0.00121 0.00129
O12 -0.00051 -0.00601 0.00699
O13 0.00194 -0.00298 -0.00027
O14 -0.00128 -0.00210 -0.00223
O15 0.00032 0.00003 -0.00165
O16 -0.00127 -0.00211 0.00099
O17 0.00012 0.02786 0.01080
O18 0.00162 -0.00001 -0.00136
O19 -0.00019 0.00023 -0.00558
O20 -0.00107 0.00077 -0.00020
O21 -0.00936 -0.00726 -0.01234
O22 0.04794 -0.00333 -0.01533
O23 0.00091 -0.00071 0.00029
O24 -0.00105 -0.00049 -0.00038
Ga1 0.00356 0.00026 0.00026
Ga2 0.05451 -0.02548 0.00932
Ga3 -0.00133 -0.00120 0.00149
Ga4 0.04139 0.02039 -0.02783
Ir1 0.05569 -0.00596 0.00048
Ir2 0.00272 0.00092 -0.00032
Ir3 -0.00257 0.00044 0.00178
Ir4 -0.00197 0.00628 0.00712
Ir5 -0.00053 -0.00040 0.00141
Ir6 -0.00290 0.00357 0.00027
Pb1 -0.00435 0.00458 -0.00205
Pb2 -0.00388 0.00040 0.00015
Pb3 -0.00014 -0.00029 0.00037
Pb4 0.00150 0.00032 0.00065
Pb5 0.00092 -0.00020 -0.00361
Pb6 -0.00562 -0.00831 -0.00172

O3 moved by -0.01500 -0.00003 -0.00003; energy -221.350845
O1 0.00133 0.00112 -0.00067
O2 -0.00014 -0.00035 -0.00064
O3 0.17523 -0.00090 -0.01076
O4 -0.00160 0.00143 0.00415
O5 0.00102 -0.00036 0.00051
O6 -0.00499 -0.00953 -0.02703
O7 -0.00054 0.00224 0.00312
O8 -0.00153 0.00833 0.00254
O9 0.00022 -0.00044 -0.00004
O10 0.00045 0.00051 0.00079
O11 -0.00291 0.00237 -0.00338
O12 0.00337 0.00582 -0.00555
O13 -0.00470 0.00312 -0.00107
O14 0.00237 0.00108 0.00443
O15 -0.00086 -0.00008 -0.00158
O16 0.00122 0.00043 -0.00174
O17 0.00045 -0.02758 -0.01134
O18 0.00057 -0.00033 0.00074
O19 0.00104 -0.00058 0.00583
O20 -0.00125 0.00038 0.00058
O21 0.01114 0.00788 0.01167
O22 -0.04680 0.00223 0.01735
O23 0.00008 0.00137 0.00101
O24 -0.00048 -0.00044 0.00002
Ga1 -0.00188 -0.00160 0.00060
Ga2 -0.04728 0.02138 -0.00657
Ga3 -0.00034 0.00257 -0.00232
Ga4 -0.04390 -0.01792 0.02471
Ir1 -0.05583 0.00358 -0.00264
Ir2 -0.00117 -0.00260 0.00250
Ir3 0.00030 0.00043 -0.00326
Ir4 0.00168 -0.00469 -0.00582
Ir5 0.00276 -0.00051 0.00011
Ir6 0.00137 -0.00188 -0.00251
Pb1 0.00582 -0.00458 0.00225
Pb2 0.00426 -0.00072 0.00153
Pb3 -0.00107 -0.00090 -0.00085
Pb4 -0.00026 0.00088 -0.00015
Pb5 -0.00131 0.00051 0.00191
Pb6 0.00420 0.00832 0.00155

O3 moved by 0.00609 0.01371 0.00002; energy -221.350613
O1 0.00193 0.00086 -0.00022
O2 -0.00081 -0.00056 -0.00039
O3 -0.07115 -0.19702 -0.03413
O4 -0.00138 -0.00121 -0.00031
O5 0.00106 -0.00133 -0.00051
O6 -0.00372 -0.00466 -0.00142
O7 -0.00232 -0.00552 -0.00234
O8 -0.00939 0.00934 0.00751
O9 0.00003 0.00047 0.00090
O10 0.00073 0.00042 0.00093
O11 0.00028 0.00048 0.00353
O12 -0.00408 0.00810 -0.00959
O13 0.00422 -0.00221 -0.00384
O14 -0.00015 -0.00080 -0.00066
O15 -0.00146 -0.00031 -0.00156
O16 -0.00658 0.00805 -0.01060
O17 0.00563 0.04442 0.02236
O18 0.00008 -0.00152 0.00058
O19 -0.00138 -0.00262 0.00103
O20 -0.00065 0.00040 -0.00077
O21 -0.01139 -0.00179 0.01275
O22 0.01648 -0.01083 -0.00362
O23 0.00014 0.00036 -0.00088
O24 -0.00115 0.00033 -0.00112
Ga1 0.00107 0.00182 0.00568
Ga2 0.01033 0.01576 -0.00176
Ga3 -0.00092 0.00108 -0.00071
Ga4 0.03768 0.04419 -0.03864
Ir1 0.03437 0.10913 0.05797
Ir2 -0.00189 -0.00320 -0.00009
Ir3 0.00114 0.00451 0.00040
Ir4 0.00528 0.00543 -0.00150
Ir5 0.00064 -0.00145 0.00153
Ir6 0.00578 -0.00563 0.00213
Pb1 0.00138 -0.00324 -0.00092
Pb2 0.00057 0.00112 0.00246
Pb3 -0.00027 -0.00077 0.00000
Pb4 -0.00117 -0.00012 0.00036
Pb5 0.00001 0.00266 -0.00261
Pb6 -0.00897 -0.01415 -0.00196

O3 moved by -0.00609 -0.01371 -0.00002; energy -221.350638
O1 -0.00041 0.00006 0.00058
O2 -0.00018 -0.00012 -0.00091
O3 0.06803 0.19091 0.03086
O4 -0.00029 0.00057 0.00092
O5 0.00126 0.00017 0.00012
O6 0.00274 0.00486 0.00092
O7 0.00011 0.00580 0.00294
O8 0.00895 -0.00963 -0.00716
O9 0.00002 0.00122 -0.00014
O10 -0.00015 -0.00038 0.00230
O11 -0.00140 0.00070 -0.00569
O12 0.00670 -0.00819 0.01082
O13 -0.00710 0.00240 0.00256
O14 0.00124 -0.00041 0.00272
O15 0.00090 0.00027 -0.00168
O16 0.00661 -0.00991 0.01004
O17 -0.00461 -0.04309 -0.02222
O18 0.00211 0.00120 -0.00118
O19 0.00218 0.00229 -0.00057
O20 -0.00167 0.00077 0.00117
O21 0.01290 0.00219 -0.01314
O22 -0.01694 0.00965 0.00622
O23 0.00086 0.00031 0.00217
O24 -0.00036 -0.00127 0.00076
Ga1 0.00057 -0.00325 -0.00485
Ga2 -0.00650 -0.01643 0.00304
Ga3 -0.00073 0.00032 -0.00018
Ga4 -0.03797 -0.04046 0.03357
Ir1 -0.03419 -0.10704 -0.05551
Ir2 0.00341 0.00157 0.00227
Ir3 -0.00338 -0.00353 -0.00186
Ir4 -0.00556 -0.00402 0.00269
Ir5 0.00160 0.00048 -0.00001
Ir6 -0.00734 0.00741 -0.00432
Pb1 0.00006 0.00346 0.00107
Pb2 -0.00016 -0.00149 -0.00076
Pb3 -0.00095 -0.00042 -0.00049
Pb4 0.00239 0.00132 0.00011
Pb5 -0.00041 -0.00235 0.00088
Pb6 0.00766 0.01404 0.00193

O3 moved by 0.00325 0.00072 0.01463; energy -221.350383
O1 0.00043 -0.00235 0.00358
O2 -0.00106 -0.00207 0.00386
O3 -0.02915 -0.05190 -0.23515
O4 -0.00245 -0.00292 0.00331
O5 0.00084 -0.00039 0.00165
O6 0.00882 0.01234 0.02350
O7 0.00000 0.00207 0.00083
O8 -0.00609 0.00483 0.00092
O9 0.00004 -0.00063 0.00085
O10 0.00115 0.00181 0.00264
O11 -0.00277 0.00150 -0.00234
O12 0.00417 -0.01586 0.01517
O13 0.00117 0.00013 -0.00389
O14 -0.00492 -0.00144 -0.00685
O15 -0.00175 0.00141 -0.00005
O16 -0.00005 -0.00750 0.00235
O17 -0.00197 -0.00511 -0.00898
O18 -0.00069 0.00008 0.00218
O19 -0.00820 -0.00008 0.01650
O20 -0.00106 0.00132 0.00193
O21 -0.01026 0.01638 0.01587
O22 -0.00609 0.00024 -0.00703
O23 0.00111 -0.00090 0.00191
O24 -0.00048 -0.00037 -0.00033
Ga1 0.00217 0.00126 -0.00407
Ga2 0.02556 -0.01756 0.02884
Ga3 0.00274 0.00359 -0.00585
Ga4 -0.00636 -0.00678 0.02264
Ir1 0.03275 0.06484 0.14880
Ir2 0.00564 0.00495 -0.00539
Ir3 0.00456 0.00444 -0.00701
Ir4 0.00825 -0.00063 -0.00379
Ir5 -0.00010 -0.00249 -0.00110
Ir6 -0.00046 -0.00074 0.00341
Pb1 -0.00223 0.00307 0.00376
Pb2 -0.00312 0.00065 0.00129
Pb3 0.00012 -0.00139 -0.00344
Pb4 -0.00257 0.00047 -0.00402
Pb5 -0.00488 -0.00043 -0.01122
Pb6 -0.00280 -0.00386 0.00472

O3 moved by -0.00325 -0.00072 -0.01463; energy -221.350463
O1 0.00111 0.00328 -0.00322
O2 0.00007 0.00145 -0.00514
O3 0.02709 0.04542 0.22458
O4 0.00078 0.00227 -0.00266
O5 0.00148 -0.00079 -0.00205
O6 -0.00911 -0.01163 -0.02285
O7 -0.00214 -0.00169 -0.00024
O8 0.00544 -0.00488 -0.00031
O9 0.00004 0.00236 -0.00009
O10 -0.00058 -0.00178 0.00056
O11 0.00170 -0.00033 0.00034
O12 -0.00157 0.01608 -0.01399
O13 -0.00385 -0.00001 0.00246
O14 0.00594 0.00017 0.00873
O15 0.00121 -0.00143 -0.00321
O16 0.00001 0.00566 -0.00308
O17 0.00245 0.00493 0.00834
O18 0.00288 -0.00044 -0.00275
O19 0.00930 -0.00037 -0.01658
O20 -0.00125 -0.00015 -0.00156
O21 0.01168 -0.01536 -0.01624
O22 0.00550 -0.00128 0.00984
O23 -0.00011 0.00154 -0.00067
O24 -0.00106 -0.00053 -0.00008
Ga1 -0.00050 -0.00260 0.00498
Ga2 -0.02089 0.01609 -0.02759
Ga3 -0.00444 -0.00225 0.00498
Ga4 0.00384 0.00845 -0.02460
Ir1 -0.03225 -0.05975 -0.14193
Ir2 -0.00414 -0.00666 0.00752
Ir3 -0.00675 -0.00336 0.00546
Ir4 -0.00864 0.00222 0.00484
Ir5 0.00233 0.00149 0.00265
Ir6 -0.00108 0.00239 -0.00544
Pb1 0.00372 -0.00294 -0.00365
Pb2 0.00345 -0.00096 0.00048
Pb3 -0.00133 0.00020 0.00297
Pb4 0.00378 0.00071 0.00453
Pb5 0.00455 0.00072 0.00962
Pb6 0.00135 0.00377 -0.00495

O4 moved by 0.01500 0.00003 0.00003; energy -221.350474
O1 0.03453 -0.00627 -0.00249
O2 -0.00273 0.00104 -0.00019
O3 0.00089 -0.00046 -0.00315
O4 -0.22615 -0.00305 0.01400
O5 0.00046 0.00403 -0.00003
O6 0.00038 -0.00039 -0.00045
O7 -0.00091 -0.00047 0.00011
O8 -0.00021 -0.00105 -0.00054
O9 0.00693 -0.01994 0.00936
O10 -0.00870 0.00350 0.00371
O11 0.00026 0.00487 0.00612
O12 -0.00408 0.00125 -0.00104
O13 -0.00163 0.00107 -0.00168
O14 0.00011 0.00028 0.00118
O15 -0.00411 -0.00912 0.00734
O16 -0.00049 0.00052 -0.00081
O17 0.00036 0.00017 0.00000
O18 0.00214 0.00290 0.00334
O19 -0.00081 -0.00319 -0.00163
O20 -0.00174 0.00017 0.00196
O21 0.00454 0.00465 -0.00332
O22 -0.01024 -0.00922 -0.00726
O23 0.00130 0.00081 0.01208
O24 -0.00580 0.00093 0.00032
Ga1 -0.00077 0.00009 -0.00098
Ga2 -0.00030 -0.00099 0.00428
Ga3 -0.00059 0.00560 0.00301
Ga4 0.00072 0.00601 -0.00316
Ir1 -0.00088 -0.00003 0.00189
Ir2 0.10452 -0.02746 0.01755
Ir3 0.00603 0.00888 -0.01772
Ir4 0.04086 0.00153 -0.00369
Ir5 0.06689 0.04593 -0.03659
Ir6 0.00082 -0.00716 0.00028
Pb1 -0.00087 -0.00119 0.00132
Pb2 0.00227 0.00162 0.00145
Pb3 -0.00266 -0.00496 -0.00337
Pb4 -0.00019 -0.00132 -0.00155
Pb5 -0.00005 0.00121 -0.00022
Pb6 -0.00012 -0.00080 0.00055

O4 moved by -0.01500 -0.00003 -0.00003; energy -221.350535
O1 -0.03164 0.00694 0.00291
O2 0.00167 -0.00166 -0.00092
O3 -0.00065 0.00142 0.00041
O4 0.21720 0.00456 -0.01318
O5 0.00189 -0.00519 -0.00023
O6 -0.00123 0.00078 0.00016
O7 -0.00121 0.00078 0.00044
O8 -0.00032 0.00095 0.00098
O9 -0.00697 0.02148 -0.00843
O10 0.00889 -0.00370 0.00031
O11 -0.00134 -0.00373 -0.00815
O12 0.00681 -0.00121 0.00227
O13 -0.00104 -0.00091 0.00020
O14 0.00094 -0.00147 0.00075
O15 0.00357 0.00899 -0.01034
O16 0.00035 -0.00221 0.00004
O17 0.00029 0.00003 -0.00056
O18 0.00001 -0.00329 -0.00386
O19 0.00170 0.00288 0.00201
O20 -0.00055 0.00108 -0.00149
O21 -0.00262 -0.00379 0.00249
O22 0.01027 0.00818 0.00970
O23 -0.00031 -0.00012 -0.01099
O24 0.00407 -0.00178 -0.00072
Ga1 0.00244 -0.00149 0.00177
Ga2 0.00382 0.00032 -0.00292
Ga3 -0.00101 -0.00430 -0.00415
Ga4 -0.00439 -0.00545 0.00209
Ir1 0.00114 -0.00151 -0.00290
Ir2 -0.09714 0.02240 -0.01348
Ir3 -0.00858 -0.00701 0.01523
Ir4 -0.04160 -0.00012 0.00499
Ir5 -0.06346 -0.04592 0.03600
Ir6 -0.00233 0.00865 -0.00218
Pb1 0.00233 0.00140 -0.00111
Pb2 -0.00183 -0.00191 0.00036
Pb3 0.00106 0.00374 0.00269
Pb4 0.00138 0.00245 0.00192
Pb5 -0.00032 -0.00090 -0.00156
Pb6 -0.00130 0.00063 -0.00058

O4 moved by 0.00609 0.01371 0.00002; energy -221.350479
O1 0.02647 -0.00672 0.00068
O2 -0.00069 0.00053 0.00264
O3 -0.00116 -0.00009 -0.00415
O4 -0.09600 -0.20463 0.03219
O5 0.00147 0.00362 0.00343
O6 -0.00079 0.00013 -0.00051
O7 -0.00156 0.00038 -0.00053
O8 -0.00174 -0.00478 -0.00197
O9 -0.02033 0.00538 -0.00598
O10 0.00907 0.00131 -0.00693
O11 0.00327 -0.00187 0.00061
O12 -0.00031 0.00119 0.00049
O13 -0.00060 -0.00014 -0.00197
O14 -0.00157 -0.00018 -0.00277
O15 -0.00254 -0.00186 0.00302
O16 -0.00132 0.00047 -0.00139
O17 0.00091 0.00164 -0.00277
O18 0.00545 0.01543 0.00608
O19 0.00110 0.00029 -0.00097
O20 -0.00432 -0.00229 0.00382
O21 0.00627 0.00577 -0.00450
O22 -0.01124 -0.00308 0.01424
O23 0.00209 -0.00027 0.00841
O24 -0.00604 0.00159 -0.00013
Ga1 0.00129 0.00414 0.00194
Ga2 0.00334 0.00421 0.00334
Ga3 0.00063 -0.00604 -0.00847
Ga4 -0.00089 -0.00624 0.00822
Ir1 0.00018 -0.00257 0.00365
Ir2 0.01173 0.03454 -0.00832
Ir3 0.00489 -0.00284 -0.01439
Ir4 0.02772 0.06549 0.01857
Ir5 0.04917 0.10792 -0.04274
Ir6 0.00094 -0.00572 0.00215
Pb1 0.00196 -0.00113 0.00646
Pb2 0.00120 0.00196 0.00149
Pb3 -0.00590 -0.00050 -0.00748
Pb4 0.00022 -0.00335 -0.00593
Pb5 -0.00170 -0.00202 -0.00269
Pb6 -0.00063 0.00034 0.00318

O4 moved by -0.00609 -0.01371 -0.00002; energy -221.350542
O1 -0.02458 0.00749 -0.00035
O2 -0.00024 -0.00117 -0.00370
O3 0.00140 0.00103 0.00142
O4 0.09034 0.19618 -0.02806
O5 0.00074 -0.00476 -0.00375
O6 -0.00006 0.00025 0.00019
O7 -0.00058 -0.00006 0.00108
O8 0.00120 0.00464 0.00234
O9 0.02038 -0.00326 0.00672
O10 -0.00824 -0.00146 0.01032
O11 -0.00446 0.00309 -0.00266
O12 0.00318 -0.00130 0.00087
O13 -0.00208 0.00028 0.00051
O14 0.00263 -0.00100 0.00474
O15 0.00199 0.00191 -0.00610
O16 0.00120 -0.00218 0.00063
O17 -0.00025 -0.00143 0.00222
O18 -0.00298 -0.01492 -0.00641
O19 -0.00015 -0.00063 0.00129
O20 0.00195 0.00354 -0.00326
O21 -0.00434 -0.00495 0.00371
O22 0.01098 0.00182 -0.01157
O23 -0.00108 0.00091 -0.00707
O24 0.00439 -0.00243 -0.00027
Ga1 0.00042 -0.00543 -0.00108
Ga2 0.00019 -0.00481 -0.00192
Ga3 -0.00230 0.00738 0.00723
Ga4 -0.00293 0.00683 -0.00929
Ir1 0.00011 0.00102 -0.00466
Ir2 -0.01049 -0.03716 0.01034
Ir3 -0.00744 0.00417 0.01215
Ir4 -0.02789 -0.06194 -0.01580
Ir5 -0.04353 -0.10353 0.03934
Ir6 -0.00244 0.00719 -0.00411
Pb1 -0.00044 0.00133 -0.00631
Pb2 -0.00078 -0.00223 0.00032
Pb3 0.00472 -0.00080 0.00693
Pb4 0.00092 0.00446 0.00637
Pb5 0.00133 0.00243 0.00089
Pb6 -0.00079 -0.00052 -0.00321

O4 moved by 0.00325 0.00072 0.01463; energy -221.350640
O1 0.00133 0.00150 -0.00498
O2 -0.00312 -0.00049 -0.00748
O3 -0.00359 0.00127 0.00192
O4 -0.03694 0.01235 -0.20251
O5 0.00194 0.00090 -0.00338
O6 -0.00125 -0.00041 0.00470
O7 -0.00190 -0.00129 0.00260
O8 -0.00031 -0.00206 -0.00061
O9 0.01174 -0.01392 -0.00824
O10 -0.01608 -0.00772 0.00672
O11 0.00904 -0.00087 0.00813
O12 0.00093 0.00059 -0.00212
O13 -0.00203 -0.00155 0.00363
O14 0.00169 0.00021 0.00567
O15 -0.00057 0.00109 0.00018
O16 0.00060 -0.00214 0.00257
O17 -0.00299 0.00074 0.00334
O18 0.00636 0.00589 -0.00752
O19 -0.00354 -0.00191 -0.00577
O20 -0.00164 -0.00316 0.00051
O21 -0.00094 -0.00164 0.00440
O22 -0.01456 0.01693 0.01794
O23 -0.00066 0.00072 0.00543
O24 -0.00051 -0.00175 0.00202
Ga1 0.00232 -0.00234 -0.00568
Ga2 0.00780 0.00598 -0.00859
Ga3 -0.00001 0.00378 0.01136
Ga4 0.00975 -0.00154 -0.00038
Ir1 0.00231 0.00101 -0.00719
Ir2 0.03657 -0.01568 0.05584
Ir3 -0.00682 0.00386 -0.01157
Ir4 0.01694 0.03648 0.07400
Ir5 -0.00953 -0.03512 0.07618
Ir6 0.00006 0.00314 -0.00781
Pb1 -0.00358 -0.00131 -0.00298
Pb2 -0.00087 -0.00090 -0.00331
Pb3 -0.00221 -0.00263 0.00223
Pb4 0.00384 -0.00017 -0.00026
Pb5 0.00178 0.00199 0.00431
Pb6 -0.00133 0.00015 -0.00328

O4 moved by -0.00325 -0.00072 -0.01463; energy -221.350673
O1 -0.00008 -0.00079 0.00558
O2 0.00210 -0.00015 0.00640
O3 0.00382 -0.00034 -0.00464
O4 0.03224 -0.01779 0.19679
O5 0.00038 -0.00199 0.00310
O6 0.00039 0.00079 -0.00504
O7 -0.00025 0.00164 -0.00208
O8 -0.00019 0.00191 0.00088
O9 -0.01170 0.01564 0.00853
O10 0.01691 0.00758 -0.00322
O11 -0.00967 0.00218 -0.00958
O12 0.00181 -0.00068 0.00348
O13 -0.00066 0.00169 -0.00512
O14 -0.00065 -0.00139 -0.00375
O15 -0.00006 -0.00103 -0.00337
O16 -0.00070 0.00043 -0.00336
O17 0.00362 -0.00050 -0.00389
O18 -0.00433 -0.00649 0.00702
O19 0.00442 0.00149 0.00600
O20 -0.00056 0.00454 -0.00016
O21 0.00278 0.00240 -0.00525
O22 0.01415 -0.01745 -0.01554
O23 0.00172 -0.00006 -0.00403
O24 -0.00114 0.00091 -0.00246
Ga1 -0.00073 0.00102 0.00664
Ga2 -0.00424 -0.00657 0.01002
Ga3 -0.00160 -0.00249 -0.01259
Ga4 -0.01346 0.00214 -0.00063
Ir1 -0.00200 -0.00258 0.00622
Ir2 -0.03332 0.01323 -0.05186
Ir3 0.00450 -0.00215 0.00967
Ir4 -0.01691 -0.03169 -0.06651
Ir5 0.01270 0.03544 -0.07638
Ir6 -0.00157 -0.00168 0.00588
Pb1 0.00506 0.00143 0.00324
Pb2 0.00132 0.00065 0.00514
Pb3 0.00089 0.00139 -0.00293
Pb4 -0.00272 0.00136 0.00069
Pb5 -0.00218 -0.00172 -0.00616
Pb6 -0.00009 -0.00033 0.00327

O5 moved by 0.01500 0.00003 0.00003; energy -221.351367
O1 -0.00493 -0.00176 0.00010
O2 0.02344 0.00008 -0.00389
O3 0.00023 0.00032 -0.00165
O4 -0.00154 0.00043 0.00122
O5 -0.10723 -0.04730 0.05266
O6 -0.00001 0.00005 -0.00028
O7 -0.01271 -0.00560 -0.00788
O8 -0.00026 -0.00039 0.00042
O9 0.00362 0.00075 -0.00922
O10 -0.00162 0.00042 -0.00116
O11 -0.00034 -0.00028 -0.00273
O12 0.00297 0.00059 0.00031
O13 -0.00133 0.00028 -0.00055
O14 0.00019 -0.00037 0.00088
O15 0.00046 0.01812 0.01193
O16 -0.00026 -0.00084 -0.00047
O17 0.00104 0.00061 -0.00153
O18 -0.00355 0.00090 -0.00112
O19 0.00351 0.00067 0.00143
O20 -0.00096 0.00033 0.00058
O21 0.00024 -0.00287 -0.00060
O22 0.00000 0.00002 0.00137
O23 0.00052 -0.00034 -0.00061
O24 0.00033 0.00338 0.00903
Ga1 0.00014 0.00090 0.00113
Ga2 0.00149 -0.00024 0.00078
Ga3 0.05884 0.02886 -0.04190
Ga4 -0.00355 -0.00247 0.00146
Ir1 -0.00127 -0.00182 0.00172
Ir2 -0.00315 0.00406 0.00456
Ir3 0.04700 0.00079 -0.01003
Ir4 -0.00203 0.00123 -0.00020
Ir5 0.00309 -0.00163 0.00142
Ir6 0.00062 0.00210 -0.00133
Pb1 0.00142 0.00018 -0.00016
Pb2 0.00011 -0.00092 -0.00009
Pb3 0.01075 0.00068 -0.00080
Pb4 -0.00707 0.00102 -0.00221
Pb5 -0.00777 -0.00025 -0.00329
Pb6 -0.00042 0.00028 0.00072

O5 moved by -0.01500 -0.00003 -0.00003; energy -221.351315
O1 0.00645 0.00271 0.00025
O2 -0.02494 -0.00070 0.00273
O3 -0.00005 0.00066 -0.00096
O4 -0.00014 -0.00103 -0.00062
O5 0.11304 0.04964 -0.05779
O6 -0.00086 0.00030 0.00004
O7 0.01042 0.00603 0.00854
O8 -0.00032 0.00021 0.00003
O9 -0.00359 0.00104 0.01003
O10 0.00216 -0.00052 0.00426
O11 -0.00074 0.00147 0.00069
O12 -0.00026 -0.00069 0.00107
O13 -0.00137 -0.00015 -0.00081
O14 0.00090 -0.00081 0.00116
O15 -0.00106 -0.01859 -0.01524
O16 0.00018 -0.00089 -0.00023
O17 -0.00047 -0.00044 0.00109
O18 0.00574 -0.00107 0.00037
O19 -0.00257 -0.00103 -0.00121
O20 -0.00135 0.00087 -0.00019
O21 0.00141 0.00347 -0.00006
O22 -0.00018 -0.00101 0.00125
O23 0.00048 0.00100 0.00194
O24 -0.00177 -0.00432 -0.00967
Ga1 0.00158 -0.00232 -0.00023
Ga2 0.00212 -0.00034 0.00039
Ga3 -0.06353 -0.03068 0.04501
Ga4 -0.00007 0.00304 -0.00265
Ir1 0.00165 0.00035 -0.00296
Ir2 0.00467 -0.00585 -0.00248
Ir3 -0.04905 0.00086 0.00960
Ir4 0.00164 0.00029 0.00145
Ir5 -0.00085 0.00065 0.00007
Ir6 -0.00218 -0.00048 -0.00078
Pb1 0.00004 -0.00002 0.00030
Pb2 0.00019 0.00057 0.00180
Pb3 -0.01185 -0.00264 0.00039
Pb4 0.00817 0.00016 0.00280
Pb5 0.00736 0.00069 0.00150
Pb6 -0.00103 -0.00045 -0.00088

O5 moved by 0.00609 0.01371 0.00002; energy -221.350130
O1 -0.01496 -0.00065 0.00311
O2 0.01311 -0.00271 -0.00224
O3 -0.00005 -0.00024 -0.00119
O4 0.00306 0.00231 0.00098
O5 -0.08469 -0.25921 -0.00836
O6 -0.00118 0.00063 -0.00017
O7 -0.01127 0.00071 0.01870
O8 0.00207 0.00159 -0.00163
O9 -0.00096 -0.00178 0.00044
O10 0.00148 -0.00123 0.00206
O11 -0.00075 0.00188 -0.00095
O12 0.00173 0.00075 0.00244
O13 -0.00074 0.00077 -0.00165
O14 0.00212 -0.00317 0.00015
O15 0.00592 0.02498 0.01717
O16 -0.00125 -0.00011 -0.00132
O17 -0.00144 -0.00170 0.00190
O18 -0.00348 0.02444 -0.02181
O19 0.00232 0.00197 0.00337
O20 -0.00133 0.00282 0.00019
O21 0.00022 -0.00364 -0.00381
O22 0.00013 -0.00054 0.00200
O23 -0.00196 -0.00063 -0.01179
O24 -0.00190 -0.00221 -0.00101
Ga1 0.00887 -0.00524 0.00496
Ga2 0.00229 -0.00053 0.00048
Ga3 0.05321 0.04332 -0.04319
Ga4 -0.00251 -0.00024 -0.00266
Ir1 0.00222 0.00533 -0.00176
Ir2 0.00146 0.00216 -0.00096
Ir3 0.03075 0.08939 0.03035
Ir4 -0.00882 -0.00253 0.00358
Ir5 0.00445 -0.00815 0.00262
Ir6 -0.00119 0.00450 0.00559
Pb1 0.00116 -0.00007 -0.00159
Pb2 -0.00626 -0.00399 0.00236
Pb3 0.00915 0.09431 0.00682
Pb4 -0.00296 0.00106 0.00004
Pb5 0.00332 -0.00429 -0.00284
Pb6 -0.00133 -0.00004 -0.00039

O5 moved by -0.00609 -0.01371 -0.00002; energy -221.350124
O1 0.01633 0.00155 -0.00272
O2 -0.01398 0.00214 0.00097
O3 0.00023 0.00123 -0.00144
O4 -0.00477 -0.00293 -0.00037
O5 0.09208 0.25754 0.00689
O6 0.00030 -0.00025 -0.00009
O7 0.00925 -0.00001 -0.01820
O8 -0.00267 -0.00179 0.00210
O9 0.00117 0.00345 -0.00006
O10 -0.00097 0.00125 0.00111
O11 -0.00031 -0.00073 -0.00110
O12 0.00100 -0.00084 -0.00106
O13 -0.00196 -0.00067 0.00028
O14 -0.00105 0.00197 0.00187
O15 -0.00687 -0.02618 -0.02101
O16 0.00116 -0.00164 0.00061
O17 0.00204 0.00190 -0.00239
O18 0.00583 -0.02500 0.02158
O19 -0.00146 -0.00222 -0.00311
O20 -0.00098 -0.00165 0.00020
O21 0.00150 0.00439 0.00317
O22 -0.00031 -0.00042 0.00063
O23 0.00292 0.00129 0.01293
O24 0.00038 0.00134 0.00070
Ga1 -0.00709 0.00382 -0.00405
Ga2 0.00133 -0.00004 0.00071
Ga3 -0.05968 -0.04458 0.04681
Ga4 -0.00115 0.00072 0.00152
Ir1 -0.00183 -0.00691 0.00050
Ir2 0.00001 -0.00374 0.00309
Ir3 -0.03316 -0.09122 -0.03495
Ir4 0.00845 0.00406 -0.00239
Ir5 -0.00218 0.00696 -0.00099
Ir6 -0.00032 -0.00273 -0.00768
Pb1 0.00031 0.00025 0.00176
Pb2 0.00657 0.00363 -0.00056
Pb3 -0.01057 -0.08841 -0.00697
Pb4 0.00409 0.00015 0.00040
Pb5 -0.00355 0.00443 0.00108
Pb6 -0.00012 -0.00011 0.00025

O5 moved by 0.00325 0.00072 0.01463; energy -221.350691
O1 -0.00046 0.00039 -0.00074
O2 -0.00059 -0.00008 -0.00525
O3 -0.00058 0.00040 0.00063
O4 -0.00069 0.00377 -0.00296
O5 0.02983 -0.05132 -0.20465
O6 -0.00166 -0.00051 0.00149
O7 -0.01203 0.02269 0.01888
O8 -0.00225 -0.00083 0.00354
O9 -0.01234 0.00220 0.01739
O10 -0.00064 -0.00397 -0.00071
O11 0.00094 -0.00035 0.00082
O12 0.00086 0.00059 0.00101
O13 -0.00171 0.00017 0.00091
O14 0.00287 -0.00203 0.00422
O15 -0.00049 -0.00359 -0.00440
O16 -0.00095 0.00026 0.00055
O17 -0.00320 -0.00230 0.00526
O18 0.00097 -0.02338 0.01003
O19 0.00120 -0.00149 0.00074
O20 -0.00075 0.00048 -0.00339
O21 0.00237 0.00252 -0.00072
O22 -0.00044 -0.00127 0.00322
O23 -0.00085 -0.00389 -0.00472
O24 -0.00125 0.00331 0.00766
Ga1 0.00705 -0.00508 0.00544
Ga2 0.00287 -0.00115 -0.00365
Ga3 -0.02808 -0.01469 0.03776
Ga4 0.00116 0.00361 -0.00765
Ir1 0.00542 0.00626 -0.00876
Ir2 0.00415 -0.00589 0.00514
Ir3 0.01898 0.05996 0.11601
Ir4 0.00356 0.00349 -0.00479
Ir5 -0.00047 0.00144 0.00674
Ir6 -0.00054 0.00314 -0.00320
Pb1 -0.00185 -0.00008 -0.00564
Pb2 -0.00535 -0.00261 0.00128
Pb3 0.00189 0.00824 0.01472
Pb4 -0.00077 0.00031 0.00271
Pb5 -0.00476 0.00180 -0.00155
Pb6 -0.00141 -0.00054 -0.00333

O5 moved by -0.00325 -0.00072 -0.01463; energy -221.350649
O1 0.00204 0.00057 0.00107
O2 -0.00027 -0.00056 0.00395
O3 0.00076 0.00061 -0.00326
O4 -0.00102 -0.00437 0.00350
O5 -0.02647 0.05867 0.21190
O6 0.00082 0.00088 -0.00174
O7 0.01008 -0.02281 -0.01865
O8 0.00166 0.00065 -0.00307
O9 0.01213 -0.00037 -0.01639
O10 0.00116 0.00410 0.00393
O11 -0.00201 0.00151 -0.00291
O12 0.00184 -0.00072 0.00031
O13 -0.00099 -0.00007 -0.00228
O14 -0.00180 0.00087 -0.00214
O15 -0.00001 0.00376 0.00139
O16 0.00089 -0.00204 -0.00126
O17 0.00380 0.00250 -0.00572
O18 0.00129 0.02273 -0.01059
O19 -0.00035 0.00110 -0.00054
O20 -0.00157 0.00069 0.00380
O21 -0.00068 -0.00188 0.00013
O22 0.00026 0.00027 -0.00062
O23 0.00179 0.00463 0.00595
O24 -0.00039 -0.00437 -0.00841
Ga1 -0.00538 0.00369 -0.00467
Ga2 0.00073 0.00058 0.00484
Ga3 0.02490 0.01513 -0.03827
Ga4 -0.00475 -0.00301 0.00650
Ir1 -0.00514 -0.00788 0.00764
Ir2 -0.00259 0.00417 -0.00287
Ir3 -0.02089 -0.06527 -0.12516
Ir4 -0.00392 -0.00197 0.00603
Ir5 0.00276 -0.00249 -0.00511
Ir6 -0.00100 -0.00145 0.00104
Pb1 0.00325 0.00024 0.00574
Pb2 0.00575 0.00229 0.00042
Pb3 -0.00300 -0.01025 -0.01528
Pb4 0.00199 0.00090 -0.00228
Pb5 0.00435 -0.00140 -0.00010
Pb6 -0.00002 0.00037 0.00320

O6 moved by 0.01500 0.00003 0.00003; energy -221.350237
O1 0.00008 -0.00010 0.00120
O2 -0.00039 -0.00034 0.00084
O3 0.00486 -0.00514 0.00716
O4 -0.00003 -0.00108 -0.00068
O5 0.00160 -0.00157 -0.00150
O6 -0.25627 0.06650 -0.04698
O7 0.06467 0.00572 -0.01415
O8 -0.00132 -0.00161 0.00073
O9 0.00060 0.00083 0.00143
O10 0.00124 -0.00060 -0.00260
O11 -0.00078 0.00040 -0.00063
O12 0.00025 -0.00075 0.00292
O13 0.00418 -0.01798 -0.00544
O14 0.02224 -0.02631 0.00625
O15 0.00316 0.00327 0.00565
O16 -0.00302 0.01664 0.00038
O17 -0.00727 -0.00277 0.00381
O18 0.00118 -0.00020 0.00077
O19 -0.00048 -0.00008 0.00090
O20 0.00192 0.00130 0.00028
O21 -0.00041 0.00154 -0.00417
O22 -0.00072 -0.00218 -0.00740
O23 -0.00361 -0.01154 0.00243
O24 -0.00068 -0.00114 -0.00020
Ga1 0.02385 0.00981 -0.00828
Ga2 0.01913 0.00617 0.00589
Ga3 -0.00121 -0.00090 -0.00234
Ga4 0.00305 -0.00182 -0.00265
Ir1 0.09820 -0.04143 0.04074
Ir2 0.00140 0.00080 -0.00086
Ir3 -0.00477 0.00014 0.00334
Ir4 0.00014 0.00404 0.00062
Ir5 -0.00027 -0.00044 -0.00174
Ir6 0.00750 0.01707 0.00627
Pb1 -0.00174 0.00028 -0.00505
Pb2 0.02846 -0.01934 0.01613
Pb3 -0.00029 0.00046 -0.00291
Pb4 0.00029 0.00031 -0.00001
Pb5 0.00030 -0.00038 -0.00186
Pb6 -0.00505 0.00245 0.00173

O6 moved by -0.01500 -0.00003 -0.00003; energy -221.350227
O1 0.00143 0.00103 -0.00083
O2 -0.00062 -0.00032 -0.00215
O3 -0.00453 0.00616 -0.00982
O4 -0.00164 0.00044 0.00126
O5 0.00074 0.00043 0.00113
O6 0.26000 -0.06979 0.04672
O7 -0.06840 -0.00542 0.01536
O8 0.00071 0.00143 -0.00024
O9 -0.00052 0.00092 -0.00074
O10 -0.00064 0.00065 0.00581
O11 -0.00029 0.00078 -0.00143
O12 0.00244 0.00064 -0.00157
O13 -0.00686 0.01783 0.00400
O14 -0.02156 0.02546 -0.00437
O15 -0.00367 -0.00327 -0.00881
O16 0.00331 -0.01798 -0.00097
O17 0.00811 0.00313 -0.00441
O18 0.00100 -0.00014 -0.00136
O19 0.00133 -0.00029 -0.00064
O20 -0.00416 -0.00015 0.00011
O21 0.00211 -0.00096 0.00359
O22 0.00048 0.00117 0.01005
O23 0.00434 0.01224 -0.00127
O24 -0.00082 0.00017 -0.00014
Ga1 -0.02313 -0.01263 0.01073
Ga2 -0.01536 -0.00690 -0.00498
Ga3 -0.00047 0.00228 0.00148
Ga4 -0.00667 0.00250 0.00147
Ir1 -0.10422 0.04565 -0.04504
Ir2 0.00014 -0.00248 0.00303
Ir3 0.00243 0.00073 -0.00486
Ir4 -0.00050 -0.00250 0.00058
Ir5 0.00248 -0.00048 0.00319
Ir6 -0.00899 -0.01558 -0.00844
Pb1 0.00320 -0.00011 0.00523
Pb2 -0.02412 0.01811 -0.01289
Pb3 -0.00091 -0.00165 0.00244
Pb4 0.00094 0.00090 0.00052
Pb5 -0.00065 0.00072 0.00015
Pb6 0.00355 -0.00269 -0.00189

O6 moved by 0.00609 0.01371 0.00002; energy -221.351058
O1 0.00121 0.00053 0.00008
O2 0.00020 -0.00061 0.00140
O3 0.01092 -0.01049 0.01178
O4 -0.00104 -0.00045 -0.00055
O5 0.00122 -0.00050 -0.00138
O6 -0.04141 -0.14234 0.01286
O7 0.02464 -0.00993 -0.00236
O8 -0.00141 0.00017 0.00230
O9 0.00000 0.00123 -0.00054
O10 -0.00031 -0.00161 -0.00034
O11 -0.00020 0.00124 0.00000
O12 0.00157 -0.00100 0.00016
O13 -0.01300 0.00398 -0.00023
O14 -0.01625 -0.00070 -0.00510
O15 0.00048 0.00057 0.00030
O16 0.01376 0.04753 0.00556
O17 -0.00482 0.01051 -0.00916
O18 0.00104 -0.00059 -0.00019
O19 0.00016 -0.00075 0.00038
O20 0.00087 0.00271 -0.00126
O21 -0.00246 0.00251 -0.00294
O22 0.00001 -0.00380 -0.00199
O23 -0.01132 0.00933 -0.01059
O24 -0.00130 -0.00160 0.00033
Ga1 0.01422 0.02740 -0.00626
Ga2 0.01158 0.02125 0.00317
Ga3 -0.00161 0.00073 -0.00031
Ga4 0.00057 0.00403 0.00221
Ir1 -0.00163 0.05312 -0.00055
Ir2 0.00116 -0.00286 0.00140
Ir3 -0.00020 0.00100 0.00043
Ir4 -0.00008 0.00279 0.00110
Ir5 0.00091 -0.00003 -0.00009
Ir6 0.00811 -0.00791 -0.00338
Pb1 0.00074 -0.00145 0.00210
Pb2 0.00862 0.00320 0.00328
Pb3 0.00022 -0.00071 0.00213
Pb4 -0.00139 -0.00284 -0.00009
Pb5 0.00022 0.00114 -0.00079
Pb6 -0.00401 -0.00478 -0.00287

O6 moved by -0.00609 -0.01371 -0.00002; energy -221.351027
O1 0.00031 0.00040 0.00029
O2 -0.00116 -0.00006 -0.00261
O3 -0.01061 0.01151 -0.01449
O4 -0.00062 -0.00019 0.00114
O5 0.00110 -0.00067 0.00098
O6 0.04339 0.14821 -0.01417
O7 -0.02713 0.01041 0.00310
O8 0.00082 -0.00034 -0.00183
O9 0.00008 0.00052 0.00125
O10 0.00092 0.00166 0.00349
O11 -0.00088 -0.00007 -0.00208
O12 0.00112 0.00088 0.00120
O13 0.01037 -0.00397 -0.00119
O14 0.01738 -0.00062 0.00705
O15 -0.00105 -0.00063 -0.00358
O16 -0.01420 -0.05092 -0.00650
O17 0.00527 -0.01008 0.00841
O18 0.00114 0.00026 -0.00040
O19 0.00069 0.00038 -0.00011
O20 -0.00315 -0.00138 0.00161
O21 0.00411 -0.00190 0.00233
O22 -0.00025 0.00279 0.00473
O23 0.01244 -0.00884 0.01205
O24 -0.00016 0.00068 -0.00069
Ga1 -0.01486 -0.03136 0.00991
Ga2 -0.00786 -0.02295 -0.00356
Ga3 -0.00009 0.00066 -0.00053
Ga4 -0.00419 -0.00337 -0.00340
Ir1 0.00211 -0.05494 -0.00016
Ir2 0.00038 0.00116 0.00074
Ir3 -0.00206 0.00000 -0.00194
Ir4 -0.00027 -0.00129 0.00009
Ir5 0.00132 -0.00093 0.00160
Ir6 -0.00974 0.00964 0.00124
Pb1 0.00066 0.00163 -0.00197
Pb2 -0.00849 -0.00347 -0.00169
Pb3 -0.00144 -0.00049 -0.00261
Pb4 0.00256 0.00395 0.00048
Pb5 -0.00057 -0.00079 -0.00094
Pb6 0.00260 0.00453 0.00273

O6 moved by 0.00325 0.00072 0.01463; energy -221.350924
O1 -0.00022 -0.00079 0.00224
O2 -0.00005 -0.00075 0.00331
O3 0.02749 -0.01409 0.01842
O4 -0.00098 -0.00073 0.00501
O5 0.00109 -0.00075 0.00112
O6 -0.09750 0.04171 -0.14939
O7 0.00531 0.01206 -0.01065
O8 -0.00121 -0.00106 0.00074
O9 0.00039 -0.00018 0.00318
O10 -0.00716 -0.00012 0.01543
O11 -0.00080 0.00122 0.00087
O12 0.00066 -0.00111 0.00497
O13 -0.00765 -0.00248 -0.00770
O14 0.00875 -0.01913 -0.01420
O15 0.00095 0.00195 0.00123
O16 0.00241 0.01035 -0.01282
O17 0.00204 -0.00878 0.00484
O18 0.00028 -0.00017 0.00256
O19 0.00099 -0.00026 0.00328
O20 0.00084 0.00376 0.00033
O21 -0.00135 0.00030 -0.00666
O22 -0.00573 0.00233 0.01692
O23 0.00836 -0.01763 0.00723
O24 0.00025 -0.00038 -0.00252
Ga1 0.00159 -0.00090 0.01967
Ga2 0.00470 0.00094 0.02192
Ga3 -0.00038 0.00074 -0.00411
Ga4 -0.00054 0.00328 -0.00896
Ir1 0.03511 -0.00629 0.08331
Ir2 0.00200 0.00058 -0.00401
Ir3 0.00029 -0.00552 0.00002
Ir4 0.00053 -0.00250 -0.00485
Ir5 0.00157 0.00462 -0.00446
Ir6 0.00512 0.00809 0.00979
Pb1 0.00053 0.00150 -0.00241
Pb2 0.01871 -0.01011 0.01579
Pb3 -0.00119 0.00000 -0.00486
Pb4 -0.00162 -0.00123 -0.00061
Pb5 -0.00153 -0.00091 -0.00503
Pb6 -0.00203 0.00248 0.00110

O6 moved by -0.00325 -0.00072 -0.01463; energy -221.350909
O1 0.00173 0.00171 -0.00187
O2 -0.00093 0.00009 -0.00457
O3 -0.02845 0.01535 -0.02213
O4 -0.00066 0.00006 -0.00442
O5 0.00123 -0.00043 -0.00153
O6 0.09867 -0.03925 0.15307
O7 -0.00703 -0.01178 0.01118
O8 0.00059 0.00090 -0.00018
O9 -0.00031 0.00193 -0.00247
O10 0.00753 0.00019 -0.01188
O11 -0.00027 -0.00004 -0.00290
O12 0.00202 0.00102 -0.00362
O13 0.00471 0.00274 0.00633
O14 -0.00771 0.01808 0.01668
O15 -0.00152 -0.00201 -0.00449
O16 -0.00229 -0.01169 0.01222
O17 -0.00143 0.00919 -0.00545
O18 0.00190 -0.00018 -0.00314
O19 -0.00012 -0.00011 -0.00302
O20 -0.00312 -0.00251 0.00002
O21 0.00301 0.00041 0.00607
O22 0.00570 -0.00332 -0.01455
O23 -0.00717 0.01793 -0.00578
O24 -0.00175 -0.00055 0.00213
Ga1 -0.00064 -0.00130 -0.01809
Ga2 -0.00106 -0.00408 -0.02383
Ga3 -0.00131 0.00064 0.00326
Ga4 -0.00311 -0.00270 0.00779
Ir1 -0.03632 0.00552 -0.08569
Ir2 -0.00047 -0.00227 0.00615
Ir3 -0.00246 0.00641 -0.00147
Ir4 -0.00085 0.00410 0.00603
Ir5 0.00064 -0.00549 0.00594
Ir6 -0.00665 -0.00639 -0.01185
Pb1 0.00091 -0.00137 0.00251
Pb2 -0.01750 0.00945 -0.01398
Pb3 -0.00002 -0.00119 0.00436
Pb4 0.00278 0.00237 0.00111
Pb5 0.00118 0.00123 0.00332
Pb6 0.00057 -0.00265 -0.00130

O7 moved by 0.01500 0.00003 0.00003; energy -221.350511
O1 0.00117 0.00092 -0.00050
O2 -0.00018 -0.00032 -0.00150
O3 -0.00048 -0.00057 0.00001
O4 -0.00068 -0.00094 -0.00056
O5 -0.01030 -0.00669 -0.00871
O6 0.06673 -0.00104 -0.00888
O7 -0.22048 -0.00657 0.04680
O8 0.00018 -0.00010 -0.00043
O9 0.00057 0.00099 -0.00173
O10 0.00488 0.00847 0.02536
O11 -0.00086 0.00041 -0.00226
O12 0.00152 0.00039 -0.00016
O13 -0.00301 0.00098 0.00247
O14 -0.00701 -0.00416 0.00696
O15 -0.00222 -0.00071 -0.00119
O16 0.00360 -0.00633 -0.00145
O17 0.00371 0.01294 -0.01399
O18 0.00129 0.00064 -0.00118
O19 0.00052 -0.00028 -0.00071
O20 -0.00575 -0.00227 0.00109
O21 0.00187 0.00447 0.00474
O22 0.00043 -0.00183 -0.00060
O23 0.00673 0.01204 -0.00019
O24 -0.00255 -0.00147 -0.00360
Ga1 0.04744 -0.03601 0.01210
Ga2 0.00081 0.00268 0.00417
Ga3 -0.00277 0.00009 0.00282
Ga4 -0.00052 0.00291 0.00405
Ir1 0.06779 0.04308 -0.03959
Ir2 0.00080 -0.00148 0.00311
Ir3 0.04952 -0.01058 -0.00745
Ir4 -0.00016 0.00071 0.00234
Ir5 0.00085 -0.00023 0.00078
Ir6 -0.00056 -0.00189 -0.00928
Pb1 -0.00027 0.00026 0.00013
Pb2 -0.00001 -0.00688 -0.01282
Pb3 -0.00108 0.00108 0.00093
Pb4 -0.00119 0.00246 0.00011
Pb5 -0.00051 -0.00020 -0.00074
Pb6 0.00018 -0.00502 -0.00045

O7 moved by -0.01500 -0.00003 -0.00003; energy -221.350563
O1 0.00034 0.00000 0.00088
O2 -0.00079 -0.00035 0.00023
O3 0.00063 0.00163 -0.00255
O4 -0.00098 0.00027 0.00114
O5 0.01282 0.00540 0.00807
O6 -0.06635 0.00148 0.00789
O7 0.21432 0.00901 -0.04476
O8 -0.00077 -0.00007 0.00086
O9 -0.00051 0.00078 0.00244
O10 -0.00423 -0.00846 -0.02165
O11 -0.00020 0.00075 0.00019
O12 0.00123 -0.00051 0.00153
O13 0.00037 -0.00091 -0.00387
O14 0.00784 0.00318 -0.00502
O15 0.00169 0.00072 -0.00197
O16 -0.00366 0.00449 0.00072
O17 -0.00318 -0.01250 0.01373
O18 0.00090 -0.00096 0.00056
O19 0.00033 -0.00008 0.00096
O20 0.00353 0.00377 -0.00087
O21 -0.00026 -0.00389 -0.00534
O22 -0.00063 0.00086 0.00316
O23 -0.00592 -0.01166 0.00161
O24 0.00098 0.00052 0.00340
Ga1 -0.04208 0.03085 -0.00968
Ga2 0.00288 -0.00323 -0.00285
Ga3 0.00101 0.00118 -0.00363
Ga4 -0.00306 -0.00244 -0.00527
Ir1 -0.06642 -0.04313 0.03560
Ir2 0.00072 -0.00020 -0.00096
Ir3 -0.05224 0.01124 0.00581
Ir4 -0.00023 0.00083 -0.00109
Ir5 0.00140 -0.00068 0.00070
Ir6 -0.00091 0.00369 0.00701
Pb1 0.00174 -0.00009 0.00011
Pb2 -0.00110 0.00661 0.01477
Pb3 -0.00014 -0.00214 -0.00149
Pb4 0.00246 -0.00138 0.00032
Pb5 0.00015 0.00052 -0.00098
Pb6 -0.00168 0.00489 0.00032

O7 moved by 0.00609 0.01371 0.00002; energy -221.350289
O1 0.00043 0.00104 -0.00124
O2 -0.00218 0.00030 -0.00294
O3 -0.00206 -0.00480 0.00171
O4 -0.00134 -0.00009 -0.00134
O5 -0.00893 -0.00048 0.01882
O6 0.03164 -0.01298 0.00723
O7 -0.09808 -0.23179 0.04177
O8 -0.00041 0.00074 0.00067
O9 -0.00110 0.00080 -0.00122
O10 -0.00074 -0.00224 0.00087
O11 0.00051 0.00029 -0.00027
O12 0.00149 -0.00020 -0.00076
O13 -0.00285 0.00223 0.00096
O14 -0.00856 0.01011 -0.00393
O15 -0.00245 -0.00076 -0.00296
O16 -0.00759 0.00464 0.00234
O17 0.01172 0.00589 -0.02594
O18 0.00192 -0.00322 -0.00210
O19 0.00042 -0.00063 -0.00019
O20 -0.00208 0.02352 -0.02214
O21 0.00421 0.01639 0.00637
O22 0.00026 -0.00248 0.00081
O23 0.00158 0.00738 0.00010
O24 -0.00436 -0.00129 0.00117
Ga1 0.00258 0.01287 -0.00153
Ga2 0.00339 0.00187 -0.00249
Ga3 0.00264 0.00579 0.00022
Ga4 0.00122 0.00696 0.00363
Ir1 0.05837 0.11392 -0.04407
Ir2 0.00170 -0.00283 0.00381
Ir3 0.02251 0.07450 0.02760
Ir4 -0.00063 0.00113 0.00204
Ir5 0.00060 0.00323 0.00719
Ir6 0.00314 -0.00644 -0.00736
Pb1 0.00079 -0.00022 0.00172
Pb2 -0.00445 -0.00482 -0.00810
Pb3 -0.00048 -0.00557 0.00228
Pb4 0.00086 -0.00404 0.00054
Pb5 -0.00022 0.00086 0.00013
Pb6 -0.00349 -0.00958 -0.00340

O7 moved by -0.00609 -0.01371 -0.00002; energy -221.350343
O1 0.00109 -0.00009 0.00159
O2 0.00121 -0.00098 0.00164
O3 0.00212 0.00576 -0.00415
O4 -0.00032 -0.00054 0.00189
O5 0.01118 -0.00100 -0.01908
O6 -0.03258 0.01292 -0.00725
O7 0.09190 0.22408 -0.03812
O8 -0.00018 -0.00089 -0.00024
O9 0.00115 0.00097 0.00186
O10 0.00125 0.00209 0.00220
O11 -0.00162 0.00089 -0.00187
O12 0.00125 0.00007 0.00210
O13 0.00013 -0.00207 -0.00227
O14 0.00920 -0.01081 0.00576
O15 0.00191 0.00078 -0.00023
O16 0.00761 -0.00649 -0.00308
O17 -0.01077 -0.00580 0.02496
O18 0.00027 0.00290 0.00148
O19 0.00040 0.00027 0.00043
O20 -0.00009 -0.02267 0.02301
O21 -0.00223 -0.01484 -0.00671
O22 -0.00046 0.00146 0.00177
O23 -0.00050 -0.00660 0.00128
O24 0.00280 0.00038 -0.00140
Ga1 -0.00036 -0.01439 0.00235
Ga2 0.00025 -0.00249 0.00372
Ga3 -0.00438 -0.00444 -0.00095
Ga4 -0.00474 -0.00633 -0.00478
Ir1 -0.05431 -0.10962 0.03776
Ir2 -0.00016 0.00113 -0.00159
Ir3 -0.02510 -0.07113 -0.02755
Ir4 0.00027 0.00037 -0.00076
Ir5 0.00165 -0.00434 -0.00565
Ir6 -0.00465 0.00802 0.00487
Pb1 0.00067 0.00040 -0.00145
Pb2 0.00457 0.00449 0.00979
Pb3 -0.00075 0.00444 -0.00278
Pb4 0.00038 0.00524 -0.00008
Pb5 -0.00012 -0.00051 -0.00181
Pb6 0.00205 0.00939 0.00331

O7 moved by 0.00325 0.00072 0.01463; energy -221.350397
O1 -0.00055 -0.00044 0.00213
O2 -0.00219 0.00010 0.00086
O3 -0.00277 -0.00155 0.00028
O4 -0.00100 -0.00122 0.00247
O5 -0.00981 0.02182 0.01870
O6 -0.00024 0.00266 -0.00915
O7 -0.00475 0.00632 -0.24268
O8 -0.00151 -0.00144 0.00234
O9 -0.00125 0.00059 0.00624
O10 0.00354 0.01107 0.02241
O11 0.00188 0.00067 0.00450
O12 0.00102 0.00039 0.00467
O13 0.00066 -0.00096 -0.00345
O14 0.00519 -0.01252 0.00586
O15 0.00015 0.00006 -0.00503
O16 -0.00405 0.00332 -0.00262
O17 -0.01606 -0.01911 0.00844
O18 0.00032 -0.00172 0.00248
O19 0.00148 -0.00058 0.00259
O20 -0.00282 -0.02179 0.01078
O21 0.00465 0.00696 -0.00732
O22 -0.00101 0.00054 0.00356
O23 0.00304 0.00393 -0.00589
O24 -0.00035 0.00005 -0.00783
Ga1 0.02197 -0.01784 0.02239
Ga2 0.00439 -0.00098 -0.00042
Ga3 0.00543 0.00608 -0.00616
Ga4 -0.00006 -0.00328 -0.01088
Ir1 -0.02369 -0.02547 0.07727
Ir2 0.00200 -0.00037 -0.00466
Ir3 0.02413 0.04460 0.11042
Ir4 0.00030 0.00332 -0.00465
Ir5 0.00210 0.00100 -0.00383
Ir6 -0.00230 -0.00001 0.01000
Pb1 0.00019 0.00058 -0.00479
Pb2 -0.00020 -0.00198 0.00250
Pb3 0.00038 -0.00845 0.00293
Pb4 -0.00094 0.00383 0.00304
Pb5 -0.00223 -0.00109 -0.00473
Pb6 -0.00507 0.00291 -0.00276

O7 moved by -0.00325 -0.00072 -0.01463; energy -221.350432
O1 0.00207 0.00136 -0.00177
O2 0.00118 -0.00076 -0.00218
O3 0.00307 0.00266 -0.00295
O4 -0.00068 0.00056 -0.00186
O5 0.01194 -0.02235 -0.01882
O6 -0.00085 -0.00246 0.00914
O7 0.00000 -0.01244 0.23654
O8 0.00091 0.00125 -0.00185
O9 0.00130 0.00117 -0.00550
O10 -0.00264 -0.01074 -0.01841
O11 -0.00297 0.00051 -0.00657
O12 0.00169 -0.00050 -0.00331
O13 -0.00341 0.00108 0.00212
O14 -0.00412 0.01162 -0.00392
O15 -0.00064 0.00001 0.00176
O16 0.00390 -0.00494 0.00203
O17 0.01691 0.01960 -0.00884
O18 0.00186 0.00136 -0.00310
O19 -0.00062 0.00022 -0.00232
O20 0.00049 0.02267 -0.01042
O21 -0.00313 -0.00651 0.00663
O22 0.00081 -0.00152 -0.00091
O23 -0.00206 -0.00321 0.00714
O24 -0.00115 -0.00107 0.00733
Ga1 -0.01920 0.01559 -0.02141
Ga2 -0.00076 0.00036 0.00148
Ga3 -0.00709 -0.00468 0.00532
Ga4 -0.00359 0.00384 0.00966
Ir1 0.02566 0.02546 -0.08045
Ir2 -0.00047 -0.00130 0.00681
Ir3 -0.02677 -0.03884 -0.10431
Ir4 -0.00065 -0.00178 0.00584
Ir5 0.00016 -0.00202 0.00549
Ir6 0.00078 0.00166 -0.01217
Pb1 0.00126 -0.00042 0.00495
Pb2 0.00073 0.00163 -0.00085
Pb3 -0.00161 0.00720 -0.00335
Pb4 0.00213 -0.00268 -0.00252
Pb5 0.00186 0.00140 0.00299
Pb6 0.00367 -0.00300 0.00257

O8 moved by 0.01500 0.00003 0.00003; energy -221.351246
O1 0.00147 0.00041 -0.00028
O2 0.00006 -0.00106 -0.00216
O3 0.00138 -0.01004 -0.00696
O4 -0.00078 -0.00198 0.00032
O5 0.00119 0.00200 -0.00233
O6 -0.00144 -0.00058 -0.00079
O7 -0.00062 -0.00016 -0.00103
O8 -0.12290 -0.07140 0.06986
O9 0.00080 0.00316 0.00208
O10 0.00003 -0.00098 0.00146
O11 0.02169 -0.00084 -0.00335
O12 -0.00418 -0.00397 0.00591
O13 0.00650 0.00098 0.00703
O14 -0.00032 -0.00283 -0.00141
O15 -0.00035 -0.00105 -0.00221
O16 0.00117 -0.00150 -0.01204
O17 0.00007 0.00034 0.00040
O18 0.00458 0.01065 -0.01863
O19 -0.00730 -0.00230 0.00372
O20 -0.00040 -0.00165 -0.00346
O21 0.00087 0.00094 -0.00371
O22 -0.00021 0.00531 -0.00126
O23 0.00005 0.00003 -0.00044
O24 -0.00096 0.00028 -0.00100
Ga1 -0.00002 0.00124 0.00436
Ga2 0.01508 0.00872 0.01065
Ga3 0.00423 -0.00322 0.00012
Ga4 0.00151 0.00149 -0.00386
Ir1 0.00056 -0.00008 0.00415
Ir2 -0.00214 0.00482 0.00318
Ir3 -0.00194 0.00016 0.00162
Ir4 0.08487 0.06458 -0.04995
Ir5 0.00162 0.00445 0.00423
Ir6 0.00249 0.00010 0.00121
Pb1 0.01039 -0.00229 -0.00148
Pb2 0.00082 -0.00045 0.00158
Pb3 -0.00109 -0.00125 -0.00099
Pb4 0.00072 0.00060 0.00188
Pb5 -0.00375 -0.00084 -0.00375
Pb6 -0.01374 -0.00179 -0.00267

O8 moved by -0.01500 -0.00003 -0.00003; energy -221.351269
O1 0.00005 0.00053 0.00062
O2 -0.00105 0.00038 0.00083
O3 -0.00116 0.01107 0.00436
O4 -0.00090 0.00132 0.00032
O5 0.00114 -0.00317 0.00193
O6 0.00059 0.00094 0.00052
O7 -0.00157 0.00050 0.00163
O8 0.11961 0.06730 -0.06481
O9 -0.00074 -0.00145 -0.00139
O10 0.00052 0.00101 0.00177
O11 -0.02208 0.00184 0.00116
O12 0.00689 0.00384 -0.00455
O13 -0.00934 -0.00086 -0.00828
O14 0.00135 0.00166 0.00341
O15 -0.00020 0.00101 -0.00103
O16 -0.00116 -0.00027 0.01131
O17 0.00051 -0.00020 -0.00085
O18 -0.00234 -0.01085 0.01783
O19 0.00808 0.00190 -0.00344
O20 -0.00192 0.00282 0.00384
O21 0.00078 -0.00029 0.00314
O22 -0.00003 -0.00627 0.00387
O23 0.00095 0.00062 0.00171
O24 -0.00054 -0.00120 0.00063
Ga1 0.00169 -0.00259 -0.00349
Ga2 -0.01154 -0.00959 -0.00985
Ga3 -0.00593 0.00462 -0.00095
Ga4 -0.00515 -0.00085 0.00263
Ir1 -0.00016 -0.00147 -0.00537
Ir2 0.00371 -0.00640 -0.00090
Ir3 -0.00029 0.00076 -0.00311
Ir4 -0.08315 -0.05939 0.04719
Ir5 0.00067 -0.00536 -0.00271
Ir6 -0.00403 0.00160 -0.00331
Pb1 -0.00899 0.00294 0.00164
Pb2 -0.00045 0.00012 0.00014
Pb3 -0.00014 0.00006 0.00053
Pb4 0.00049 0.00059 -0.00138
Pb5 0.00341 0.00114 0.00204
Pb6 0.01243 0.00162 0.00237

O8 moved by 0.00609 0.01371 0.00002; energy -221.350023
O1 0.00117 -0.00086 0.00112
O2 -0.00050 -0.00002 -0.00180
O3 -0.00710 0.00902 0.00201
O4 -0.00174 -0.00531 -0.00113
O5 0.00090 0.00227 -0.00180
O6 -0.00221 0.00071 -0.00106
O7 -0.00090 0.00085 -0.00154
O8 -0.11557 -0.26232 0.03212
O9 0.00393 0.00375 0.00423
O10 -0.00001 -0.00135 0.00154
O11 0.01223 -0.00539 -0.00064
O12 -0.01176 -0.00232 0.00999
O13 0.00522 -0.00207 0.00435
O14 -0.00655 -0.00237 -0.01218
O15 -0.00043 -0.00131 -0.00299
O16 0.00031 -0.00387 -0.00714
O17 0.00044 0.00109 -0.00002
O18 0.01421 0.00481 -0.02878
O19 -0.00543 0.01044 -0.00682
O20 -0.00036 -0.00236 -0.00357
O21 0.00090 0.00209 -0.00121
O22 0.02550 0.03489 -0.01177
O23 0.00078 -0.00129 -0.00191
O24 -0.00063 0.00051 -0.00201
Ga1 -0.00047 0.00024 0.00313
Ga2 0.00476 0.04718 0.04728
Ga3 0.00218 -0.00758 0.00160
Ga4 0.00162 -0.00727 -0.00212
Ir1 0.00466 -0.00525 0.00064
Ir2 -0.00004 0.00755 -0.00135
Ir3 -0.00102 0.00050 0.00139
Ir4 0.07415 0.12133 -0.02989
Ir5 0.00102 0.00677 0.00321
Ir6 0.00024 0.00389 0.00731
Pb1 0.00805 0.05755 0.00359
Pb2 0.00061 -0.00069 0.00199
Pb3 -0.00025 -0.00087 -0.00052
Pb4 0.00004 0.00098 0.00153
Pb5 -0.00075 -0.00486 -0.00534
Pb6 -0.00721 0.00092 -0.00141

O8 moved by -0.00609 -0.01371 -0.00002; energy -221.350056
O1 0.00035 0.00182 -0.00080
O2 -0.00050 -0.00062 0.00050
O3 0.00731 -0.00821 -0.00464
O4 0.00001 0.00465 0.00177
O5 0.00143 -0.00344 0.00138
O6 0.00139 -0.00042 0.00078
O7 -0.00127 -0.00053 0.00214
O8 0.10856 0.25902 -0.02844
O9 -0.00393 -0.00202 -0.00358
O10 0.00054 0.00137 0.00169
O11 -0.01336 0.00639 -0.00121
O12 0.01470 0.00220 -0.00875
O13 -0.00811 0.00211 -0.00589
O14 0.00777 0.00118 0.01446
O15 -0.00014 0.00126 -0.00026
O16 -0.00025 0.00222 0.00609
O17 0.00012 -0.00091 -0.00040
O18 -0.01188 -0.00528 0.02751
O19 0.00622 -0.01083 0.00702
O20 -0.00195 0.00347 0.00390
O21 0.00075 -0.00142 0.00059
O22 -0.02495 -0.03482 0.01414
O23 0.00020 0.00198 0.00320
O24 -0.00089 -0.00143 0.00163
Ga1 0.00214 -0.00153 -0.00220
Ga2 -0.00140 -0.04553 -0.04246
Ga3 -0.00385 0.00897 -0.00241
Ga4 -0.00521 0.00800 0.00087
Ir1 -0.00440 0.00379 -0.00183
Ir2 0.00163 -0.00941 0.00355
Ir3 -0.00122 0.00043 -0.00287
Ir4 -0.06854 -0.11379 0.02552
Ir5 0.00124 -0.00757 -0.00173
Ir6 -0.00174 -0.00241 -0.00944
Pb1 -0.00691 -0.06313 -0.00354
Pb2 -0.00023 0.00042 -0.00025
Pb3 -0.00099 -0.00034 0.00006
Pb4 0.00117 0.00021 -0.00101
Pb5 0.00031 0.00528 0.00371
Pb6 0.00584 -0.00115 0.00121

O8 moved by 0.00325 0.00072 0.01463; energy -221.350890
O1 0.00124 0.00022 0.00108
O2 -0.00003 -0.00143 0.00213
O3 -0.00234 0.00776 -0.00159
O4 -0.00158 -0.00285 -0.00026
O5 0.00134 -0.00201 0.00268
O6 -0.00024 0.00204 -0.00008
O7 -0.00163 0.00091 0.00215
O8 0.03510 -0.02789 -0.18225
O9 -0.00068 0.00065 -0.00201
O10 0.00056 0.00134 0.00226
O11 -0.00748 0.00544 -0.00812
O12 0.00450 0.00120 -0.00175
O13 0.01408 0.00299 0.01913
O14 -0.00066 -0.00615 -0.00073
O15 -0.00027 0.00148 0.00017
O16 -0.00688 0.00000 0.02101
O17 0.00088 0.00013 -0.00147
O18 -0.01101 -0.01885 0.00738
O19 0.00264 -0.01111 0.00525
O20 -0.00228 0.00286 0.00495
O21 0.00111 -0.00226 0.00269
O22 0.01200 0.02151 -0.01188
O23 0.00150 -0.00022 0.00541
O24 -0.00069 -0.00176 0.00243
Ga1 0.00183 -0.00521 -0.00625
Ga2 0.00265 0.03482 0.06453
Ga3 -0.00272 0.00561 -0.00531
Ga4 -0.00154 0.00019 0.00773
Ir1 -0.00119 -0.00073 -0.00238
Ir2 0.00082 -0.00314 -0.00047
Ir3 -0.00096 0.00056 -0.00446
Ir4 -0.03880 -0.02212 0.08700
Ir5 0.00238 -0.00427 -0.00559
Ir6 -0.00187 0.00913 -0.01110
Pb1 0.00195 0.01184 0.01313
Pb2 -0.00149 -0.00390 -0.00277
Pb3 -0.00154 -0.00049 -0.00465
Pb4 0.00092 0.00086 -0.00312
Pb5 0.00047 0.00228 -0.00125
Pb6 -0.00013 0.00058 0.00641

O8 moved by -0.00325 -0.00072 -0.01463; energy -221.350914
O1 0.00025 0.00070 -0.00069
O2 -0.00099 0.00077 -0.00339
O3 0.00248 -0.00670 -0.00110
O4 -0.00004 0.00225 0.00086
O5 0.00098 0.00083 -0.00305
O6 -0.00059 -0.00170 -0.00024
O7 -0.00056 -0.00056 -0.00154
O8 -0.03777 0.02013 0.17764
O9 0.00076 0.00106 0.00275
O10 0.00000 -0.00128 0.00098
O11 0.00625 -0.00433 0.00612
O12 -0.00186 -0.00139 0.00317
O13 -0.01636 -0.00286 -0.02003
O14 0.00180 0.00486 0.00281
O15 -0.00028 -0.00151 -0.00339
O16 0.00662 -0.00182 -0.02119
O17 -0.00027 0.00005 0.00098
O18 0.01325 0.01875 -0.00792
O19 -0.00179 0.01093 -0.00502
O20 -0.00007 -0.00167 -0.00451
O21 0.00054 0.00288 -0.00326
O22 -0.01212 -0.02238 0.01442
O23 -0.00050 0.00088 -0.00410
O24 -0.00081 0.00082 -0.00277
Ga1 -0.00013 0.00378 0.00705
Ga2 0.00055 -0.03031 -0.05807
Ga3 0.00100 -0.00421 0.00444
Ga4 -0.00215 0.00043 -0.00893
Ir1 0.00151 -0.00079 0.00122
Ir2 0.00072 0.00155 0.00257
Ir3 -0.00128 0.00035 0.00294
Ir4 0.04076 0.02503 -0.08708
Ir5 -0.00012 0.00329 0.00708
Ir6 0.00031 -0.00732 0.00886
Pb1 -0.00050 -0.01097 -0.01286
Pb2 0.00185 0.00352 0.00448
Pb3 0.00035 -0.00069 0.00420
Pb4 0.00030 0.00034 0.00357
Pb5 -0.00077 -0.00196 -0.00050
Pb6 -0.00129 -0.00077 -0.00648

O9 moved by 0.01500 0.00003 0.00003; energy -221.350591
O1 -0.00518 -0.00019 0.00146
O2 0.00234 -0.00281 0.00436
O3 -0.00009 0.00059 -0.00129
O4 0.00607 -0.02545 0.01184
O5 0.00477 -0.00336 -0.01342
O6 0.00015 -0.00012 0.00012
O7 -0.00054 -0.00131 -0.00105
O8 0.00048 0.00392 -0.00090
O9 -0.20863 0.03192 -0.02005
O10 -0.00161 0.00056 0.00197
O11 -0.00281 -0.00030 -0.00408
O12 0.02991 -0.00608 -0.00024
O13 -0.00063 0.00001 -0.00026
O14 0.00552 0.00058 0.01238
O15 -0.00040 0.00141 -0.00240
O16 -0.00038 -0.00101 -0.00008
O17 0.00149 -0.00014 -0.00737
O18 0.00475 -0.01014 -0.00472
O19 -0.00257 0.01675 0.00244
O20 -0.00138 -0.00064 -0.00065
O21 0.00041 -0.00087 0.00053
O22 -0.00136 -0.00710 0.00182
O23 -0.00074 0.00147 0.00063
O24 -0.00055 -0.00094 0.00046
Ga1 0.00148 -0.00108 -0.00036
Ga2 0.00278 -0.00078 -0.00025
Ga3 0.01495 0.00827 0.00451
Ga4 0.02419 0.01844 -0.02029
Ir1 -0.00387 -0.00008 -0.00071
Ir2 0.13918 -0.02307 0.03220
Ir3 -0.00125 0.00366 0.00262
Ir4 0.00154 0.00752 0.00877
Ir5 0.00910 0.00317 -0.00061
Ir6 0.00015 -0.00082 -0.00336
Pb1 -0.01071 -0.00469 -0.00498
Pb2 -0.00008 -0.00045 0.00045
Pb3 -0.00272 -0.00640 0.00346
Pb4 0.00072 0.00098 -0.00128
Pb5 -0.00453 -0.00203 -0.00171
Pb6 0.00007 0.00059 0.00003

O9 moved by -0.01500 -0.00003 -0.00003; energy -221.350542
O1 0.00684 0.00108 -0.00108
O2 -0.00317 0.00214 -0.00566
O3 0.00031 0.00040 -0.00135
O4 -0.00784 0.02532 -0.01152
O5 -0.00246 0.00217 0.01294
O6 -0.00098 0.00047 -0.00038
O7 -0.00163 0.00164 0.00164
O8 -0.00107 -0.00402 0.00133
O9 0.21829 -0.03472 0.02292
O10 0.00219 -0.00050 0.00126
O11 0.00181 0.00145 0.00204
O12 -0.02814 0.00603 0.00154
O13 -0.00207 0.00012 -0.00111
O14 -0.00434 -0.00174 -0.01008
O15 -0.00016 -0.00145 -0.00080
O16 0.00031 -0.00073 -0.00062
O17 -0.00083 0.00031 0.00687
O18 -0.00254 0.00969 0.00407
O19 0.00376 -0.01689 -0.00213
O20 -0.00095 0.00180 0.00103
O21 0.00125 0.00152 -0.00111
O22 0.00110 0.00625 0.00070
O23 0.00173 -0.00079 0.00068
O24 -0.00097 0.00002 -0.00082
Ga1 0.00020 -0.00029 0.00120
Ga2 0.00080 0.00017 0.00147
Ga3 -0.01663 -0.00662 -0.00510
Ga4 -0.02829 -0.01893 0.02046
Ir1 0.00415 -0.00144 -0.00050
Ir2 -0.14639 0.02606 -0.03340
Ir3 -0.00097 -0.00272 -0.00413
Ir4 -0.00187 -0.00612 -0.00758
Ir5 -0.00698 -0.00408 0.00212
Ir6 -0.00167 0.00245 0.00117
Pb1 0.01217 0.00478 0.00501
Pb2 0.00044 0.00012 0.00126
Pb3 0.00155 0.00519 -0.00389
Pb4 0.00048 0.00022 0.00173
Pb5 0.00406 0.00242 0.00000
Pb6 -0.00150 -0.00073 -0.00015

O9 moved by 0.00609 0.01371 0.00002; energy -221.350901
O1 -0.00577 -0.00085 0.00273
O2 0.01234 -0.00734 0.01290
O3 0.00122 -0.00035 -0.00293
O4 -0.01690 0.00200 -0.00522
O5 0.00244 -0.00429 -0.00412
O6 -0.00024 0.00044 -0.00103
O7 -0.00077 -0.00055 -0.00053
O8 0.00215 0.00347 -0.00095
O9 -0.05513 -0.16012 -0.01109
O10 0.00090 -0.00012 0.00296
O11 -0.00646 0.00276 -0.00538
O12 0.02615 -0.00854 0.00203
O13 -0.00214 0.00095 -0.00184
O14 0.00141 -0.00018 0.00273
O15 -0.00115 0.00020 -0.00010
O16 -0.00030 -0.00085 -0.00094
O17 0.00022 -0.00281 -0.00207
O18 -0.00236 0.00355 0.00248
O19 0.01466 0.04810 0.00570
O20 -0.00123 0.00084 0.00089
O21 0.00191 0.00061 -0.00147
O22 -0.00173 0.00624 -0.00480
O23 -0.00058 0.00046 -0.00183
O24 -0.00182 -0.00012 -0.00042
Ga1 0.00130 -0.00076 0.00096
Ga2 0.00015 -0.00250 0.00375
Ga3 0.00311 0.04578 0.03050
Ga4 0.01848 0.03880 -0.02180
Ir1 -0.00103 -0.00025 0.00042
Ir2 0.01566 0.05098 -0.00398
Ir3 -0.00116 0.00390 -0.00129
Ir4 0.01046 -0.01076 0.00469
Ir5 -0.00074 -0.00565 0.00131
Ir6 -0.00104 0.00056 0.00016
Pb1 -0.00600 0.00157 -0.00238
Pb2 0.00047 -0.00054 0.00178
Pb3 -0.00084 -0.00384 0.00643
Pb4 0.00030 0.00121 -0.00173
Pb5 -0.00745 -0.00074 -0.00403
Pb6 0.00155 -0.00128 -0.00249

O9 moved by -0.00609 -0.01371 -0.00002; energy -221.350848
O1 0.00712 0.00184 -0.00243
O2 -0.01329 0.00670 -0.01437
O3 -0.00103 0.00139 0.00029
O4 0.01527 -0.00284 0.00583
O5 -0.00023 0.00307 0.00385
O6 -0.00062 -0.00006 0.00076
O7 -0.00140 0.00091 0.00113
O8 -0.00268 -0.00366 0.00146
O9 0.05675 0.16733 0.01071
O10 -0.00035 0.00016 0.00029
O11 0.00532 -0.00158 0.00331
O12 -0.02384 0.00851 -0.00054
O13 -0.00059 -0.00084 0.00050
O14 -0.00034 -0.00101 -0.00072
O15 0.00059 -0.00020 -0.00313
O16 0.00023 -0.00091 0.00025
O17 0.00040 0.00297 0.00147
O18 0.00459 -0.00392 -0.00313
O19 -0.01418 -0.04996 -0.00566
O20 -0.00110 0.00032 -0.00050
O21 -0.00024 0.00004 0.00089
O22 0.00160 -0.00734 0.00747
O23 0.00155 0.00019 0.00307
O24 0.00030 -0.00080 0.00006
Ga1 0.00040 -0.00063 -0.00012
Ga2 0.00347 0.00189 -0.00260
Ga3 -0.00412 -0.04577 -0.03389
Ga4 -0.02414 -0.04071 0.02412
Ir1 0.00138 -0.00134 -0.00163
Ir2 -0.01323 -0.05263 0.00657
Ir3 -0.00109 -0.00298 -0.00023
Ir4 -0.01101 0.01237 -0.00346
Ir5 0.00305 0.00469 0.00018
Ir6 -0.00051 0.00117 -0.00231
Pb1 0.00739 -0.00132 0.00250
Pb2 -0.00013 0.00019 -0.00006
Pb3 -0.00041 0.00266 -0.00673
Pb4 0.00092 -0.00001 0.00219
Pb5 0.00713 0.00099 0.00234
Pb6 -0.00294 0.00112 0.00226

O9 moved by 0.00325 0.00072 0.01463; energy -221.350647
O1 0.00405 0.00273 -0.00226
O2 0.02746 -0.00723 0.01493
O3 0.00051 0.00086 -0.00105
O4 0.00835 -0.01576 -0.00743
O5 -0.00738 0.00310 0.01567
O6 0.00075 -0.00130 0.00254
O7 -0.00303 -0.00092 0.00636
O8 0.00168 0.00430 -0.00300
O9 -0.06337 -0.00123 -0.19323
O10 -0.00028 0.00114 0.00219
O11 -0.00543 -0.00026 -0.00907
O12 -0.00430 0.00102 -0.01137
O13 -0.00292 -0.00052 0.00240
O14 0.00187 0.00178 0.01028
O15 -0.00066 0.00123 -0.00116
O16 0.00015 -0.00165 0.00159
O17 -0.01102 -0.00211 0.02225
O18 0.00052 0.00152 -0.00324
O19 0.00131 0.01199 -0.01203
O20 -0.00133 -0.00061 0.00107
O21 0.00038 -0.00080 0.00292
O22 0.00097 -0.01316 0.00410
O23 0.00063 0.00105 0.00523
O24 -0.00176 -0.00161 0.00233
Ga1 0.00147 0.00007 -0.00300
Ga2 0.00363 0.00209 -0.00213
Ga3 -0.00641 0.03547 0.06127
Ga4 -0.00496 -0.00553 0.02802
Ir1 0.00396 0.00819 -0.00747
Ir2 0.05916 -0.01379 0.08698
Ir3 -0.00250 -0.00463 -0.00582
Ir4 0.00146 -0.00081 0.01348
Ir5 0.00441 0.00055 -0.00197
Ir6 0.00119 0.00025 -0.00813
Pb1 -0.00691 -0.00474 -0.00155
Pb2 -0.00079 -0.00083 -0.00246
Pb3 -0.00169 0.00446 -0.00389
Pb4 0.00054 0.00146 -0.00499
Pb5 -0.00173 0.00025 0.00393
Pb6 0.00201 -0.00601 -0.00226

O9 moved by -0.00325 -0.00072 -0.01463; energy -221.350609
O1 -0.00260 -0.00179 0.00264
O2 -0.02953 0.00653 -0.01704
O3 -0.00029 0.00014 -0.00162
O4 -0.01011 0.01517 0.00817
O5 0.00992 -0.00431 -0.01628
O6 -0.00160 0.00165 -0.00279
O7 0.00082 0.00121 -0.00574
O8 -0.00226 -0.00445 0.00340
O9 0.06694 0.00747 0.19840
O10 0.00083 -0.00110 0.00105
O11 0.00434 0.00146 0.00697
O12 0.00736 -0.00124 0.01266
O13 0.00020 0.00063 -0.00375
O14 -0.00082 -0.00293 -0.00815
O15 0.00010 -0.00122 -0.00203
O16 -0.00022 -0.00010 -0.00229
O17 0.01138 0.00229 -0.02223
O18 0.00158 -0.00173 0.00269
O19 -0.00030 -0.01198 0.01242
O20 -0.00100 0.00180 -0.00064
O21 0.00127 0.00143 -0.00349
O22 -0.00107 0.01197 -0.00145
O23 0.00037 -0.00039 -0.00391
O24 0.00027 0.00068 -0.00269
Ga1 0.00021 -0.00143 0.00383
Ga2 -0.00003 -0.00266 0.00336
Ga3 0.00553 -0.03857 -0.06676
Ga4 0.00009 0.00457 -0.02788
Ir1 -0.00357 -0.00964 0.00623
Ir2 -0.05989 0.01344 -0.08587
Ir3 0.00029 0.00562 0.00430
Ir4 -0.00177 0.00233 -0.01211
Ir5 -0.00216 -0.00151 0.00342
Ir6 -0.00272 0.00142 0.00595
Pb1 0.00830 0.00484 0.00178
Pb2 0.00114 0.00051 0.00416
Pb3 0.00044 -0.00571 0.00340
Pb4 0.00066 -0.00028 0.00551
Pb5 0.00132 0.00013 -0.00571
Pb6 -0.00340 0.00576 0.00210

O10 moved by 0.01500 0.00003 0.00003; energy -221.349825
O1 -0.00655 -0.00461 0.00634
O2 -0.00111 0.00007 -0.00156
O3 -0.00009 0.00107 -0.00037
O4 -0.00959 0.01281 -0.01503
O5 -0.00070 0.00153 -0.00086
O6 0.00050 -0.00092 -0.00780
O7 0.00358 -0.00297 0.00266
O8 -0.00055 -0.00029 0.00060
O9 -0.00185 0.00241 0.00013
O10 -0.30989 0.00540 0.02898
O11 -0.00020 0.00060 -0.00076
O12 0.00280 0.00502 0.00285
O13 -0.00315 -0.00207 0.00053
O14 -0.00012 -0.00085 0.00101
O15 0.00980 -0.00391 -0.00136
O16 -0.00013 -0.00180 -0.00066
O17 0.00021 -0.00004 -0.00018
O18 -0.00087 -0.00167 0.00059
O19 0.00385 -0.00086 0.00068
O20 -0.00029 0.00734 -0.00059
O21 -0.00293 -0.00058 0.00039
O22 0.00050 -0.00205 -0.00025
O23 0.00669 -0.01258 -0.00622
O24 0.00354 -0.02544 0.01382
Ga1 0.00926 0.00986 0.01235
Ga2 0.00146 0.00116 0.00181
Ga3 -0.00041 0.00028 -0.00134
Ga4 -0.00337 0.00019 -0.00148
Ir1 0.00278 -0.00247 0.00104
Ir2 0.00561 -0.00395 0.00175
Ir3 0.16131 -0.02287 0.01104
Ir4 -0.00108 0.00581 0.00232
Ir5 0.14421 0.03987 -0.04449
Ir6 0.00634 0.00661 -0.00034
Pb1 0.00140 -0.00046 -0.00025
Pb2 -0.00487 -0.00167 0.00237
Pb3 -0.00569 0.00181 -0.00309
Pb4 -0.00609 -0.00488 0.00051
Pb5 -0.00399 -0.00477 -0.00463
Pb6 -0.00034 -0.00015 -0.00050

O10 moved by -0.01500 -0.00003 -0.00003; energy -221.349735
O1 0.00823 0.00555 -0.00604
O2 0.00011 -0.00069 0.00026
O3 0.00025 -0.00005 -0.00218
O4 0.00798 -0.01396 0.01624
O5 0.00309 -0.00284 0.00039
O6 -0.00140 0.00127 0.00752
O7 -0.00566 0.00334 -0.00206
O8 -0.00005 0.00010 -0.00011
O9 0.00196 -0.00066 0.00057
O10 0.32691 -0.00703 -0.02780
O11 -0.00088 0.00058 -0.00126
O12 -0.00008 -0.00508 -0.00148
O13 0.00048 0.00218 -0.00190
O14 0.00122 -0.00037 0.00102
O15 -0.01069 0.00397 -0.00189
O16 0.00010 0.00000 -0.00002
O17 0.00037 0.00022 -0.00026
O18 0.00304 0.00138 -0.00122
O19 -0.00302 0.00050 -0.00042
O20 -0.00192 -0.00611 0.00095
O21 0.00476 0.00095 -0.00088
O22 -0.00070 0.00108 0.00289
O23 -0.00566 0.01310 0.00741
O24 -0.00559 0.02524 -0.01475
Ga1 -0.00748 -0.01126 -0.01147
Ga2 0.00218 -0.00176 -0.00066
Ga3 -0.00131 0.00104 0.00051
Ga4 -0.00023 0.00039 0.00025
Ir1 -0.00239 0.00099 -0.00237
Ir2 -0.00413 0.00227 0.00037
Ir3 -0.17352 0.03008 -0.01504
Ir4 0.00076 -0.00436 -0.00124
Ir5 -0.14812 -0.04522 0.05091
Ir6 -0.00811 -0.00486 -0.00173
Pb1 0.00004 0.00063 0.00038
Pb2 0.00518 0.00138 -0.00057
Pb3 0.00445 -0.00287 0.00262
Pb4 0.00735 0.00590 0.00001
Pb5 0.00358 0.00501 0.00275
Pb6 -0.00113 -0.00001 0.00032

O10 moved by 0.00609 0.01371 0.00002; energy -221.350992
O1 0.00467 0.00323 -0.00419
O2 -0.00077 -0.00043 -0.00245
O3 -0.00044 0.00130 0.00079
O4 -0.00117 0.00489 -0.01383
O5 0.00077 -0.00111 -0.00426
O6 -0.00065 -0.00167 -0.00311
O7 0.00857 -0.00673 0.00997
O8 -0.00129 -0.00112 0.00184
O9 -0.00025 0.00113 0.00123
O10 -0.12055 -0.11693 0.03601
O11 0.00013 0.00022 0.00050
O12 0.00153 0.00297 0.00276
O13 -0.00163 -0.00102 0.00105
O14 0.00174 -0.00090 0.00310
O15 0.00033 0.01318 -0.01616
O16 0.00120 -0.00159 0.00040
O17 -0.00068 -0.00082 0.00143
O18 -0.00032 -0.00128 0.00019
O19 0.00480 -0.00118 0.00158
O20 0.01553 0.02107 -0.00810
O21 -0.00896 0.00202 0.00244
O22 0.00020 -0.00144 0.00201
O23 -0.00623 0.00569 0.00146
O24 -0.00806 -0.00586 -0.00391
Ga1 0.00279 0.00856 0.00582
Ga2 0.00202 0.00007 -0.00132
Ga3 -0.00083 -0.00166 0.00067
Ga4 -0.00220 -0.00029 -0.00377
Ir1 0.00357 0.00053 -0.00429
Ir2 0.00336 -0.00065 -0.00161
Ir3 0.02290 0.02625 0.01124
Ir4 -0.00106 0.00702 -0.00239
Ir5 0.09510 0.05289 -0.00713
Ir6 -0.00325 0.00152 -0.00409
Pb1 0.00072 -0.00015 -0.00176
Pb2 -0.00247 0.00007 0.00061
Pb3 -0.00219 0.00008 0.00261
Pb4 0.00012 -0.00487 0.00032
Pb5 -0.00624 -0.00313 -0.00348
Pb6 -0.00080 0.00016 -0.00217

O10 moved by -0.00609 -0.01371 -0.00002; energy -221.350956
O1 -0.00299 -0.00248 0.00478
O2 -0.00025 -0.00021 0.00117
O3 0.00062 -0.00035 -0.00346
O4 -0.00063 -0.00582 0.01465
O5 0.00143 -0.00003 0.00386
O6 -0.00028 0.00197 0.00301
O7 -0.01065 0.00705 -0.00950
O8 0.00073 0.00095 -0.00140
O9 0.00033 0.00059 -0.00051
O10 0.12636 0.12169 -0.03552
O11 -0.00120 0.00095 -0.00256
O12 0.00116 -0.00317 -0.00142
O13 -0.00110 0.00112 -0.00239
O14 -0.00067 -0.00025 -0.00103
O15 -0.00077 -0.01346 0.01306
O16 -0.00132 -0.00009 -0.00109
O17 0.00127 0.00101 -0.00190
O18 0.00258 0.00092 -0.00092
O19 -0.00395 0.00083 -0.00133
O20 -0.01862 -0.02067 0.00862
O21 0.01072 -0.00094 -0.00356
O22 -0.00038 0.00045 0.00062
O23 0.00721 -0.00497 -0.00019
O24 0.00682 0.00477 0.00345
Ga1 -0.00120 -0.01099 -0.00648
Ga2 0.00156 -0.00065 0.00249
Ga3 -0.00088 0.00311 -0.00165
Ga4 -0.00141 0.00086 0.00261
Ir1 -0.00321 -0.00200 0.00316
Ir2 -0.00185 -0.00090 0.00373
Ir3 -0.02470 -0.02438 -0.01217
Ir4 0.00069 -0.00555 0.00370
Ir5 -0.09806 -0.05719 0.01228
Ir6 0.00186 0.00002 0.00199
Pb1 0.00072 0.00032 0.00191
Pb2 0.00288 -0.00041 0.00112
Pb3 0.00102 -0.00130 -0.00307
Pb4 0.00084 0.00598 0.00014
Pb5 0.00596 0.00355 0.00172
Pb6 -0.00063 -0.00033 0.00204

O10 moved by 0.00325 0.00072 0.01463; energy -221.351224
O1 -0.00574 -0.00280 0.00433
O2 -0.00074 0.00004 -0.00181
O3 0.00086 -0.00046 -0.00010
O4 -0.00082 -0.00732 0.00150
O5 -0.00192 0.00143 -0.00245
O6 -0.00434 -0.00035 0.01271
O7 0.02270 -0.01163 0.01662
O8 -0.00054 -0.00020 0.00107
O9 -0.00001 0.00247 0.00077
O10 -0.03943 0.02178 -0.12235
O11 0.00029 0.00063 -0.00046
O12 0.00392 0.00836 0.00331
O13 -0.00220 0.00112 -0.00002
O14 0.00262 -0.00171 0.00285
O15 0.00207 -0.01581 0.00669
O16 -0.00079 0.00090 0.00017
O17 -0.00035 -0.00118 0.00184
O18 0.00104 -0.00218 -0.00354
O19 0.00849 -0.00145 0.00167
O20 0.01310 0.01737 -0.00694
O21 0.00831 0.00150 -0.00034
O22 0.00002 -0.00079 0.00261
O23 -0.00319 0.00389 -0.00139
O24 0.00332 -0.01268 -0.00452
Ga1 0.00218 -0.00086 0.00733
Ga2 0.00133 -0.00249 -0.00343
Ga3 -0.00129 0.00114 -0.00104
Ga4 -0.00373 -0.00038 -0.00393
Ir1 -0.00031 0.00657 -0.00520
Ir2 -0.00130 -0.00848 0.00350
Ir3 0.04087 0.01097 0.04587
Ir4 -0.00244 0.00323 -0.00218
Ir5 -0.03738 0.00429 0.04311
Ir6 0.00137 -0.00314 -0.00125
Pb1 0.00163 -0.00013 -0.00211
Pb2 0.00097 -0.00107 0.00092
Pb3 -0.00141 -0.00227 0.00207
Pb4 -0.00126 -0.00393 0.00341
Pb5 -0.00510 -0.00465 0.00250
Pb6 -0.00080 0.00027 -0.00179

O10 moved by -0.00325 -0.00072 -0.01463; energy -221.351159
O1 0.00739 0.00336 -0.00381
O2 -0.00026 -0.00071 0.00046
O3 -0.00066 0.00143 -0.00249
O4 -0.00069 0.00679 -0.00107
O5 0.00413 -0.00273 0.00184
O6 0.00356 0.00072 -0.01313
O7 -0.02593 0.01215 -0.01702
O8 -0.00005 0.00001 -0.00059
O9 0.00008 -0.00069 -0.00009
O10 0.04215 -0.01996 0.12836
O11 -0.00135 0.00054 -0.00160
O12 -0.00115 -0.00828 -0.00187
O13 -0.00056 -0.00104 -0.00129
O14 -0.00158 0.00061 -0.00073
O15 -0.00255 0.01578 -0.00996
O16 0.00069 -0.00259 -0.00082
O17 0.00094 0.00137 -0.00229
O18 0.00117 0.00179 0.00285
O19 -0.00740 0.00104 -0.00138
O20 -0.01542 -0.01640 0.00732
O21 -0.00639 -0.00041 -0.00052
O22 -0.00017 -0.00023 -0.00001
O23 0.00406 -0.00314 0.00274
O24 -0.00462 0.01162 0.00419
Ga1 -0.00067 -0.00246 -0.00867
Ga2 0.00226 0.00194 0.00456
Ga3 -0.00047 0.00011 0.00025
Ga4 0.00007 0.00092 0.00270
Ir1 0.00061 -0.00819 0.00406
Ir2 0.00281 0.00676 -0.00133
Ir3 -0.04427 -0.00918 -0.04773
Ir4 0.00196 -0.00156 0.00344
Ir5 0.03931 -0.00591 -0.04085
Ir6 -0.00278 0.00478 -0.00099
Pb1 -0.00017 0.00028 0.00224
Pb2 -0.00056 0.00076 0.00079
Pb3 0.00012 0.00120 -0.00250
Pb4 0.00237 0.00513 -0.00289
Pb5 0.00465 0.00484 -0.00377
Pb6 -0.00064 -0.00043 0.00160

O11 moved by 0.01500 0.00003 0.00003; energy -221.350528
O1 0.00318 -0.00198 -0.00925
O2 -0.01406 -0.00481 -0.00935
O3 0.00248 0.00039 -0.00410
O4 -0.00006 0.00358 0.00949
O5 0.00134 -0.00091 0.00129
O6 -0.00067 0.00067 -0.00036
O7 -0.00143 0.00148 0.00281
O8 0.02129 0.00402 -0.01168
O9 -0.00228 -0.00461 -0.00396
O10 0.00061 0.00060 0.00235
O11 -0.21620 0.09339 -0.06143
O12 0.00311 0.00412 0.00265
O13 -0.01163 0.00101 -0.00191
O14 -0.00118 -0.00031 -0.00106
O15 -0.00096 0.00161 0.00060
O16 0.00488 -0.00212 0.00001
O17 -0.00053 -0.00740 -0.00093
O18 -0.00621 -0.00660 0.00642
O19 0.02214 -0.02806 0.00500
O20 -0.00153 0.00246 0.00259
O21 0.00042 -0.00180 0.00113
O22 -0.00184 -0.00052 -0.00392
O23 0.00080 -0.00006 0.00182
O24 -0.00023 -0.00147 0.00068
Ga1 0.00000 -0.00149 -0.00160
Ga2 0.00054 0.00296 0.01086
Ga3 0.00120 0.01020 -0.00584
Ga4 -0.00175 0.00825 0.00939
Ir1 0.00306 -0.00007 -0.00198
Ir2 0.05537 -0.01831 0.00792
Ir3 -0.00094 0.00010 -0.00282
Ir4 0.13606 -0.04400 0.04583
Ir5 0.00523 -0.00405 -0.00268
Ir6 -0.00128 0.00535 -0.00289
Pb1 -0.00023 -0.00637 0.00219
Pb2 0.00134 -0.00183 -0.00080
Pb3 -0.00422 -0.00106 -0.00178
Pb4 0.00079 0.00019 -0.00069
Pb5 -0.00980 -0.00384 -0.00289
Pb6 0.01317 0.00129 0.01890

O11 moved by -0.01500 -0.00003 -0.00003; energy -221.350486
O1 -0.00168 0.00302 0.00953
O2 0.01301 0.00432 0.00803
O3 -0.00227 0.00063 0.00153
O4 -0.00165 -0.00415 -0.00897
O5 0.00096 -0.00026 -0.00169
O6 -0.00018 -0.00031 0.00010
O7 -0.00075 -0.00115 -0.00220
O8 -0.02249 -0.00454 0.01255
O9 0.00232 0.00623 0.00454
O10 -0.00007 -0.00056 0.00087
O11 0.22676 -0.09989 0.06213
O12 -0.00040 -0.00423 -0.00123
O13 0.00882 -0.00091 0.00061
O14 0.00226 -0.00087 0.00314
O15 0.00039 -0.00163 -0.00384
O16 -0.00503 0.00037 -0.00072
O17 0.00112 0.00760 0.00052
O18 0.00862 0.00623 -0.00700
O19 -0.02167 0.02825 -0.00479
O20 -0.00081 -0.00130 -0.00218
O21 0.00124 0.00245 -0.00169
O22 0.00181 -0.00063 0.00644
O23 0.00019 0.00072 -0.00052
O24 -0.00129 0.00053 -0.00103
Ga1 0.00168 0.00012 0.00244
Ga2 0.00299 -0.00364 -0.00976
Ga3 -0.00287 -0.00889 0.00509
Ga4 -0.00193 -0.00767 -0.01065
Ir1 -0.00271 -0.00148 0.00075
Ir2 -0.05411 0.01709 -0.00510
Ir3 -0.00129 0.00081 0.00132
Ir4 -0.14696 0.05268 -0.04874
Ir5 -0.00292 0.00308 0.00417
Ir6 -0.00024 -0.00365 0.00069
Pb1 0.00165 0.00669 -0.00202
Pb2 -0.00098 0.00149 0.00250
Pb3 0.00300 -0.00012 0.00130
Pb4 0.00041 0.00102 0.00112
Pb5 0.00949 0.00409 0.00124
Pb6 -0.01442 -0.00155 -0.01847

O11 moved by 0.00609 0.01371 0.00002; energy -221.351136
O1 -0.00245 -0.00734 -0.00101
O2 -0.00570 0.01692 0.01737
O3 -0.00057 0.00105 -0.00124
O4 0.00347 -0.00294 0.00196
O5 0.00043 0.00094 -0.00037
O6 -0.00070 0.00110 0.00037
O7 -0.00139 0.00046 0.00144
O8 0.00734 -0.00372 0.00045
O9 -0.00173 0.00120 -0.00212
O10 0.00042 -0.00012 0.00196
O11 -0.00229 -0.14894 -0.09309
O12 0.00914 0.02248 0.00271
O13 -0.00480 0.00045 0.00043
O14 0.00009 -0.00063 0.00034
O15 -0.00077 0.00041 -0.00175
O16 0.00300 -0.00143 0.00175
O17 -0.00208 -0.00385 -0.00514
O18 -0.00534 0.00924 -0.00882
O19 -0.01420 -0.00120 -0.01056
O20 -0.00110 -0.00132 -0.00011
O21 0.00146 -0.00048 0.00085
O22 -0.00233 -0.00002 -0.00127
O23 0.00049 0.00002 0.00166
O24 -0.00172 -0.00093 0.00085
Ga1 0.00073 -0.00117 -0.00158
Ga2 0.00252 -0.00018 0.00114
Ga3 0.00682 -0.00462 0.00361
Ga4 0.00280 -0.00412 0.00283
Ir1 0.00092 -0.00158 -0.00154
Ir2 0.01648 0.08450 0.06895
Ir3 -0.00001 0.00045 -0.00197
Ir4 0.00045 0.04056 0.01429
Ir5 -0.00103 0.00177 0.00483
Ir6 -0.00035 0.00446 -0.00300
Pb1 -0.00418 -0.00121 0.00204
Pb2 0.00046 -0.00135 -0.00057
Pb3 0.00047 -0.00083 -0.00083
Pb4 -0.00133 0.00269 -0.00497
Pb5 -0.00674 -0.00922 0.00175
Pb6 0.00331 0.00847 0.00834

O11 moved by -0.00609 -0.01371 -0.00002; energy -221.351106
O1 0.00402 0.00834 0.00151
O2 0.00473 -0.01763 -0.01895
O3 0.00076 -0.00008 -0.00133
O4 -0.00505 0.00237 -0.00135
O5 0.00188 -0.00211 -0.00003
O6 -0.00014 -0.00076 -0.00062
O7 -0.00080 -0.00014 -0.00084
O8 -0.00799 0.00351 0.00009
O9 0.00174 0.00056 0.00284
O10 0.00012 0.00014 0.00124
O11 0.00020 0.15495 0.09652
O12 -0.00663 -0.02336 -0.00140
O13 0.00216 -0.00036 -0.00180
O14 0.00098 -0.00053 0.00174
O15 0.00021 -0.00046 -0.00150
O16 -0.00315 -0.00030 -0.00249
O17 0.00267 0.00398 0.00477
O18 0.00740 -0.00945 0.00801
O19 0.01526 0.00072 0.01085
O20 -0.00123 0.00248 0.00049
O21 0.00020 0.00114 -0.00143
O22 0.00205 -0.00097 0.00385
O23 0.00051 0.00064 -0.00038
O24 0.00021 0.00002 -0.00122
Ga1 0.00095 -0.00018 0.00245
Ga2 0.00108 -0.00034 -0.00001
Ga3 -0.00844 0.00598 -0.00448
Ga4 -0.00647 0.00471 -0.00397
Ir1 -0.00054 0.00005 0.00028
Ir2 -0.01386 -0.08960 -0.07202
Ir3 -0.00223 0.00045 0.00050
Ir4 -0.00038 -0.03954 -0.01283
Ir5 0.00326 -0.00268 -0.00330
Ir6 -0.00117 -0.00285 0.00086
Pb1 0.00568 0.00133 -0.00191
Pb2 -0.00011 0.00104 0.00230
Pb3 -0.00170 -0.00035 0.00034
Pb4 0.00255 -0.00151 0.00547
Pb5 0.00624 0.00951 -0.00338
Pb6 -0.00495 -0.00870 -0.00885

O11 moved by 0.00325 0.00072 0.01463; energy -221.349997
O1 -0.00855 -0.00271 0.01929
O2 -0.01264 0.02716 0.01077
O3 0.00282 0.00442 -0.00391
O4 0.00628 -0.00116 0.00937
O5 -0.00050 0.00026 0.00230
O6 -0.00011 0.00127 0.00160
O7 -0.00239 0.00184 0.00661
O8 0.00224 0.00186 -0.00887
O9 -0.00348 -0.00340 -0.00777
O10 0.00059 0.00167 0.00224
O11 -0.10340 -0.05963 -0.26903
O12 0.00720 0.00525 -0.00901
O13 -0.01268 0.00187 0.00552
O14 -0.00188 -0.00037 0.00047
O15 -0.00045 0.00252 0.00049
O16 0.01210 -0.00420 0.00679
O17 -0.00232 -0.01488 -0.00122
O18 0.00514 -0.00857 0.00449
O19 0.00926 -0.01448 -0.01555
O20 -0.00137 0.00000 0.00392
O21 0.00099 -0.00427 0.00493
O22 -0.00377 -0.00085 -0.00699
O23 0.00047 -0.00044 0.00618
O24 -0.00156 -0.00287 0.00366
Ga1 0.00053 -0.00220 -0.00809
Ga2 0.00038 -0.00259 0.00528
Ga3 0.00589 0.00197 0.00177
Ga4 -0.00061 0.00274 0.01332
Ir1 0.00537 0.00142 -0.00850
Ir2 0.03214 0.05477 0.12375
Ir3 0.00145 -0.00006 -0.00675
Ir4 0.04851 -0.00201 0.08374
Ir5 -0.00129 -0.00013 -0.00015
Ir6 -0.00039 0.01280 -0.01062
Pb1 0.00066 0.00193 0.00488
Pb2 0.00075 -0.00439 -0.00491
Pb3 0.00271 -0.00117 -0.00401
Pb4 -0.00182 0.00261 -0.00966
Pb5 -0.00525 -0.00238 0.00190
Pb6 0.01895 0.00639 0.05178

O11 moved by -0.00325 -0.00072 -0.01463; energy -221.350007
O1 0.01030 0.00370 -0.01945
O2 0.01206 -0.02827 -0.01192
O3 -0.00258 -0.00341 0.00125
O4 -0.00837 0.00031 -0.00917
O5 0.00284 -0.00141 -0.00265
O6 -0.00076 -0.00089 -0.00186
O7 0.00019 -0.00148 -0.00594
O8 -0.00274 -0.00201 0.00925
O9 0.00352 0.00531 0.00854
O10 -0.00004 -0.00159 0.00103
O11 0.10239 0.06724 0.27116
O12 -0.00446 -0.00526 0.01038
O13 0.00981 -0.00175 -0.00671
O14 0.00292 -0.00081 0.00154
O15 -0.00012 -0.00256 -0.00373
O16 -0.01203 0.00241 -0.00744
O17 0.00288 0.01482 0.00078
O18 -0.00299 0.00851 -0.00521
O19 -0.00820 0.01418 0.01597
O20 -0.00096 0.00118 -0.00348
O21 0.00067 0.00485 -0.00546
O22 0.00363 -0.00021 0.00940
O23 0.00053 0.00109 -0.00483
O24 0.00005 0.00192 -0.00399
Ga1 0.00112 0.00079 0.00886
Ga2 0.00319 0.00197 -0.00390
Ga3 -0.00746 -0.00056 -0.00275
Ga4 -0.00303 -0.00205 -0.01429
Ir1 -0.00495 -0.00293 0.00722
Ir2 -0.03132 -0.06323 -0.12867
Ir3 -0.00367 0.00100 0.00518
Ir4 -0.05095 0.00386 -0.08301
Ir5 0.00368 -0.00084 0.00153
Ir6 -0.00113 -0.01093 0.00836
Pb1 0.00075 -0.00180 -0.00463
Pb2 -0.00036 0.00399 0.00657
Pb3 -0.00398 -0.00002 0.00347
Pb4 0.00302 -0.00138 0.01006
Pb5 0.00481 0.00273 -0.00369
Pb6 -0.01825 -0.00648 -0.04774

O12 moved by 0.01500 0.00003 0.00003; energy -221.350894
O1 -0.00755 0.02451 -0.01541
O2 0.00096 -0.00330 -0.01071
O3 -0.00187 -0.00446 0.00223
O4 -0.00631 0.00022 0.00099
O5 0.00278 -0.00090 -0.00107
O6 -0.00151 0.00090 -0.00061
O7 -0.00094 0.00022 -0.00006
O8 -0.00578 -0.01200 0.00528
O9 0.02969 0.01560 -0.01313
O10 0.00175 -0.00041 0.00396
O11 0.00118 0.00846 0.00415
O12 -0.17181 -0.02951 0.05114
O13 -0.00252 -0.00007 -0.00130
O14 -0.00961 0.00017 -0.00816
O15 -0.00210 0.00051 -0.00208
O16 0.00069 -0.00203 -0.00203
O17 0.00815 0.00387 0.01356
O18 -0.00057 -0.00105 0.00216
O19 0.00595 -0.01549 -0.00675
O20 -0.00114 0.00124 -0.00020
O21 0.00053 0.00125 -0.00096
O22 0.00317 0.00422 0.00289
O23 0.00084 -0.00059 -0.00153
O24 -0.00030 -0.00014 -0.00144
Ga1 0.00009 -0.00087 0.00149
Ga2 0.00017 0.00215 0.00289
Ga3 -0.00423 0.00378 0.00268
Ga4 0.01547 -0.00510 0.00331
Ir1 0.00596 -0.00366 -0.00060
Ir2 0.09023 0.00716 -0.01393
Ir3 -0.00176 0.00063 0.00019
Ir4 0.00342 0.00144 -0.01099
Ir5 0.00666 -0.00088 -0.00197
Ir6 -0.00107 0.00361 0.00341
Pb1 0.03697 -0.00057 -0.01369
Pb2 0.00075 -0.00043 0.00207
Pb3 -0.00394 -0.00104 0.00140
Pb4 0.00137 0.00070 0.00234
Pb5 0.00897 0.00257 0.00221
Pb6 -0.00275 -0.00068 -0.00174

O12 moved by -0.01500 -0.00003 -0.00003; energy -221.350872
O1 0.00874 -0.02344 0.01570
O2 -0.00202 0.00260 0.00939
O3 0.00200 0.00563 -0.00501
O4 0.00459 -0.00081 -0.00047
O5 -0.00046 -0.00027 0.00062
O6 0.00068 -0.00056 0.00036
O7 -0.00124 0.00010 0.00068
O8 0.00526 0.01203 -0.00487
O9 -0.02832 -0.01332 0.01318
O10 -0.00115 0.00047 -0.00068
O11 -0.00229 -0.00736 -0.00625
O12 0.17070 0.02827 -0.05115
O13 -0.00018 0.00018 -0.00005
O14 0.01081 -0.00132 0.01040
O15 0.00154 -0.00052 -0.00116
O16 -0.00076 0.00031 0.00137
O17 -0.00765 -0.00368 -0.01386
O18 0.00280 0.00069 -0.00283
O19 -0.00508 0.01494 0.00692
O20 -0.00118 -0.00008 0.00060
O21 0.00112 -0.00064 0.00039
O22 -0.00342 -0.00520 -0.00032
O23 0.00014 0.00127 0.00285
O24 -0.00120 -0.00081 0.00109
Ga1 0.00160 -0.00052 -0.00069
Ga2 0.00349 -0.00278 -0.00173
Ga3 0.00263 -0.00233 -0.00346
Ga4 -0.01527 0.00391 -0.00253
Ir1 -0.00564 0.00222 -0.00062
Ir2 -0.08656 -0.00713 0.01485
Ir3 -0.00048 0.00028 -0.00165
Ir4 -0.00387 0.00006 0.01235
Ir5 -0.00460 0.00004 0.00340
Ir6 -0.00047 -0.00196 -0.00566
Pb1 -0.03829 0.00106 0.01515
Pb2 -0.00040 0.00010 -0.00038
Pb3 0.00280 -0.00021 -0.00185
Pb4 -0.00016 0.00050 -0.00189
Pb5 -0.00959 -0.00221 -0.00381
Pb6 0.00137 0.00049 0.00161

O12 moved by 0.00609 0.01371 0.00002; energy -221.350707
O1 0.01640 0.03459 -0.02776
O2 -0.00262 -0.01052 -0.00475
O3 -0.00605 0.00902 -0.01407
O4 -0.00191 0.00059 0.00095
O5 0.00240 -0.00018 -0.00008
O6 -0.00151 -0.00016 -0.00116
O7 -0.00062 -0.00011 0.00047
O8 -0.00611 -0.00563 0.00434
O9 0.00626 0.00064 -0.00239
O10 0.00544 0.00085 0.00925
O11 0.00400 0.02550 0.00427
O12 -0.09681 -0.17196 0.06694
O13 -0.00195 0.00042 -0.00079
O14 -0.00275 -0.00028 -0.00130
O15 -0.00297 -0.00003 -0.00035
O16 0.00022 -0.00043 -0.00162
O17 0.00432 -0.00088 0.00796
O18 0.00129 0.00125 -0.00052
O19 -0.01372 0.00492 -0.00202
O20 -0.00096 0.00148 0.00007
O21 0.00163 0.00010 -0.00227
O22 -0.00152 0.00039 0.00269
O23 0.00082 0.00023 -0.00012
O24 -0.00136 -0.00057 -0.00039
Ga1 0.00054 -0.00195 0.00090
Ga2 0.00526 -0.00235 0.00161
Ga3 0.00034 0.00461 -0.00175
Ga4 0.00451 0.01244 0.00128
Ir1 0.00200 0.00280 0.00150
Ir2 0.06740 0.07865 -0.04273
Ir3 -0.00341 0.00388 -0.00244
Ir4 0.01030 -0.00828 0.00074
Ir5 0.00921 -0.00546 0.00102
Ir6 -0.00025 0.00140 0.00054
Pb1 0.01436 0.00910 -0.00683
Pb2 0.00076 -0.00046 0.00125
Pb3 -0.00653 -0.00133 0.00015
Pb4 0.00137 0.00153 0.00027
Pb5 -0.00276 0.01766 0.01158
Pb6 -0.00502 -0.00148 -0.00444

O12 moved by -0.00609 -0.01371 -0.00002; energy -221.350725
O1 -0.01478 -0.03316 0.02776
O2 0.00161 0.00969 0.00351
O3 0.00632 -0.00798 0.01152
O4 0.00027 -0.00132 -0.00026
O5 -0.00008 -0.00101 -0.00031
O6 0.00064 0.00056 0.00088
O7 -0.00156 0.00047 0.00008
O8 0.00550 0.00547 -0.00386
O9 -0.00625 0.00103 0.00314
O10 -0.00494 -0.00082 -0.00607
O11 -0.00494 -0.02337 -0.00604
O12 0.09457 0.16663 -0.05733
O13 -0.00076 -0.00031 -0.00058
O14 0.00380 -0.00091 0.00324
O15 0.00239 -0.00003 -0.00288
O16 -0.00028 -0.00132 0.00090
O17 -0.00379 0.00098 -0.00854
O18 0.00093 -0.00157 -0.00008
O19 0.01454 -0.00521 0.00227
O20 -0.00136 -0.00032 0.00031
O21 0.00005 0.00056 0.00165
O22 0.00136 -0.00130 -0.00007
O23 0.00019 0.00041 0.00137
O24 -0.00015 -0.00033 -0.00001
Ga1 0.00113 0.00058 -0.00001
Ga2 -0.00162 0.00174 -0.00040
Ga3 -0.00200 -0.00325 0.00079
Ga4 -0.00786 -0.01201 -0.00243
Ir1 -0.00165 -0.00444 -0.00256
Ir2 -0.06087 -0.07443 0.03843
Ir3 0.00114 -0.00292 0.00095
Ir4 -0.01044 0.00976 0.00048
Ir5 -0.00687 0.00460 0.00044
Ir6 -0.00129 0.00031 -0.00262
Pb1 -0.01316 -0.00892 0.00701
Pb2 -0.00040 0.00013 0.00050
Pb3 0.00528 0.00019 -0.00063
Pb4 -0.00017 -0.00035 0.00023
Pb5 0.00195 -0.01924 -0.01503
Pb6 0.00354 0.00140 0.00421

O12 moved by 0.00325 0.00072 0.01463; energy -221.351086
O1 -0.00593 -0.00571 0.00656
O2 -0.00946 -0.00085 0.01717
O3 0.00552 -0.01379 0.01272
O4 -0.00354 0.00034 -0.00200
O5 0.00117 0.00142 -0.00002
O6 0.00149 -0.00123 0.00361
O7 -0.00186 -0.00100 0.00447
O8 0.00338 0.00498 -0.00252
O9 0.00512 0.00541 -0.01423
O10 0.00295 0.00128 0.00453
O11 0.00190 0.00475 -0.00997
O12 0.01132 0.03014 -0.15268
O13 -0.00222 0.00022 0.00142
O14 -0.00293 0.00133 0.00544
O15 0.00042 0.00138 -0.00133
O16 0.00053 -0.00252 0.00230
O17 0.00962 0.00297 0.02091
O18 0.00385 0.00009 -0.00330
O19 -0.00382 -0.00028 -0.00740
O20 -0.00102 -0.00032 0.00173
O21 -0.00012 -0.00043 0.00409
O22 0.00089 -0.00308 -0.00140
O23 0.00041 0.00048 0.00428
O24 -0.00122 -0.00214 0.00278
Ga1 0.00154 -0.00006 -0.00494
Ga2 -0.00285 0.00280 -0.00131
Ga3 0.00336 0.00070 0.00572
Ga4 -0.00001 0.00302 0.01897
Ir1 0.00458 0.00340 -0.01489
Ir2 -0.01719 -0.04418 0.07494
Ir3 0.00052 0.00049 -0.00413
Ir4 -0.00293 -0.00310 0.00916
Ir5 -0.00752 0.00137 0.00027
Ir6 -0.00042 0.00019 -0.00842
Pb1 0.00230 -0.00205 0.00909
Pb2 -0.00085 -0.00055 -0.00213
Pb3 0.00256 -0.00309 -0.00199
Pb4 -0.00123 0.00147 -0.00594
Pb5 0.00137 0.02077 0.02789
Pb6 0.00030 -0.00462 0.00053

O12 moved by -0.00325 -0.00072 -0.01463; energy -221.351056
O1 0.00743 0.00648 -0.00617
O2 0.00887 0.00015 -0.01913
O3 -0.00530 0.01454 -0.01514
O4 0.00192 -0.00100 0.00260
O5 0.00116 -0.00257 -0.00037
O6 -0.00233 0.00158 -0.00386
O7 -0.00032 0.00133 -0.00387
O8 -0.00404 -0.00521 0.00301
O9 -0.00517 -0.00375 0.01502
O10 -0.00237 -0.00122 -0.00128
O11 -0.00306 -0.00360 0.00783
O12 -0.01190 -0.02925 0.15506
O13 -0.00047 -0.00010 -0.00280
O14 0.00389 -0.00247 -0.00331
O15 -0.00095 -0.00144 -0.00190
O16 -0.00060 0.00075 -0.00301
O17 -0.00873 -0.00270 -0.02094
O18 -0.00170 -0.00042 0.00272
O19 0.00469 0.00001 0.00773
O20 -0.00130 0.00150 -0.00133
O21 0.00176 0.00107 -0.00468
O22 -0.00106 0.00217 0.00401
O23 0.00059 0.00018 -0.00297
O24 -0.00028 0.00122 -0.00315
Ga1 0.00013 -0.00130 0.00578
Ga2 0.00644 -0.00337 0.00254
Ga3 -0.00508 0.00067 -0.00667
Ga4 -0.00188 -0.00339 -0.01956
Ir1 -0.00417 -0.00492 0.01364
Ir2 0.01986 0.04436 -0.07331
Ir3 -0.00276 0.00049 0.00260
Ir4 0.00266 0.00465 -0.00798
Ir5 0.00975 -0.00230 0.00127
Ir6 -0.00112 0.00144 0.00626
Pb1 -0.00070 0.00217 -0.00905
Pb2 0.00120 0.00022 0.00386
Pb3 -0.00374 0.00189 0.00149
Pb4 0.00248 -0.00030 0.00647
Pb5 -0.00204 -0.02203 -0.03072
Pb6 -0.00175 0.00444 -0.00065

Ga1 moved by 0.01500 0.00003 0.00003; energy -221.350251
O1 0.00403 0.00051 0.00052
O2 0.00013 -0.00099 0.00196
O3 0.00282 -0.00042 -0.00051
O4 -0.00245 0.00087 0.00215
O5 0.00042 0.00846 0.00588
O6 0.02347 0.00627 -0.00499
O7 0.04186 -0.01638 0.01159
O8 -0.00113 -0.00114 0.00144
O9 0.00067 0.00109 0.00084
O10 0.00874 -0.00154 0.00127
O11 -0.00137 0.00083 -0.00116
O12 0.00060 -0.00004 0.00156
O13 -0.00478 0.00289 0.00432
O14 0.00255 0.00690 0.00708
O15 0.00016 -0.00020 -0.00213
O16 0.01567 -0.00351 -0.00940
O17 0.00536 0.00114 -0.00331
O18 -0.00080 0.00453 0.00630
O19 0.00006 -0.00085 0.00071
O20 0.05845 0.03370 -0.04037
O21 0.00107 0.00179 0.00043
O22 -0.00059 -0.00038 0.00509
O23 0.04681 -0.01152 0.01831
O24 0.00346 0.00354 -0.00110
Ga1 -0.25660 0.03004 0.06399
Ga2 -0.00120 -0.00646 -0.02000
Ga3 -0.00033 0.00015 -0.00081
Ga4 -0.00214 0.00127 -0.00185
Ir1 -0.03445 -0.00945 0.01880
Ir2 0.00050 -0.00125 -0.00085
Ir3 0.00704 -0.02429 -0.02336
Ir4 0.00250 0.00124 -0.00262
Ir5 0.00512 -0.01368 -0.02833
Ir6 0.01254 -0.04604 -0.02787
Pb1 0.00046 0.00042 -0.00201
Pb2 0.05452 0.01536 -0.00113
Pb3 0.00604 -0.00657 0.01778
Pb4 -0.00198 0.02118 0.00065
Pb5 -0.00133 0.00085 -0.00149
Pb6 0.00411 0.00167 0.00260

Ga1 moved by -0.01500 -0.00003 -0.00003; energy -221.350228
O1 -0.00252 0.00040 -0.00016
O2 -0.00112 0.00033 -0.00325
O3 -0.00263 0.00142 -0.00212
O4 0.00077 -0.00154 -0.00155
O5 0.00191 -0.00966 -0.00631
O6 -0.02353 -0.00474 0.00365
O7 -0.04759 0.02021 -0.01261
O8 0.00056 0.00095 -0.00100
O9 -0.00060 0.00067 -0.00014
O10 -0.00809 0.00151 0.00190
O11 0.00032 0.00033 -0.00087
O12 0.00211 -0.00006 -0.00020
O13 0.00209 -0.00272 -0.00561
O14 -0.00149 -0.00797 -0.00500
O15 -0.00074 0.00015 -0.00110
O16 -0.01600 0.00227 0.00916
O17 -0.00480 -0.00093 0.00285
O18 0.00301 -0.00486 -0.00693
O19 0.00081 0.00048 -0.00046
O20 -0.06390 -0.03559 0.04453
O21 0.00063 -0.00116 -0.00101
O22 0.00042 -0.00061 -0.00247
O23 -0.04006 0.00936 -0.01467
O24 -0.00494 -0.00444 0.00072
Ga1 0.25779 -0.03034 -0.06708
Ga2 0.00459 0.00585 0.02118
Ga3 -0.00137 0.00121 -0.00002
Ga4 -0.00148 -0.00071 0.00067
Ir1 0.03495 0.00763 -0.01981
Ir2 0.00103 -0.00044 0.00299
Ir3 -0.00926 0.02541 0.02197
Ir4 -0.00287 0.00031 0.00383
Ir5 -0.00285 0.01275 0.02992
Ir6 -0.01402 0.04718 0.02550
Pb1 0.00097 -0.00024 0.00215
Pb2 -0.05356 -0.01534 0.00271
Pb3 -0.00715 0.00534 -0.01816
Pb4 0.00317 -0.02001 -0.00016
Pb5 0.00096 -0.00053 -0.00025
Pb6 -0.00551 -0.00188 -0.00280

Ga1 moved by 0.00609 0.01371 0.00002; energy -221.350523
O1 -0.00139 0.00204 0.00183
O2 0.00048 -0.00159 0.00289
O3 0.00205 0.00228 0.00055
O4 -0.00077 0.00465 -0.00092
O5 0.00234 -0.00208 -0.00188
O6 0.02046 0.02853 -0.00655
O7 -0.01364 0.01983 -0.00502
O8 0.00112 -0.00041 -0.00389
O9 -0.00007 0.00105 0.00132
O10 0.01341 0.00535 0.00030
O11 -0.00160 0.00052 -0.00232
O12 0.00089 -0.00124 0.00171
O13 0.00003 0.00390 0.00060
O14 0.01012 -0.00675 0.00317
O15 -0.00044 -0.00232 -0.00115
O16 0.01332 0.04000 0.02576
O17 -0.00120 -0.00615 0.00421
O18 -0.00019 0.00705 0.00725
O19 -0.00118 0.00023 0.00070
O20 0.04864 0.04530 -0.03653
O21 0.00549 -0.00781 0.00237
O22 -0.00203 0.00069 0.00591
O23 0.00987 0.01325 -0.00131
O24 0.00508 -0.00370 0.00095
Ga1 -0.07442 -0.20636 0.04731
Ga2 -0.00569 -0.02772 -0.00712
Ga3 -0.00111 0.00041 0.00006
Ga4 -0.00164 0.00037 -0.00468
Ir1 -0.02586 0.03833 -0.02535
Ir2 0.00212 -0.00033 -0.00153
Ir3 -0.02140 0.02613 -0.00118
Ir4 0.00140 -0.00179 -0.00090
Ir5 0.00095 -0.03003 -0.01103
Ir6 -0.02964 0.02200 0.00033
Pb1 -0.00022 0.00252 -0.00072
Pb2 0.02881 -0.00521 0.00423
Pb3 -0.00010 -0.00164 -0.00115
Pb4 0.00850 0.03625 -0.00538
Pb5 0.00116 0.00153 0.00134
Pb6 0.00635 0.00290 0.00580

Ga1 moved by -0.00609 -0.01371 -0.00002; energy -221.350524
O1 0.00286 -0.00111 -0.00146
O2 -0.00151 0.00092 -0.00425
O3 -0.00184 -0.00129 -0.00314
O4 -0.00088 -0.00527 0.00148
O5 -0.00003 0.00092 0.00152
O6 -0.01906 -0.02557 0.00360
O7 0.01108 -0.01972 0.00556
O8 -0.00170 0.00023 0.00433
O9 0.00013 0.00070 -0.00063
O10 -0.01270 -0.00437 0.00391
O11 0.00055 0.00064 0.00027
O12 0.00182 0.00113 -0.00036
O13 -0.00275 -0.00375 -0.00196
O14 -0.00898 0.00555 -0.00113
O15 -0.00011 0.00229 -0.00206
O16 -0.01283 -0.04315 -0.02884
O17 0.00182 0.00639 -0.00472
O18 0.00239 -0.00742 -0.00789
O19 0.00204 -0.00059 -0.00045
O20 -0.05533 -0.04656 0.04109
O21 -0.00376 0.00845 -0.00293
O22 0.00184 -0.00169 -0.00328
O23 -0.00934 -0.01239 0.00246
O24 -0.00664 0.00275 -0.00128
Ga1 0.07858 0.20541 -0.04613
Ga2 0.00923 0.02705 0.00835
Ga3 -0.00056 0.00098 -0.00091
Ga4 -0.00196 0.00021 0.00350
Ir1 0.02591 -0.03971 0.02387
Ir2 -0.00059 -0.00134 0.00370
Ir3 0.01892 -0.02509 -0.00030
Ir4 -0.00177 0.00333 0.00212
Ir5 0.00135 0.02895 0.01243
Ir6 0.02817 -0.02011 -0.00250
Pb1 0.00165 -0.00235 0.00088
Pb2 -0.02809 0.00480 -0.00253
Pb3 -0.00112 0.00046 0.00057
Pb4 -0.00747 -0.03541 0.00614
Pb5 -0.00152 -0.00121 -0.00305
Pb6 -0.00780 -0.00306 -0.00598

Ga1 moved by 0.00325 0.00072 0.01463; energy -221.350539
O1 0.00377 0.00317 -0.00577
O2 0.00002 -0.00062 -0.00246
O3 0.00053 0.00607 -0.00578
O4 -0.00249 0.00238 -0.00539
O5 0.00172 0.00564 0.00561
O6 -0.00378 -0.00147 0.01965
O7 0.01717 -0.00881 0.02222
O8 0.00345 0.00084 -0.00730
O9 -0.00060 0.00184 -0.00279
O10 0.01434 0.00219 0.00773
O11 -0.00269 -0.00064 -0.00908
O12 0.00226 -0.00010 -0.00469
O13 0.00104 -0.00189 0.00600
O14 -0.00392 0.00725 0.00543
O15 -0.00110 0.00148 -0.00223
O16 0.00863 0.03084 0.05838
O17 0.00174 0.00191 -0.00572
O18 0.00382 0.00037 -0.00500
O19 -0.00159 0.00066 -0.00304
O20 -0.02951 -0.01995 0.03879
O21 0.00457 -0.00978 0.01165
O22 0.00157 -0.00152 -0.00349
O23 0.01576 -0.00678 0.02853
O24 0.00063 -0.00469 0.00725
Ga1 0.01055 0.01722 -0.22584
Ga2 -0.02063 -0.00448 0.04016
Ga3 -0.00114 0.00125 0.00248
Ga4 -0.00326 -0.00012 0.00832
Ir1 0.01054 -0.03470 0.01639
Ir2 -0.00152 -0.00379 0.00974
Ir3 -0.01076 0.01516 -0.02831
Ir4 -0.00248 -0.00254 0.00827
Ir5 -0.02126 -0.00687 0.04556
Ir6 -0.02137 0.01107 -0.03752
Pb1 -0.00075 0.00173 0.00508
Pb2 0.00492 0.00622 -0.01364
Pb3 0.00617 -0.00619 0.01047
Pb4 0.00098 -0.00732 -0.00642
Pb5 0.00402 0.00342 0.00676
Pb6 0.01066 0.00154 0.00999

Ga1 moved by -0.00325 -0.00072 -0.01463; energy -221.350508
O1 -0.00222 -0.00222 0.00607
O2 -0.00102 -0.00003 0.00119
O3 -0.00040 -0.00515 0.00325
O4 0.00080 -0.00302 0.00596
O5 0.00060 -0.00677 -0.00597
O6 0.00356 0.00254 -0.02045
O7 -0.02016 0.00986 -0.02170
O8 -0.00404 -0.00101 0.00775
O9 0.00067 -0.00009 0.00350
O10 -0.01350 -0.00052 -0.00267
O11 0.00166 0.00181 0.00706
O12 0.00046 -0.00001 0.00605
O13 -0.00375 0.00200 -0.00740
O14 0.00500 -0.00839 -0.00339
O15 0.00055 -0.00149 -0.00102
O16 -0.00789 -0.03697 -0.06364
O17 -0.00114 -0.00167 0.00519
O18 -0.00162 -0.00067 0.00443
O19 0.00244 -0.00102 0.00331
O20 0.02587 0.02011 -0.03827
O21 -0.00299 0.01037 -0.01228
O22 -0.00177 0.00052 0.00609
O23 -0.01342 0.00680 -0.02696
O24 -0.00206 0.00372 -0.00759
Ga1 -0.00960 -0.01598 0.22964
Ga2 0.02473 0.00389 -0.03959
Ga3 -0.00053 0.00011 -0.00334
Ga4 -0.00030 0.00074 -0.00954
Ir1 -0.01021 0.03334 -0.01741
Ir2 0.00303 0.00205 -0.00759
Ir3 0.00847 -0.01415 0.02657
Ir4 0.00211 0.00410 -0.00708
Ir5 0.02298 0.00583 -0.04336
Ir6 0.01972 -0.00923 0.03546
Pb1 0.00217 -0.00155 -0.00490
Pb2 -0.00465 -0.00657 0.01538
Pb3 -0.00719 0.00492 -0.01092
Pb4 0.00023 0.00867 0.00685
Pb5 -0.00438 -0.00308 -0.00848
Pb6 -0.01221 -0.00179 -0.01021

Ga2 moved by 0.01500 0.00003 0.00003; energy -221.350812
O1 0.00134 0.00090 -0.00026
O2 0.00016 0.00015 0.00037
O3 0.04910 -0.01122 0.01112
O4 -0.00290 0.00233 0.00679
O5 0.00084 0.00008 0.00092
O6 0.01687 0.00311 -0.00118
O7 -0.00214 0.00233 0.00304
O8 0.01306 -0.00217 -0.00100
O9 0.00102 -0.00137 0.00212
O10 -0.00008 0.00042 0.00119
O11 -0.00169 0.00190 -0.00221
O12 -0.00028 0.00445 -0.00394
O13 0.01576 -0.00082 -0.00229
O14 0.00065 0.00445 0.00205
O15 -0.00186 0.00023 -0.00325
O16 0.02595 0.01037 -0.00874
O17 0.00362 0.00238 -0.00077
O18 0.00238 0.00255 0.00105
O19 0.00527 0.00029 0.00035
O20 -0.00292 0.00061 0.00362
O21 0.00338 0.00028 0.01103
O22 0.04309 0.02289 -0.01539
O23 0.00596 0.00068 -0.00106
O24 0.00272 0.00359 -0.00578
Ga1 -0.00197 -0.00762 -0.02179
Ga2 -0.18263 0.00811 0.03301
Ga3 -0.00116 0.00100 -0.00185
Ga4 -0.02981 -0.00749 0.01182
Ir1 0.00787 -0.02896 -0.02464
Ir2 -0.00097 -0.00368 0.00066
Ir3 0.00401 0.00098 -0.00403
Ir4 0.00225 -0.01322 -0.02974
Ir5 0.00164 -0.00148 -0.00047
Ir6 -0.02780 -0.01886 0.01710
Pb1 0.00432 0.00272 0.00097
Pb2 0.01108 0.01413 0.02320
Pb3 -0.00062 -0.00107 -0.00005
Pb4 -0.00102 0.00261 -0.00222
Pb5 -0.00001 0.00033 0.00155
Pb6 0.03554 0.00407 -0.00128

Ga2 moved by -0.01500 -0.00003 -0.00003; energy -221.350760
O1 0.00017 0.00003 0.00063
O2 -0.00116 -0.00079 -0.00165
O3 -0.05263 0.01561 -0.01532
O4 0.00124 -0.00298 -0.00621
O5 0.00148 -0.00125 -0.00133
O6 -0.01767 -0.00294 0.00078
O7 -0.00008 -0.00201 -0.00249
O8 -0.01366 0.00254 0.00215
O9 -0.00096 0.00314 -0.00142
O10 0.00063 -0.00039 0.00206
O11 0.00071 -0.00075 0.00026
O12 0.00302 -0.00456 0.00529
O13 -0.01499 -0.00074 0.00249
O14 0.00043 -0.00558 0.00005
O15 0.00128 -0.00028 -0.00001
O16 -0.02652 -0.01303 0.00916
O17 -0.00303 -0.00209 0.00027
O18 -0.00017 -0.00287 -0.00169
O19 -0.00442 -0.00064 -0.00007
O20 0.00058 0.00056 -0.00320
O21 -0.00170 0.00033 -0.01164
O22 -0.04215 -0.02207 0.01617
O23 -0.00490 -0.00001 0.00233
O24 -0.00420 -0.00444 0.00533
Ga1 0.00381 0.00625 0.02262
Ga2 0.18586 -0.01178 -0.03208
Ga3 -0.00051 0.00037 0.00103
Ga4 0.02632 0.00793 -0.01297
Ir1 -0.00747 0.02758 0.02356
Ir2 0.00251 0.00195 0.00148
Ir3 -0.00621 -0.00003 0.00255
Ir4 -0.00289 0.01476 0.03101
Ir5 0.00059 0.00052 0.00200
Ir6 0.02604 0.02043 -0.01925
Pb1 -0.00289 -0.00247 -0.00085
Pb2 -0.01069 -0.01426 -0.02115
Pb3 -0.00058 -0.00013 -0.00041
Pb4 0.00222 -0.00140 0.00268
Pb5 -0.00035 0.00001 -0.00326
Pb6 -0.03703 -0.00452 0.00109

Ga2 moved by 0.00609 0.01371 0.00002; energy -221.350480
O1 0.00062 0.00073 -0.00017
O2 -0.00011 -0.00074 -0.00051
O3 -0.00065 0.02057 -0.00821
O4 -0.00229 0.00555 0.00874
O5 0.00108 -0.00058 -0.00055
O6 0.01250 0.02136 0.00023
O7 0.00121 0.00203 0.00014
O8 0.01347 0.04070 0.02472
O9 0.00000 -0.00204 0.00349
O10 0.00147 -0.00005 -0.00093
O11 0.00202 -0.00015 -0.00425
O12 0.00293 -0.00127 0.00134
O13 0.00072 0.01419 0.00149
O14 0.00786 -0.00620 0.00243
O15 -0.00101 -0.00045 -0.00285
O16 0.02659 0.03477 -0.01241
O17 0.00277 -0.00713 -0.00040
O18 0.00404 0.00648 -0.00389
O19 0.00041 0.00460 0.00323
O20 -0.00439 0.00123 0.00520
O21 0.00710 -0.00852 0.00187
O22 0.03628 0.04471 -0.01968
O23 0.00449 0.00417 0.00235
O24 0.00193 -0.00046 0.00007
Ga1 -0.00588 -0.02836 -0.01007
Ga2 -0.06392 -0.21832 0.03590
Ga3 -0.00007 0.00049 -0.00160
Ga4 -0.02040 0.02987 -0.02821
Ir1 -0.03126 0.02677 0.00770
Ir2 0.00032 0.00076 0.00301
Ir3 -0.00124 0.00218 -0.00062
Ir4 -0.01023 -0.03856 -0.00474
Ir5 0.00234 -0.00146 -0.00013
Ir6 -0.02677 0.02629 -0.02229
Pb1 0.00395 0.02443 0.00286
Pb2 0.01769 -0.00352 0.01711
Pb3 -0.00125 -0.00054 -0.00053
Pb4 0.00239 0.00429 -0.00212
Pb5 -0.00131 -0.00008 -0.00144
Pb6 0.01664 0.00225 0.00369

Ga2 moved by -0.00609 -0.01371 -0.00002; energy -221.350467
O1 0.00091 0.00020 0.00054
O2 -0.00088 0.00009 -0.00078
O3 0.00081 -0.01976 0.00556
O4 0.00063 -0.00616 -0.00809
O5 0.00125 -0.00059 0.00015
O6 -0.01338 -0.01999 0.00089
O7 -0.00336 -0.00169 0.00044
O8 -0.01381 -0.04267 -0.02709
O9 0.00006 0.00380 -0.00278
O10 -0.00091 0.00009 0.00415
O11 -0.00305 0.00129 0.00224
O12 -0.00024 0.00117 0.00002
O13 -0.00349 -0.01389 -0.00303
O14 -0.00680 0.00502 -0.00040
O15 0.00044 0.00040 -0.00040
O16 -0.02876 -0.03906 0.01507
O17 -0.00210 0.00727 -0.00006
O18 -0.00187 -0.00684 0.00330
O19 0.00044 -0.00493 -0.00297
O20 0.00207 -0.00005 -0.00482
O21 -0.00547 0.00922 -0.00244
O22 -0.03324 -0.04263 0.01859
O23 -0.00352 -0.00348 -0.00109
O24 -0.00343 -0.00047 -0.00043
Ga1 0.00760 0.02703 0.01085
Ga2 0.06680 0.21796 -0.03259
Ga3 -0.00161 0.00087 0.00075
Ga4 0.01649 -0.02903 0.02653
Ir1 0.03133 -0.02830 -0.00881
Ir2 0.00121 -0.00243 -0.00086
Ir3 -0.00100 -0.00122 -0.00089
Ir4 0.00978 0.04005 0.00610
Ir5 -0.00010 0.00050 0.00165
Ir6 0.02542 -0.02463 0.02034
Pb1 -0.00247 -0.02447 -0.00292
Pb2 -0.01726 0.00307 -0.01526
Pb3 0.00004 -0.00065 0.00006
Pb4 -0.00118 -0.00310 0.00258
Pb5 0.00096 0.00040 -0.00026
Pb6 -0.01833 -0.00238 -0.00385

Ga2 moved by 0.00325 0.00072 0.01463; energy -221.350065
O1 0.00136 0.00269 -0.00347
O2 -0.00104 0.00109 -0.00790
O3 0.01726 -0.00673 0.02764
O4 0.00221 0.00175 -0.00813
O5 0.00129 -0.00066 -0.00427
O6 0.00885 0.00424 0.02271
O7 0.00226 -0.00415 -0.00063
O8 0.01289 0.04255 0.05564
O9 -0.00063 0.00405 -0.00189
O10 0.00149 -0.00248 -0.00274
O11 0.00939 -0.00305 0.00110
O12 0.00338 0.00084 -0.00263
O13 0.00533 0.00113 0.01787
O14 0.01071 -0.00061 0.01298
O15 -0.00147 -0.00302 -0.00498
O16 -0.01395 -0.01298 0.03089
O17 -0.00211 -0.00004 0.00871
O18 0.00604 0.00318 -0.01158
O19 -0.00065 0.00402 -0.00777
O20 0.00035 -0.00249 -0.00623
O21 -0.00093 0.01035 0.00222
O22 -0.01504 -0.02042 0.02764
O23 -0.00170 0.00546 -0.00786
O24 -0.00196 0.00366 -0.00435
Ga1 -0.02048 -0.00287 0.04017
Ga2 -0.00601 0.01427 -0.28763
Ga3 -0.00209 -0.00307 0.00861
Ga4 0.00390 -0.03411 0.00780
Ir1 -0.02464 0.01745 -0.02818
Ir2 -0.00095 -0.00298 0.00987
Ir3 -0.00035 0.00367 0.00333
Ir4 -0.04048 -0.00586 0.06486
Ir5 -0.00154 0.00038 0.00947
Ir6 0.00930 -0.04292 0.02145
Pb1 -0.00163 0.01309 -0.00961
Pb2 0.02935 0.01019 0.02213
Pb3 0.00112 -0.00103 0.00838
Pb4 0.00021 0.00093 0.00792
Pb5 0.00239 0.00000 0.00555
Pb6 0.00857 0.00449 -0.01705

Ga2 moved by -0.00325 -0.00072 -0.01463; energy -221.350033
O1 0.00017 -0.00178 0.00384
O2 0.00004 -0.00176 0.00663
O3 -0.01791 0.00842 -0.03038
O4 -0.00388 -0.00240 0.00875
O5 0.00103 -0.00050 0.00388
O6 -0.00975 -0.00158 -0.02016
O7 -0.00444 0.00447 0.00125
O8 -0.01333 -0.04782 -0.06037
O9 0.00068 -0.00229 0.00257
O10 -0.00093 0.00251 0.00597
O11 -0.01052 0.00422 -0.00316
O12 -0.00066 -0.00094 0.00395
O13 -0.00647 -0.00174 -0.01863
O14 -0.00960 -0.00055 -0.01091
O15 0.00088 0.00298 0.00174
O16 0.01270 0.00991 -0.03043
O17 0.00269 0.00022 -0.00915
O18 -0.00388 -0.00351 0.01105
O19 0.00145 -0.00444 0.00808
O20 -0.00268 0.00368 0.00665
O21 0.00259 -0.00969 -0.00279
O22 0.01587 0.02052 -0.02546
O23 0.00270 -0.00474 0.00911
O24 0.00046 -0.00456 0.00397
Ga1 0.02166 0.00142 -0.03867
Ga2 0.00826 -0.01173 0.28976
Ga3 0.00043 0.00448 -0.00949
Ga4 -0.00749 0.03503 -0.00889
Ir1 0.02498 -0.01902 0.02675
Ir2 0.00249 0.00131 -0.00772
Ir3 -0.00188 -0.00264 -0.00490
Ir4 0.04080 0.00734 -0.06455
Ir5 0.00377 -0.00142 -0.00791
Ir6 -0.01075 0.04409 -0.02347
Pb1 0.00304 -0.01302 0.00976
Pb2 -0.02846 -0.01029 -0.02006
Pb3 -0.00232 -0.00017 -0.00884
Pb4 0.00098 0.00027 -0.00747
Pb5 -0.00278 0.00035 -0.00728
Pb6 -0.00995 -0.00461 0.01698

Ir1 moved by 0.01500 0.00003 0.00003; energy -221.348100
O1 0.00023 -0.00007 0.00164
O2 -0.00224 0.00024 -0.00089
O3 0.05588 0.01373 0.01963
O4 -0.00183 0.00018 0.00273
O5 -0.00033 0.00231 0.00541
O6 0.10429 -0.05001 0.01826
O7 0.06550 0.03101 -0.04028
O8 0.00007 0.00468 -0.00148
O9 -0.00397 0.00134 0.00511
O10 0.00286 0.00260 0.00049
O11 0.00234 0.00011 0.00363
O12 0.00713 -0.00063 0.00389
O13 0.00230 0.00984 -0.00483
O14 0.13647 -0.05882 0.02239
O15 -0.00119 -0.00056 -0.00362
O16 0.00168 0.01012 0.00043
O17 0.08557 0.04311 -0.06390
O18 0.00113 -0.00068 0.00021
O19 0.00077 -0.00021 0.00076
O20 -0.00297 -0.00805 0.00485
O21 0.04202 0.01274 0.00790
O22 -0.00203 0.00631 0.01013
O23 -0.00701 0.01349 0.00062
O24 -0.00213 -0.00006 0.00465
Ga1 -0.03387 -0.01369 0.01946
Ga2 0.00953 -0.03810 -0.02474
Ga3 0.00185 0.00122 -0.00342
Ga4 0.00066 -0.01183 -0.04230
Ir1 -0.54223 0.06100 0.07352
Ir2 0.00071 -0.00144 -0.00352
Ir3 0.00158 -0.00585 -0.02778
Ir4 -0.00385 -0.00107 -0.00131
Ir5 0.00323 0.00106 -0.00069
Ir6 0.02133 -0.05347 -0.02163
Pb1 0.01691 -0.00194 0.02470
Pb2 0.04164 0.00419 0.00994
Pb3 -0.00028 -0.00225 -0.00116
Pb4 0.00338 0.00528 0.00420
Pb5 -0.00195 0.00044 -0.00323
Pb6 -0.00318 0.02375 0.00024

Ir1 moved by -0.01500 -0.00003 -0.00003; energy -221.348077
O1 0.00125 0.00099 -0.00125
O2 0.00125 -0.00090 -0.00040
O3 -0.05548 -0.01250 -0.02182
O4 0.00018 -0.00080 -0.00207
O5 0.00262 -0.00345 -0.00578
O6 -0.09827 0.04400 -0.01501
O7 -0.06879 -0.03303 0.04312
O8 -0.00065 -0.00490 0.00193
O9 0.00407 0.00041 -0.00437
O10 -0.00231 -0.00252 0.00281
O11 -0.00341 0.00108 -0.00570
O12 -0.00446 0.00051 -0.00252
O13 -0.00491 -0.00960 0.00344
O14 -0.14670 0.06608 -0.02329
O15 0.00061 0.00053 0.00044
O16 -0.00174 -0.01181 -0.00109
O17 -0.08260 -0.03882 0.05888
O18 0.00105 0.00033 -0.00078
O19 0.00012 -0.00014 -0.00047
O20 0.00068 0.00925 -0.00447
O21 -0.04033 -0.01187 -0.00774
O22 0.00163 -0.00718 -0.00733
O23 0.00810 -0.01270 0.00091
O24 0.00058 -0.00106 -0.00496
Ga1 0.03552 0.01208 -0.01841
Ga2 -0.00584 0.03699 0.02590
Ga3 -0.00352 0.00015 0.00252
Ga4 -0.00450 0.01248 0.04077
Ir1 0.54613 -0.06646 -0.07340
Ir2 0.00082 -0.00021 0.00567
Ir3 -0.00360 0.00662 0.02643
Ir4 0.00349 0.00256 0.00240
Ir5 -0.00098 -0.00204 0.00213
Ir6 -0.02306 0.05544 0.01854
Pb1 -0.01567 0.00223 -0.02484
Pb2 -0.04140 -0.00475 -0.00812
Pb3 -0.00093 0.00105 0.00063
Pb4 -0.00224 -0.00408 -0.00375
Pb5 0.00159 -0.00013 0.00148
Pb6 0.00171 -0.02384 -0.00040

Ir1 moved by 0.00609 0.01371 0.00002; energy -221.347834
O1 0.00026 -0.00069 0.00235
O2 -0.00097 0.00048 -0.00004
O3 0.01829 0.11386 0.05832
O4 -0.00056 -0.00222 0.00289
O5 -0.00045 0.00715 0.00863
O6 0.00100 0.05290 0.00637
O7 0.06310 0.10443 -0.05035
O8 0.00051 -0.00296 -0.00037
O9 -0.00100 0.00134 0.01047
O10 -0.00027 0.00300 0.00828
O11 0.00129 -0.00071 0.00283
O12 0.00103 0.00453 0.00625
O13 0.00074 -0.00531 -0.00567
O14 0.01404 0.03345 0.01426
O15 0.00400 0.00402 -0.00143
O16 0.00692 -0.01062 -0.00222
O17 0.09446 0.11199 -0.06810
O18 0.00105 0.00003 0.00227
O19 0.00355 0.00052 -0.00340
O20 -0.00146 -0.00644 0.00473
O21 0.01781 0.06984 0.03301
O22 0.00414 0.00475 0.00228
O23 0.00039 -0.00554 0.00064
O24 0.00080 0.00242 -0.00296
Ga1 -0.02094 0.03634 -0.02381
Ga2 -0.02086 0.02339 0.01105
Ga3 0.00069 -0.00185 -0.00469
Ga4 -0.01342 -0.03828 -0.01922
Ir1 -0.16336 -0.55878 0.02281
Ir2 -0.00038 0.00315 -0.00641
Ir3 -0.00062 -0.02700 -0.01790
Ir4 -0.00334 0.00428 -0.00236
Ir5 0.00254 0.00127 -0.00431
Ir6 -0.03692 0.03161 0.01895
Pb1 0.00344 -0.00152 -0.00535
Pb2 0.01140 0.00596 0.00273
Pb3 -0.00046 -0.00089 -0.00190
Pb4 0.00446 0.00350 0.00460
Pb5 -0.00062 -0.00263 -0.00203
Pb6 0.00971 0.04122 -0.00120

Ir1 moved by -0.00609 -0.01371 -0.00002; energy -221.347848
O1 0.00126 0.00162 -0.00199
O2 -0.00002 -0.00113 -0.00126
O3 -0.01754 -0.11678 -0.06642
O4 -0.00110 0.00157 -0.00232
O5 0.00278 -0.00830 -0.00895
O6 -0.00157 -0.05232 -0.00674
O7 -0.06989 -0.11007 0.05797
O8 -0.00108 0.00275 0.00078
O9 0.00106 0.00043 -0.00977
O10 0.00083 -0.00301 -0.00511
O11 -0.00232 0.00189 -0.00485
O12 0.00173 -0.00464 -0.00487
O13 -0.00350 0.00538 0.00431
O14 -0.01259 -0.03516 -0.01256
O15 -0.00453 -0.00397 -0.00178
O16 -0.00700 0.00914 0.00146
O17 -0.08676 -0.10601 0.06013
O18 0.00114 -0.00037 -0.00289
O19 -0.00270 -0.00088 0.00369
O20 -0.00084 0.00756 -0.00432
O21 -0.01675 -0.06686 -0.03065
O22 -0.00439 -0.00573 0.00033
O23 0.00062 0.00614 0.00060
O24 -0.00237 -0.00335 0.00260
Ga1 0.02290 -0.03817 0.02520
Ga2 0.02478 -0.02414 -0.01019
Ga3 -0.00236 0.00322 0.00385
Ga4 0.00989 0.03885 0.01789
Ir1 0.15997 0.55997 -0.02063
Ir2 0.00193 -0.00484 0.00858
Ir3 -0.00168 0.02778 0.01587
Ir4 0.00296 -0.00274 0.00360
Ir5 -0.00031 -0.00227 0.00588
Ir6 0.03532 -0.02986 -0.02061
Pb1 -0.00197 0.00177 0.00565
Pb2 -0.01111 -0.00640 -0.00099
Pb3 -0.00073 -0.00031 0.00143
Pb4 -0.00327 -0.00230 -0.00408
Pb5 0.00026 0.00295 0.00032
Pb6 -0.01104 -0.04138 0.00083

Ir1 moved by 0.00325 0.00072 0.01463; energy -221.347392
O1 0.00071 0.00366 -0.00444
O2 -0.00015 -0.00039 -0.00895
O3 0.01354 0.06475 0.14367
O4 0.00132 0.00307 -0.00646
O5 0.00311 -0.00188 -0.00729
O6 0.06246 -0.02608 0.08007
O7 -0.02228 -0.01638 0.07864
O8 0.00447 -0.00008 -0.00295
O9 -0.00087 0.00213 -0.00507
O10 0.00248 -0.00404 -0.00310
O11 -0.00120 0.00005 -0.00745
O12 0.00254 0.00223 -0.01270
O13 -0.01199 0.00695 0.00909
O14 0.07334 -0.01650 0.07962
O15 0.00153 -0.00394 -0.00502
O16 0.00858 0.00159 0.01066
O17 -0.02482 0.00616 0.08162
O18 0.00278 0.00050 -0.00571
O19 0.00071 0.00038 -0.00545
O20 -0.00232 0.00207 -0.00407
O21 0.00474 0.02875 0.07664
O22 0.00612 -0.00394 -0.00239
O23 0.00154 0.00762 0.00771
O24 -0.00437 -0.00309 0.00466
Ga1 0.01184 -0.03617 0.01737
Ga2 -0.02138 0.01280 -0.02709
Ga3 -0.00340 0.00041 0.00714
Ga4 -0.03137 0.00309 0.06072
Ir1 -0.04193 -0.02325 -0.64173
Ir2 -0.00243 -0.00652 0.01462
Ir3 -0.03333 0.00473 0.05793
Ir4 -0.00291 -0.00179 0.01226
Ir5 0.00164 -0.00217 0.00894
Ir6 -0.02264 0.01425 -0.02556
Pb1 0.00930 -0.00520 0.01163
Pb2 -0.00219 -0.00505 -0.00253
Pb3 -0.00252 0.00146 0.00312
Pb4 0.01193 0.00291 0.00829
Pb5 0.00283 0.00265 0.00744
Pb6 0.00457 -0.01574 -0.00391

Ir1 moved by -0.00325 -0.00072 -0.01463; energy -221.347409
O1 0.00083 -0.00277 0.00484
O2 -0.00085 -0.00026 0.00764
O3 -0.01230 -0.07221 -0.15510
O4 -0.00299 -0.00373 0.00711
O5 -0.00074 0.00063 0.00681
O6 -0.06059 0.02446 -0.07932
O7 0.01806 0.01466 -0.07607
O8 -0.00504 -0.00016 0.00336
O9 0.00098 -0.00039 0.00579
O10 -0.00183 0.00408 0.00620
O11 0.00012 0.00113 0.00541
O12 0.00026 -0.00236 0.01420
O13 0.00919 -0.00669 -0.01046
O14 -0.07517 0.01636 -0.07754
O15 -0.00207 0.00390 0.00175
O16 -0.00869 -0.00326 -0.01142
O17 0.02787 -0.00417 -0.08366
O18 -0.00059 -0.00083 0.00514
O19 0.00020 -0.00074 0.00561
O20 0.00003 -0.00092 0.00444
O21 -0.00431 -0.02367 -0.07013
O22 -0.00626 0.00296 0.00504
O23 -0.00064 -0.00704 -0.00641
O24 0.00278 0.00215 -0.00494
Ga1 -0.01005 0.03429 -0.01630
Ga2 0.02497 -0.01355 0.02808
Ga3 0.00171 0.00090 -0.00802
Ga4 0.02835 -0.00286 -0.06296
Ir1 0.04161 0.02754 0.64067
Ir2 0.00399 0.00492 -0.01253
Ir3 0.03037 -0.00305 -0.05835
Ir4 0.00251 0.00331 -0.01108
Ir5 0.00054 0.00093 -0.00728
Ir6 0.02184 -0.01267 0.02346
Pb1 -0.00807 0.00548 -0.01144
Pb2 0.00250 0.00464 0.00427
Pb3 0.00133 -0.00264 -0.00364
Pb4 -0.01067 -0.00167 -0.00772
Pb5 -0.00320 -0.00238 -0.00916
Pb6 -0.00598 0.01566 0.00369

Ir2 moved by 0.01500 0.00003 0.00003; energy -221.347782
O1 0.09910 0.04506 -0.05348
O2 0.05790 -0.00554 0.02032
O3 0.00205 -0.00327 0.00344
O4 0.09655 -0.03013 0.01393
O5 -0.00277 0.00195 0.00403
O6 0.00020 0.00032 0.00099
O7 -0.00106 0.00117 0.00149
O8 -0.00319 0.00031 0.00090
O9 0.14772 -0.05023 0.03449
O10 0.00519 0.00073 -0.00164
O11 0.05440 -0.00699 0.02005
O12 0.08883 0.02949 -0.03823
O13 -0.00162 0.00076 -0.00030
O14 0.00002 0.00010 0.00153
O15 0.00698 -0.00604 -0.00079
O16 0.00085 -0.00156 0.00147
O17 0.00356 -0.00023 -0.00207
O18 0.00127 0.00398 -0.00209
O19 0.00878 0.00582 0.00415
O20 0.00024 -0.00049 0.00016
O21 0.00242 0.00148 0.00012
O22 -0.00220 0.00761 0.00175
O23 0.00074 0.00034 0.00388
O24 -0.00234 -0.00019 0.00040
Ga1 0.00057 0.00093 -0.00190
Ga2 0.00007 0.00001 -0.00078
Ga3 0.01260 -0.03698 -0.02261
Ga4 -0.02861 -0.01636 0.01650
Ir1 0.00010 -0.00201 -0.00378
Ir2 -0.58611 0.08360 0.00627
Ir3 0.00103 0.00061 -0.00460
Ir4 0.02163 -0.04807 -0.02506
Ir5 -0.03079 -0.01491 0.02536
Ir6 0.00036 -0.00056 -0.00310
Pb1 0.02180 0.00379 -0.00432
Pb2 0.00034 -0.00031 -0.00035
Pb3 0.02375 0.00413 -0.00761
Pb4 -0.00200 0.00280 -0.00086
Pb5 0.00576 0.02435 0.01163
Pb6 -0.00413 0.00454 0.00071

Ir2 moved by -0.01500 -0.00003 -0.00003; energy -221.347773
O1 -0.09581 -0.04123 0.05089
O2 -0.05896 0.00523 -0.02152
O3 -0.00184 0.00430 -0.00611
O4 -0.10511 0.03520 -0.01634
O5 0.00504 -0.00310 -0.00437
O6 -0.00105 0.00004 -0.00125
O7 -0.00113 -0.00083 -0.00090
O8 0.00264 -0.00049 -0.00045
O9 -0.13790 0.04507 -0.02921
O10 -0.00454 -0.00064 0.00483
O11 -0.05496 0.00774 -0.02222
O12 -0.08789 -0.03250 0.04198
O13 -0.00104 -0.00065 -0.00106
O14 0.00105 -0.00126 0.00059
O15 -0.00751 0.00601 -0.00241
O16 -0.00095 -0.00017 -0.00218
O17 -0.00298 0.00045 0.00159
O18 0.00098 -0.00437 0.00150
O19 -0.00776 -0.00631 -0.00372
O20 -0.00257 0.00167 0.00020
O21 -0.00070 -0.00081 -0.00074
O22 0.00209 -0.00864 0.00095
O23 0.00033 0.00030 -0.00257
O24 0.00074 -0.00070 -0.00078
Ga1 0.00111 -0.00227 0.00279
Ga2 0.00355 -0.00059 0.00199
Ga3 -0.01390 0.03790 0.02183
Ga4 0.02524 0.01683 -0.01755
Ir1 0.00021 0.00047 0.00263
Ir2 0.58472 -0.08347 -0.00517
Ir3 -0.00326 0.00038 0.00293
Ir4 -0.02276 0.05043 0.02559
Ir5 0.03262 0.01341 -0.02328
Ir6 -0.00186 0.00218 0.00097
Pb1 -0.02056 -0.00385 0.00451
Pb2 0.00001 -0.00001 0.00208
Pb3 -0.02488 -0.00520 0.00699
Pb4 0.00326 -0.00166 0.00128
Pb5 -0.00623 -0.02418 -0.01340
Pb6 0.00257 -0.00471 -0.00090

Ir2 moved by 0.00609 0.01371 0.00002; energy -221.347757
O1 0.06371 0.10548 -0.08992
O2 -0.00032 0.07158 0.03200
O3 0.00248 -0.00415 0.00584
O4 0.01705 0.03257 -0.00454
O5 0.00409 0.00137 -0.00422
O6 0.00132 -0.00243 0.00145
O7 -0.00165 -0.00113 0.00142
O8 0.00358 0.00623 -0.00311
O9 0.03537 0.04333 0.00243
O10 -0.00053 0.00170 -0.00627
O11 0.00461 0.09390 0.06451
O12 0.04116 0.08275 -0.05855
O13 0.00109 -0.00024 -0.00165
O14 0.00441 0.00150 0.01130
O15 0.00778 -0.00395 -0.00608
O16 -0.00116 -0.00079 0.00016
O17 0.00091 0.00340 0.00665
O18 -0.00126 -0.00457 -0.00093
O19 0.01862 -0.01291 0.00590
O20 0.00058 0.00325 0.00194
O21 -0.00570 -0.00246 0.00388
O22 0.00153 -0.00480 -0.00023
O23 -0.00054 0.00159 0.00672
O24 0.00628 -0.00175 -0.00083
Ga1 0.00036 0.00065 -0.00320
Ga2 -0.00148 0.00255 -0.00153
Ga3 -0.03787 0.02533 0.00742
Ga4 -0.03051 0.02682 -0.03174
Ir1 -0.00042 0.00296 -0.00730
Ir2 -0.15917 -0.57229 0.05125
Ir3 0.00068 -0.00084 0.00461
Ir4 -0.04098 0.03350 0.01169
Ir5 -0.02366 0.04041 -0.02486
Ir6 -0.00155 -0.00583 -0.00672
Pb1 0.01826 -0.00934 -0.01547
Pb2 -0.00097 0.00232 -0.00020
Pb3 0.02136 -0.00740 -0.00589
Pb4 0.00761 -0.00761 0.02050
Pb5 0.03546 0.06432 0.01652
Pb6 0.00949 -0.00502 0.01705

Ir2 moved by -0.00609 -0.01371 -0.00002; energy -221.347771
O1 -0.05667 -0.09666 0.08127
O2 0.00020 -0.07581 -0.03793
O3 -0.00231 0.00513 -0.00849
O4 -0.01926 -0.03284 0.00462
O5 -0.00180 -0.00256 0.00389
O6 -0.00218 0.00281 -0.00172
O7 -0.00052 0.00149 -0.00084
O8 -0.00428 -0.00650 0.00361
O9 -0.03565 -0.04152 -0.00187
O10 0.00117 -0.00163 0.00950
O11 -0.00688 -0.08861 -0.06119
O12 -0.04362 -0.08974 0.06715
O13 -0.00377 0.00036 0.00028
O14 -0.00334 -0.00270 -0.00929
O15 -0.00861 0.00410 0.00286
O16 0.00109 -0.00095 -0.00086
O17 -0.00034 -0.00322 -0.00722
O18 0.00368 0.00424 0.00036
O19 -0.01795 0.01299 -0.00575
O20 -0.00289 -0.00206 -0.00152
O21 0.00746 0.00311 -0.00451
O22 -0.00174 0.00385 0.00274
O23 0.00156 -0.00093 -0.00540
O24 -0.00787 0.00086 0.00044
Ga1 0.00131 -0.00199 0.00407
Ga2 0.00509 -0.00317 0.00274
Ga3 0.03671 -0.02421 -0.00854
Ga4 0.02722 -0.02659 0.03120
Ir1 0.00075 -0.00452 0.00617
Ir2 0.16180 0.57007 -0.04746
Ir3 -0.00300 0.00183 -0.00615
Ir4 0.04073 -0.03220 -0.00988
Ir5 0.02599 -0.04168 0.02597
Ir6 0.00001 0.00751 0.00460
Pb1 -0.01708 0.00949 0.01585
Pb2 0.00135 -0.00263 0.00196
Pb3 -0.02247 0.00630 0.00528
Pb4 -0.00648 0.00878 -0.02030
Pb5 -0.03650 -0.06510 -0.01853
Pb6 -0.01092 0.00491 -0.01710

Ir2 moved by 0.00325 0.00072 0.01463; energy -221.347968
O1 -0.00625 -0.05010 0.07336
O2 0.01337 0.04568 0.10361
O3 -0.00077 -0.00113 -0.00612
O4 0.03348 -0.02048 0.05340
O5 0.00397 -0.00364 0.00386
O6 -0.00210 0.00128 -0.00457
O7 0.00088 0.00230 -0.00571
O8 0.00128 -0.00320 -0.00157
O9 0.06328 -0.02709 0.08723
O10 0.00191 -0.00291 0.00296
O11 0.01600 0.08051 0.13127
O12 0.00611 -0.02736 0.06891
O13 0.00319 -0.00010 -0.00899
O14 -0.00108 -0.00163 -0.00740
O15 0.00220 -0.00497 -0.00183
O16 -0.00213 0.00131 -0.00665
O17 0.00317 0.00818 -0.01119
O18 -0.00699 -0.00255 0.01229
O19 0.01012 -0.00525 0.01068
O20 -0.00106 0.00770 -0.00209
O21 0.00203 0.00323 -0.00729
O22 0.00091 0.00373 0.00526
O23 0.00180 0.00042 -0.00514
O24 0.00118 0.00185 -0.00577
Ga1 -0.00112 -0.00223 0.00898
Ga2 0.00087 0.00215 0.00899
Ga3 -0.02609 0.00762 -0.03578
Ga4 0.00927 -0.03252 0.02123
Ir1 -0.00439 -0.00686 0.01336
Ir2 -0.11578 0.03439 -0.55138
Ir3 -0.00470 0.00378 0.00413
Ir4 -0.01730 0.02244 -0.02534
Ir5 0.01187 -0.04126 0.02126
Ir6 -0.00258 -0.00498 0.01283
Pb1 -0.00646 -0.00119 0.00897
Pb2 0.00160 0.00245 0.00729
Pb3 -0.01217 0.00041 0.00112
Pb4 0.00714 0.00354 0.02594
Pb5 0.00727 0.00257 -0.02840
Pb6 0.00807 0.00393 0.02829

Ir2 moved by -0.00325 -0.00072 -0.01463; energy -221.347934
O1 0.00960 0.05409 -0.07444
O2 -0.01402 -0.05287 -0.11034
O3 0.00094 0.00212 0.00350
O4 -0.03790 0.02227 -0.05461
O5 -0.00168 0.00255 -0.00421
O6 0.00125 -0.00090 0.00427
O7 -0.00305 -0.00196 0.00625
O8 -0.00199 0.00299 0.00210
O9 -0.05987 0.02684 -0.08597
O10 -0.00125 0.00295 0.00020
O11 -0.01785 -0.07099 -0.12605
O12 -0.00467 0.02563 -0.06696
O13 -0.00583 0.00021 0.00758
O14 0.00217 0.00045 0.00943
O15 -0.00285 0.00491 -0.00147
O16 0.00204 -0.00303 0.00592
O17 -0.00258 -0.00797 0.01052
O18 0.00912 0.00227 -0.01293
O19 -0.00935 0.00504 -0.01046
O20 -0.00123 -0.00655 0.00257
O21 -0.00030 -0.00255 0.00660
O22 -0.00111 -0.00468 -0.00271
O23 -0.00078 0.00023 0.00643
O24 -0.00280 -0.00271 0.00536
Ga1 0.00281 0.00093 -0.00807
Ga2 0.00273 -0.00275 -0.00779
Ga3 0.02457 -0.00651 0.03477
Ga4 -0.01269 0.03247 -0.02217
Ir1 0.00468 0.00526 -0.01442
Ir2 0.11651 -0.03907 0.55361
Ir3 0.00246 -0.00272 -0.00573
Ir4 0.01750 -0.02139 0.02666
Ir5 -0.01009 0.04070 -0.01942
Ir6 0.00106 0.00659 -0.01488
Pb1 0.00777 0.00129 -0.00878
Pb2 -0.00121 -0.00274 -0.00550
Pb3 0.01110 -0.00155 -0.00161
Pb4 -0.00602 -0.00263 -0.02581
Pb5 -0.00777 -0.00238 0.02668
Pb6 -0.00941 -0.00385 -0.02809

Ir3 moved by 0.01500 0.00003 0.00003; energy -221.347779
O1 0.01939 -0.00143 -0.00377
O2 -0.00088 0.00024 0.00323
O3 -0.00136 0.00357 0.00465
O4 0.00614 0.00294 -0.00700
O5 0.04907 0.01326 0.00897
O6 -0.00410 0.00281 0.00202
O7 0.04977 0.00390 0.01537
O8 -0.00114 0.00037 0.00058
O9 -0.00008 0.00089 -0.00107
O10 0.17159 -0.05118 0.01182
O11 -0.00037 0.00172 0.00152
O12 0.00071 -0.00228 0.00261
O13 0.00427 0.00632 -0.01105
O14 0.00467 -0.00479 -0.00225
O15 0.14345 0.03934 -0.07358
O16 0.00806 -0.00656 0.00148
O17 0.00075 -0.00026 0.00098
O18 0.00078 -0.00053 0.00082
O19 -0.00099 0.00020 0.00088
O20 0.00083 0.00330 -0.00210
O21 0.06700 0.02314 -0.02861
O22 -0.00174 -0.00026 0.00046
O23 -0.00187 0.00350 0.00070
O24 0.08774 -0.03720 0.02575
Ga1 0.00896 -0.02666 -0.01007
Ga2 0.00691 -0.00271 0.00030
Ga3 0.00313 -0.00145 -0.02355
Ga4 -0.00127 0.00138 -0.00348
Ir1 0.00279 -0.00112 -0.03388
Ir2 0.00285 0.00048 -0.00327
Ir3 -0.58383 0.04709 0.03407
Ir4 0.00196 0.00136 0.00056
Ir5 -0.06588 -0.02551 0.05102
Ir6 -0.03266 -0.01212 0.01788
Pb1 0.00097 -0.00010 -0.00035
Pb2 0.01735 0.01785 0.01583
Pb3 0.00100 -0.00247 -0.00003
Pb4 0.03801 0.00128 0.00174
Pb5 0.00243 0.00128 0.00227
Pb6 -0.00441 0.00042 -0.00146

Ir3 moved by -0.01500 -0.00003 -0.00003; energy -221.347803
O1 -0.01731 0.00200 0.00450
O2 0.00008 -0.00097 -0.00455
O3 0.00153 -0.00266 -0.00728
O4 -0.00847 -0.00401 0.00822
O5 -0.04683 -0.01460 -0.01000
O6 0.00312 -0.00243 -0.00211
O7 -0.05184 -0.00347 -0.01451
O8 0.00051 -0.00059 -0.00006
O9 0.00017 0.00083 0.00177
O10 -0.16328 0.04558 -0.00620
O11 -0.00070 -0.00055 -0.00352
O12 0.00198 0.00212 -0.00124
O13 -0.00699 -0.00628 0.00977
O14 -0.00349 0.00349 0.00425
O15 -0.14892 -0.04245 0.07390
O16 -0.00805 0.00478 -0.00223
O17 -0.00023 0.00038 -0.00136
O18 0.00134 0.00033 -0.00134
O19 0.00178 -0.00058 -0.00065
O20 -0.00310 -0.00219 0.00232
O21 -0.06340 -0.02069 0.02521
O22 0.00155 -0.00068 0.00226
O23 0.00294 -0.00266 0.00061
O24 -0.09685 0.04184 -0.02973
Ga1 -0.00730 0.02455 0.01079
Ga2 -0.00332 0.00210 0.00074
Ga3 -0.00477 0.00264 0.02323
Ga4 -0.00232 -0.00082 0.00227
Ir1 -0.00239 0.00014 0.03229
Ir2 -0.00144 -0.00167 0.00510
Ir3 0.58348 -0.04070 -0.03704
Ir4 -0.00224 0.00012 0.00040
Ir5 0.06959 0.02112 -0.04753
Ir6 0.03074 0.01399 -0.01992
Pb1 0.00047 0.00028 0.00046
Pb2 -0.01735 -0.01858 -0.01447
Pb3 -0.00216 0.00154 -0.00030
Pb4 -0.03668 0.00039 -0.00141
Pb5 -0.00285 -0.00106 -0.00392
Pb6 0.00298 -0.00059 0.00127

Ir3 moved by 0.00609 0.01371 0.00002; energy -221.347900
O1 0.00557 -0.00918 0.00325
O2 -0.00050 0.00327 -0.00106
O3 -0.00054 0.00574 0.00452
O4 0.00890 -0.00571 -0.00106
O5 0.02010 0.09654 0.05999
O6 -0.00214 0.00187 -0.00480
O7 0.00963 0.07780 0.04229
O8 -0.00090 0.00024 0.00051
O9 0.00293 0.00298 -0.00580
O10 0.04306 0.01699 0.01779
O11 -0.00080 0.00119 -0.00040
O12 0.00126 0.00238 0.00123
O13 0.00049 -0.00221 -0.00282
O14 -0.00105 0.00140 0.00057
O15 0.09562 0.05239 -0.03505
O16 0.00660 -0.00982 0.00093
O17 0.00490 0.00511 -0.00451
O18 0.00123 0.00344 0.00122
O19 -0.00012 0.00040 0.00511
O20 -0.00138 -0.00521 0.00180
O21 0.07149 0.09917 -0.06152
O22 -0.00070 -0.00133 -0.00078
O23 0.00262 -0.00545 0.00229
O24 -0.00846 0.05508 -0.00698
Ga1 -0.01851 0.02458 0.01324
Ga2 0.00434 0.00026 0.00319
Ga3 -0.01142 -0.02425 -0.01182
Ga4 -0.00246 0.00011 -0.00066
Ir1 -0.00421 -0.02572 -0.00792
Ir2 0.00172 -0.00168 0.00234
Ir3 -0.19587 -0.53426 0.03178
Ir4 0.00193 0.00210 -0.00111
Ir5 -0.04734 0.09504 -0.03738
Ir6 -0.02665 0.04254 -0.03135
Pb1 0.00132 -0.00002 0.00093
Pb2 0.02805 0.01503 0.01985
Pb3 -0.00148 0.02113 0.00347
Pb4 0.01467 0.00302 0.00510
Pb5 -0.00076 -0.00551 -0.00627
Pb6 -0.00114 0.00050 -0.00012

Ir3 moved by -0.00609 -0.01371 -0.00002; energy -221.347877
O1 -0.00383 0.01060 -0.00321
O2 -0.00047 -0.00407 -0.00018
O3 0.00066 -0.00480 -0.00720
O4 -0.01141 0.00488 0.00211
O5 -0.01820 -0.09521 -0.05611
O6 0.00131 -0.00150 0.00461
O7 -0.01120 -0.07964 -0.04493
O8 0.00032 -0.00045 -0.00004
O9 -0.00280 -0.00131 0.00648
O10 -0.04424 -0.01595 -0.01554
O11 -0.00029 -0.00002 -0.00159
O12 0.00146 -0.00248 0.00009
O13 -0.00323 0.00237 0.00151
O14 0.00216 -0.00259 0.00146
O15 -0.10086 -0.05633 0.03627
O16 -0.00660 0.00806 -0.00170
O17 -0.00442 -0.00502 0.00411
O18 0.00103 -0.00360 -0.00197
O19 0.00099 -0.00079 -0.00491
O20 -0.00090 0.00665 -0.00129
O21 -0.06527 -0.09269 0.05356
O22 0.00051 0.00045 0.00356
O23 -0.00153 0.00608 -0.00112
O24 0.00610 -0.05649 0.00662
Ga1 0.02042 -0.02602 -0.01229
Ga2 -0.00071 -0.00081 -0.00215
Ga3 0.00948 0.02568 0.01128
Ga4 -0.00108 0.00040 -0.00051
Ir1 0.00490 0.02453 0.00679
Ir2 -0.00024 0.00020 -0.00043
Ir3 0.19610 0.53948 -0.03619
Ir4 -0.00252 -0.00069 0.00236
Ir5 0.05028 -0.10439 0.04478
Ir6 0.02502 -0.04050 0.02889
Pb1 0.00012 0.00020 -0.00083
Pb2 -0.02819 -0.01563 -0.01851
Pb3 0.00040 -0.02191 -0.00354
Pb4 -0.01342 -0.00193 -0.00467
Pb5 0.00045 0.00586 0.00449
Pb6 -0.00030 -0.00062 -0.00006

Ir3 moved by 0.00325 0.00072 0.01463; energy -221.347349
O1 0.01063 0.00255 -0.00860
O2 0.00579 -0.00282 0.00133
O3 0.00224 0.00151 -0.00667
O4 -0.01508 -0.00692 -0.00796
O5 0.00096 0.05002 0.12973
O6 0.00280 0.00026 -0.00009
O7 0.00334 0.03452 0.10839
O8 0.00185 0.00129 -0.00402
O9 0.00341 -0.00101 -0.00592
O10 0.04824 -0.00227 0.04769
O11 -0.00255 0.00043 -0.00604
O12 0.00213 -0.00256 -0.00242
O13 -0.00277 0.00263 -0.00285
O14 -0.00214 0.00449 -0.00006
O15 -0.01331 0.02093 0.03436
O16 0.00053 -0.00120 -0.00240
O17 0.00407 0.00150 -0.00739
O18 0.00108 0.00673 -0.00508
O19 -0.00228 0.00010 -0.00414
O20 -0.00018 0.00255 0.00569
O21 -0.01728 -0.01688 0.07574
O22 0.00021 0.00003 -0.00107
O23 -0.00331 0.00332 0.01127
O24 0.05525 -0.03182 0.07662
Ga1 -0.02059 0.00500 -0.02406
Ga2 -0.00030 0.00084 0.00550
Ga3 -0.02938 -0.00081 0.04554
Ga4 -0.00297 0.00009 0.00790
Ir1 -0.02588 -0.00888 0.05645
Ir2 -0.00244 0.00664 0.00572
Ir3 -0.08910 0.00123 -0.63793
Ir4 -0.00112 -0.00390 0.00930
Ir5 0.03372 -0.06770 0.08437
Ir6 0.01536 -0.03713 0.01798
Pb1 0.00188 -0.00022 0.00578
Pb2 0.02306 0.01267 0.00081
Pb3 -0.00255 0.01891 -0.00554
Pb4 0.00875 0.00423 -0.01172
Pb5 0.00709 0.00198 0.00858
Pb6 0.00081 -0.00034 0.00521

Ir3 moved by -0.00325 -0.00072 -0.01463; energy -221.347375
O1 -0.00900 -0.00150 0.00889
O2 -0.00674 0.00212 -0.00249
O3 -0.00207 -0.00050 0.00396
O4 0.01301 0.00631 0.00857
O5 0.00002 -0.04371 -0.12163
O6 -0.00361 0.00009 -0.00017
O7 -0.00410 -0.03978 -0.11639
O8 -0.00237 -0.00145 0.00438
O9 -0.00344 0.00280 0.00666
O10 -0.04696 0.00124 -0.04484
O11 0.00143 0.00076 0.00391
O12 0.00058 0.00247 0.00368
O13 0.00007 -0.00254 0.00143
O14 0.00313 -0.00576 0.00203
O15 0.01257 -0.02134 -0.03673
O16 -0.00065 -0.00043 0.00167
O17 -0.00340 -0.00116 0.00689
O18 0.00112 -0.00715 0.00431
O19 0.00310 -0.00046 0.00438
O20 -0.00222 -0.00113 -0.00500
O21 0.02110 0.02067 -0.07872
O22 -0.00035 -0.00103 0.00361
O23 0.00437 -0.00255 -0.00985
O24 -0.06011 0.03394 -0.07849
Ga1 0.02243 -0.00638 0.02466
Ga2 0.00388 -0.00140 -0.00420
Ga3 0.02710 0.00241 -0.04562
Ga4 -0.00065 0.00049 -0.00892
Ir1 0.02668 0.00657 -0.05853
Ir2 0.00402 -0.00843 -0.00356
Ir3 0.08750 -0.00207 0.63692
Ir4 0.00056 0.00538 -0.00781
Ir5 -0.03074 0.06193 -0.07980
Ir6 -0.01707 0.03906 -0.02009
Pb1 -0.00043 0.00037 -0.00555
Pb2 -0.02291 -0.01318 0.00076
Pb3 0.00136 -0.02002 0.00515
Pb4 -0.00776 -0.00324 0.01201
Pb5 -0.00724 -0.00160 -0.01024
Pb6 -0.00222 0.00020 -0.00523

Pb1 moved by 0.01500 0.00003 0.00003; energy -221.351471
O1 -0.00126 -0.00299 0.00400
O2 -0.00465 0.00016 0.00175
O3 -0.00500 0.00350 -0.00338
O4 -0.00240 0.00169 -0.00389
O5 0.00184 -0.00042 -0.00297
O6 -0.00287 0.00131 0.00016
O7 -0.00209 0.00069 -0.00007
O8 0.00944 0.00398 -0.00090
O9 -0.01139 -0.00132 -0.00479
O10 0.00096 -0.00028 0.00241
O11 -0.00146 -0.00444 -0.00060
O12 0.04068 -0.00190 -0.00688
O13 -0.00337 -0.00372 0.00099
O14 0.01461 -0.00221 0.01780
O15 0.00012 -0.00029 -0.00177
O16 0.00073 0.00123 0.00216
O17 -0.01273 -0.00120 0.00324
O18 0.00205 -0.00359 -0.00485
O19 -0.00386 -0.00185 -0.00017
O20 -0.00086 -0.00022 -0.00055
O21 0.00142 0.00015 -0.00105
O22 -0.00500 -0.00740 0.00058
O23 0.00065 -0.00278 -0.00189
O24 0.00018 -0.00042 -0.00203
Ga1 0.00060 -0.00161 -0.00097
Ga2 0.00540 0.00158 -0.00274
Ga3 0.00396 0.00622 0.00990
Ga4 0.03438 0.00311 0.00069
Ir1 0.01638 -0.00508 0.00504
Ir2 0.02199 0.00916 -0.01149
Ir3 -0.00087 0.00101 0.00036
Ir4 -0.00275 0.01323 0.00604
Ir5 -0.00260 0.00074 0.00306
Ir6 -0.00412 0.01345 0.00800
Pb1 -0.09415 -0.00545 -0.00631
Pb2 0.00000 0.00037 -0.00051
Pb3 0.00089 -0.00279 0.00283
Pb4 -0.00027 0.00121 -0.00061
Pb5 -0.00318 -0.01033 -0.00984
Pb6 0.00854 -0.00247 -0.00072

Pb1 moved by -0.01500 -0.00003 -0.00003; energy -221.351469
O1 0.00275 0.00392 -0.00361
O2 0.00368 -0.00082 -0.00298
O3 0.00517 -0.00244 0.00072
O4 0.00079 -0.00239 0.00449
O5 0.00045 -0.00074 0.00261
O6 0.00209 -0.00099 -0.00043
O7 -0.00007 -0.00034 0.00065
O8 -0.00991 -0.00410 0.00118
O9 0.01149 0.00315 0.00552
O10 -0.00040 0.00033 0.00084
O11 0.00043 0.00551 -0.00144
O12 -0.03456 0.00138 0.00661
O13 0.00074 0.00385 -0.00238
O14 -0.01301 0.00099 -0.01454
O15 -0.00067 0.00026 -0.00146
O16 -0.00083 -0.00297 -0.00281
O17 0.01347 0.00146 -0.00393
O18 0.00018 0.00335 0.00418
O19 0.00472 0.00161 0.00040
O20 -0.00148 0.00138 0.00096
O21 0.00025 0.00048 0.00049
O22 0.00483 0.00651 0.00197
O23 0.00032 0.00351 0.00326
O24 -0.00170 -0.00052 0.00170
Ga1 0.00111 0.00021 0.00179
Ga2 -0.00182 -0.00237 0.00383
Ga3 -0.00561 -0.00502 -0.01093
Ga4 -0.03819 -0.00293 -0.00186
Ir1 -0.01628 0.00357 -0.00595
Ir2 -0.02037 -0.01062 0.01346
Ir3 -0.00136 -0.00009 -0.00187
Ir4 0.00210 -0.01181 -0.00454
Ir5 0.00481 -0.00163 -0.00159
Ir6 0.00264 -0.01192 -0.01030
Pb1 0.09173 0.00634 0.00735
Pb2 0.00034 -0.00070 0.00221
Pb3 -0.00208 0.00161 -0.00334
Pb4 0.00148 -0.00001 0.00106
Pb5 0.00271 0.01055 0.00803
Pb6 -0.00998 0.00247 0.00064

Pb1 moved by 0.00609 0.01371 0.00002; energy -221.351272
O1 0.00005 0.00055 0.00053
O2 -0.00157 0.00085 0.00042
O3 0.00227 -0.00355 -0.00001
O4 -0.00266 -0.00018 -0.00237
O5 0.00153 -0.00073 -0.00149
O6 -0.00121 -0.00100 0.00136
O7 -0.00134 -0.00001 0.00061
O8 0.00123 0.06628 0.00808
O9 -0.00885 0.00329 -0.00540
O10 0.00005 -0.00011 0.00185
O11 -0.00691 -0.00004 0.00219
O12 0.01613 0.00857 -0.00447
O13 -0.00272 -0.00267 -0.00413
O14 0.00742 0.00675 0.01304
O15 -0.00019 0.00014 -0.00135
O16 0.00090 -0.00148 -0.00494
O17 -0.00655 0.00129 0.00211
O18 -0.00305 -0.00905 0.00204
O19 0.00108 -0.00661 0.00220
O20 -0.00071 0.00015 -0.00059
O21 0.00041 0.00097 -0.00026
O22 -0.00955 -0.01399 -0.00032
O23 -0.00047 0.00033 0.00132
O24 -0.00066 -0.00043 -0.00093
Ga1 0.00104 0.00125 0.00122
Ga2 0.00548 0.02400 0.01000
Ga3 0.00270 0.00526 0.00485
Ga4 0.01658 0.00219 0.00321
Ir1 0.00479 -0.00324 -0.00292
Ir2 0.01286 -0.00797 -0.00535
Ir3 -0.00119 0.00066 -0.00053
Ir4 0.02058 0.03763 -0.01850
Ir5 0.00010 0.00037 0.00129
Ir6 0.00210 -0.00100 0.00565
Pb1 -0.04252 -0.11334 -0.01178
Pb2 0.00068 0.00240 -0.00113
Pb3 -0.00131 -0.00172 -0.00121
Pb4 0.00036 0.00046 0.00018
Pb5 -0.00773 0.00189 0.00340
Pb6 0.00082 0.00184 0.00212

Pb1 moved by -0.00609 -0.01371 -0.00002; energy -221.351294
O1 0.00146 0.00045 -0.00022
O2 0.00059 -0.00151 -0.00174
O3 -0.00198 0.00446 -0.00262
O4 0.00100 -0.00043 0.00302
O5 0.00078 -0.00046 0.00109
O6 0.00045 0.00130 -0.00165
O7 -0.00083 0.00033 0.00000
O8 -0.00155 -0.05980 -0.00752
O9 0.00909 -0.00163 0.00618
O10 0.00049 0.00016 0.00138
O11 0.00579 0.00124 -0.00416
O12 -0.01289 -0.00877 0.00551
O13 0.00000 0.00281 0.00263
O14 -0.00634 -0.00796 -0.01082
O15 -0.00038 -0.00017 -0.00189
O16 -0.00097 -0.00025 0.00420
O17 0.00723 -0.00109 -0.00260
O18 0.00523 0.00872 -0.00256
O19 -0.00015 0.00619 -0.00189
O20 -0.00163 0.00103 0.00101
O21 0.00125 -0.00033 -0.00031
O22 0.00957 0.01309 0.00297
O23 0.00146 0.00042 0.00002
O24 -0.00086 -0.00049 0.00058
Ga1 0.00066 -0.00262 -0.00037
Ga2 -0.00204 -0.02440 -0.00846
Ga3 -0.00442 -0.00383 -0.00579
Ga4 -0.02073 -0.00140 -0.00454
Ir1 -0.00470 0.00188 0.00169
Ir2 -0.01136 0.00595 0.00758
Ir3 -0.00105 0.00027 -0.00097
Ir4 -0.02083 -0.03582 0.01936
Ir5 0.00219 -0.00130 0.00014
Ir6 -0.00362 0.00238 -0.00788
Pb1 0.04322 0.10657 0.01198
Pb2 -0.00032 -0.00271 0.00290
Pb3 0.00009 0.00052 0.00073
Pb4 0.00086 0.00072 0.00031
Pb5 0.00741 -0.00137 -0.00503
Pb6 -0.00217 -0.00209 -0.00223

Pb1 moved by 0.00325 0.00072 0.01463; energy -221.351360
O1 -0.00026 0.00225 -0.00248
O2 -0.00170 0.00104 -0.00524
O3 -0.00291 0.00075 0.00258
O4 -0.00006 0.00638 -0.00437
O5 0.00112 -0.00224 -0.00636
O6 -0.00599 0.00476 -0.00155
O7 -0.00129 0.00198 -0.00472
O8 0.00014 0.00834 0.01353
O9 -0.00761 0.00018 -0.00163
O10 0.00010 -0.00188 -0.00024
O11 0.00103 0.00077 0.00346
O12 -0.00442 -0.00110 0.01135
O13 -0.00347 -0.00476 0.00064
O14 0.02302 0.00052 0.05283
O15 -0.00059 -0.00214 -0.00315
O16 0.00027 -0.00309 -0.00216
O17 -0.00515 -0.00043 0.00764
O18 0.00072 -0.00469 -0.00353
O19 0.00139 -0.00461 0.00115
O20 -0.00029 -0.00029 -0.00341
O21 0.00148 0.00351 -0.00400
O22 -0.00313 -0.00390 0.00632
O23 0.00065 -0.00404 -0.00950
O24 0.00060 0.00173 -0.00641
Ga1 -0.00125 -0.00072 0.00565
Ga2 0.00360 0.00404 -0.00970
Ga3 0.00282 0.00709 0.01115
Ga4 0.00510 0.00551 -0.01715
Ir1 0.02802 -0.01848 0.00741
Ir2 0.00122 -0.01417 0.00896
Ir3 -0.00148 0.00170 0.00518
Ir4 0.00066 0.00382 -0.00299
Ir5 -0.00100 0.00037 0.00673
Ir6 -0.00052 0.02125 0.02846
Pb1 -0.02771 -0.01620 -0.10466
Pb2 0.00088 -0.00154 0.00460
Pb3 0.00164 -0.00352 0.00907
Pb4 -0.00050 0.00089 0.00540
Pb5 -0.00563 0.00876 0.00738
Pb6 0.00054 0.00217 -0.00623

Pb1 moved by -0.00325 -0.00072 -0.01463; energy -221.351381
O1 0.00179 -0.00126 0.00278
O2 0.00072 -0.00170 0.00387
O3 0.00307 0.00026 -0.00511
O4 -0.00159 -0.00702 0.00491
O5 0.00123 0.00109 0.00598
O6 0.00510 -0.00437 0.00130
O7 -0.00091 -0.00159 0.00530
O8 -0.00068 -0.00875 -0.01310
O9 0.00753 0.00166 0.00211
O10 0.00045 0.00190 0.00346
O11 -0.00203 0.00040 -0.00551
O12 0.00748 0.00093 -0.00999
O13 0.00073 0.00480 -0.00195
O14 -0.01941 -0.00173 -0.04606
O15 0.00003 0.00208 -0.00010
O16 -0.00034 0.00131 0.00149
O17 0.00562 0.00059 -0.00801
O18 0.00150 0.00441 0.00282
O19 -0.00053 0.00428 -0.00094
O20 -0.00203 0.00145 0.00378
O21 0.00018 -0.00283 0.00340
O22 0.00299 0.00297 -0.00375
O23 0.00035 0.00467 0.01073
O24 -0.00208 -0.00265 0.00599
Ga1 0.00291 -0.00066 -0.00478
Ga2 0.00000 -0.00464 0.01065
Ga3 -0.00463 -0.00581 -0.01201
Ga4 -0.00875 -0.00495 0.01591
Ir1 -0.02720 0.01672 -0.00847
Ir2 0.00026 0.01230 -0.00661
Ir3 -0.00075 -0.00077 -0.00667
Ir4 -0.00120 -0.00246 0.00453
Ir5 0.00324 -0.00131 -0.00520
Ir6 -0.00090 -0.01927 -0.03011
Pb1 0.02608 0.01688 0.09971
Pb2 -0.00055 0.00117 -0.00286
Pb3 -0.00287 0.00237 -0.00953
Pb4 0.00170 0.00031 -0.00487
Pb5 0.00539 -0.00843 -0.00903
Pb6 -0.00192 -0.00231 0.00597

Pb2 moved by 0.01500 0.00003 0.00003; energy -221.351222
O1 -0.00097 0.00166 -0.00063
O2 0.00082 -0.00086 -0.00005
O3 -0.00398 0.00271 -0.00386
O4 0.00123 -0.00014 -0.00132
O5 0.00116 -0.00766 -0.00562
O6 0.02355 -0.00169 0.01189
O7 0.00020 -0.00495 -0.00009
O8 0.00034 0.00009 -0.00167
O9 -0.00023 0.00133 -0.00061
O10 -0.00471 -0.00069 0.00352
O11 0.00063 0.00038 -0.00072
O12 0.00193 0.00032 -0.00052
O13 0.00785 -0.00670 -0.00063
O14 -0.00909 -0.00349 -0.00187
O15 -0.00400 -0.00503 -0.00544
O16 -0.00434 -0.00689 -0.00063
O17 -0.00331 0.00106 0.00120
O18 0.00077 -0.00008 -0.00234
O19 0.00090 0.00005 -0.00139
O20 -0.00876 0.00780 -0.00319
O21 0.00096 -0.00143 0.00180
O22 0.00100 -0.00074 -0.00380
O23 0.01137 -0.00560 0.00038
O24 -0.00868 -0.01240 0.00023
Ga1 0.05475 0.00611 -0.00688
Ga2 0.01274 0.01384 0.02699
Ga3 -0.00202 0.00265 0.00406
Ga4 -0.00162 -0.00105 0.00208
Ir1 0.04179 -0.00679 -0.01216
Ir2 0.00093 -0.00218 0.00257
Ir3 0.01623 0.02388 0.01809
Ir4 -0.00198 0.00107 0.00412
Ir5 0.00376 -0.00235 0.00768
Ir6 0.00530 0.03792 0.00344
Pb1 0.00055 0.00071 0.00084
Pb2 -0.12539 -0.01905 -0.01639
Pb3 -0.00538 0.00333 -0.01037
Pb4 -0.00103 -0.00836 -0.00371
Pb5 0.00048 0.00025 -0.00033
Pb6 -0.00379 -0.00703 -0.00467

Pb2 moved by -0.01500 -0.00003 -0.00003; energy -221.351197
O1 0.00245 -0.00074 0.00101
O2 -0.00181 0.00020 -0.00123
O3 0.00416 -0.00172 0.00128
O4 -0.00288 -0.00049 0.00188
O5 0.00120 0.00636 0.00508
O6 -0.02898 0.00292 -0.01387
O7 -0.00086 0.00541 0.00058
O8 -0.00095 -0.00027 0.00209
O9 0.00029 0.00044 0.00131
O10 0.00534 0.00070 -0.00035
O11 -0.00168 0.00079 -0.00133
O12 0.00078 -0.00044 0.00189
O13 -0.01076 0.00659 -0.00084
O14 0.01019 0.00217 0.00389
O15 0.00357 0.00498 0.00239
O16 0.00424 0.00527 -0.00003
O17 0.00387 -0.00093 -0.00158
O18 0.00143 -0.00027 0.00174
O19 -0.00006 -0.00041 0.00164
O20 0.00639 -0.00643 0.00348
O21 0.00068 0.00203 -0.00240
O22 -0.00124 -0.00022 0.00639
O23 -0.01137 0.00529 0.00134
O24 0.00720 0.01136 -0.00056
Ga1 -0.05340 -0.00810 0.00805
Ga2 -0.00901 -0.01472 -0.02618
Ga3 0.00030 -0.00132 -0.00491
Ga4 -0.00197 0.00161 -0.00330
Ir1 -0.04137 0.00548 0.01056
Ir2 0.00061 0.00049 -0.00041
Ir3 -0.01842 -0.02242 -0.01911
Ir4 0.00159 0.00047 -0.00287
Ir5 -0.00152 0.00143 -0.00608
Ir6 -0.00666 -0.03587 -0.00561
Pb1 0.00089 -0.00054 -0.00065
Pb2 0.12988 0.01895 0.01965
Pb3 0.00420 -0.00441 0.00975
Pb4 0.00232 0.00942 0.00416
Pb5 -0.00081 0.00008 -0.00138
Pb6 0.00213 0.00688 0.00456

Pb2 moved by 0.00609 0.01371 0.00002; energy -221.351345
O1 -0.00298 0.00249 -0.00024
O2 -0.00053 -0.00106 -0.00365
O3 -0.00108 0.00249 -0.00177
O4 0.00163 0.00113 -0.00153
O5 0.00049 -0.00693 -0.00436
O6 -0.00699 0.01015 -0.00081
O7 -0.00692 -0.00381 -0.00006
O8 -0.00029 -0.00046 -0.00394
O9 -0.00033 0.00082 -0.00061
O10 -0.00320 0.00059 0.00183
O11 -0.00158 -0.00003 -0.00449
O12 0.00135 -0.00008 -0.00012
O13 0.00417 0.01379 0.01718
O14 -0.00708 -0.00949 -0.00132
O15 -0.00624 -0.00338 -0.00653
O16 -0.00380 -0.00334 0.00006
O17 -0.00206 -0.00417 0.00274
O18 0.00064 0.00071 -0.00226
O19 0.00011 0.00110 -0.00145
O20 -0.00461 -0.00071 0.00066
O21 0.00185 -0.00302 0.00223
O22 0.00003 0.00203 -0.00141
O23 0.01250 0.00916 -0.00451
O24 -0.01166 -0.01217 0.00512
Ga1 0.03670 -0.00897 0.00077
Ga2 0.01917 -0.00344 0.01853
Ga3 -0.00069 0.00256 0.00426
Ga4 -0.00158 -0.00057 0.00035
Ir1 0.02133 0.00096 -0.01088
Ir2 0.00068 0.00114 0.00405
Ir3 0.02280 0.01781 0.01496
Ir4 -0.00065 -0.00200 0.00449
Ir5 0.00323 -0.00742 0.00527
Ir6 0.02366 0.07050 -0.00475
Pb1 0.00113 0.00267 -0.00111
Pb2 -0.06764 -0.08897 -0.02460
Pb3 -0.00373 0.00491 -0.01584
Pb4 -0.00659 0.01250 0.00535
Pb5 0.00017 -0.00053 0.00045
Pb6 -0.01148 0.00300 0.00795

Pb2 moved by -0.00609 -0.01371 -0.00002; energy -221.351325
O1 0.00449 -0.00156 0.00060
O2 -0.00047 0.00041 0.00234
O3 0.00122 -0.00147 -0.00086
O4 -0.00327 -0.00177 0.00208
O5 0.00184 0.00578 0.00393
O6 0.00590 -0.00987 0.00054
O7 0.00499 0.00423 0.00066
O8 -0.00030 0.00027 0.00438
O9 0.00040 0.00095 0.00129
O10 0.00367 -0.00056 0.00144
O11 0.00050 0.00119 0.00239
O12 0.00136 -0.00002 0.00146
O13 -0.00761 -0.01577 -0.02035
O14 0.00794 0.00832 0.00344
O15 0.00575 0.00339 0.00342
O16 0.00375 0.00152 -0.00072
O17 0.00265 0.00436 -0.00322
O18 0.00156 -0.00103 0.00167
O19 0.00073 -0.00146 0.00168
O20 0.00240 0.00184 -0.00022
O21 -0.00019 0.00370 -0.00279
O22 -0.00022 -0.00306 0.00393
O23 -0.01327 -0.01028 0.00685
O24 0.01013 0.01133 -0.00539
Ga1 -0.03528 0.00774 0.00000
Ga2 -0.01561 0.00307 -0.01738
Ga3 -0.00100 -0.00123 -0.00509
Ga4 -0.00202 0.00112 -0.00147
Ir1 -0.02062 -0.00279 0.00967
Ir2 0.00084 -0.00284 -0.00184
Ir3 -0.02449 -0.01690 -0.01617
Ir4 0.00027 0.00357 -0.00323
Ir5 -0.00107 0.00648 -0.00382
Ir6 -0.02530 -0.06919 0.00216
Pb1 0.00030 -0.00252 0.00126
Pb2 0.07032 0.09254 0.02692
Pb3 0.00257 -0.00607 0.01546
Pb4 0.00755 -0.01120 -0.00479
Pb5 -0.00051 0.00086 -0.00215
Pb6 0.01006 -0.00310 -0.00807

Pb2 moved by 0.00325 0.00072 0.01463; energy -221.351528
O1 0.00203 0.00273 -0.00304
O2 0.00085 -0.00170 -0.00333
O3 -0.00143 0.00305 -0.00140
O4 0.00024 0.00019 -0.00447
O5 0.00018 -0.00030 -0.00089
O6 0.01781 -0.00327 0.01421
O7 -0.01474 -0.00463 0.00515
O8 0.00054 0.00082 -0.00419
O9 -0.00043 0.00212 -0.00317
O10 0.00054 -0.00098 0.00181
O11 -0.00197 -0.00029 -0.00651
O12 0.00267 -0.00011 -0.00286
O13 0.00334 0.01142 0.02771
O14 -0.00376 0.00204 0.00335
O15 -0.00491 -0.00231 0.00155
O16 -0.00191 -0.00523 0.00475
O17 -0.00331 -0.00349 0.00059
O18 0.00112 0.00088 -0.00474
O19 -0.00046 0.00045 -0.00424
O20 -0.00519 0.00086 -0.00056
O21 0.00155 -0.00244 0.00548
O22 -0.00250 -0.00108 -0.00957
O23 -0.00813 -0.01222 0.01891
O24 -0.00781 -0.01172 0.00840
Ga1 0.01151 0.00474 -0.01535
Ga2 0.02615 0.00987 0.02253
Ga3 -0.00168 0.00384 0.00838
Ga4 0.00054 -0.00166 0.00598
Ir1 0.01814 -0.00388 -0.00856
Ir2 -0.00040 -0.00164 0.00823
Ir3 0.01842 0.02000 -0.00037
Ir4 -0.00285 0.00041 0.01031
Ir5 0.00484 -0.00841 0.01150
Ir6 0.01390 0.02506 -0.03125
Pb1 -0.00060 -0.00122 0.00430
Pb2 -0.04479 -0.02733 -0.07678
Pb3 -0.00480 -0.00718 0.00650
Pb4 -0.00264 0.00423 -0.00062
Pb5 0.00047 0.00131 0.00309
Pb6 -0.01055 0.00705 0.00919

Pb2 moved by -0.00325 -0.00072 -0.01463; energy -221.351496
O1 -0.00051 -0.00177 0.00339
O2 -0.00181 0.00101 0.00206
O3 0.00164 -0.00206 -0.00125
O4 -0.00190 -0.00081 0.00507
O5 0.00212 -0.00084 0.00056
O6 -0.01998 0.00386 -0.01458
O7 0.01257 0.00496 -0.00436
O8 -0.00112 -0.00097 0.00463
O9 0.00049 -0.00037 0.00386
O10 0.00000 0.00104 0.00146
O11 0.00088 0.00147 0.00441
O12 0.00005 0.00000 0.00419
O13 -0.00663 -0.01329 -0.03034
O14 0.00484 -0.00320 -0.00140
O15 0.00438 0.00235 -0.00438
O16 0.00184 0.00346 -0.00548
O17 0.00397 0.00371 -0.00112
O18 0.00105 -0.00120 0.00413
O19 0.00133 -0.00081 0.00448
O20 0.00280 0.00032 0.00100
O21 0.00009 0.00300 -0.00599
O22 0.00239 0.00008 0.01228
O23 0.00894 0.01267 -0.01763
O24 0.00638 0.01081 -0.00865
Ga1 -0.00966 -0.00606 0.01615
Ga2 -0.02304 -0.01069 -0.02157
Ga3 0.00001 -0.00236 -0.00912
Ga4 -0.00422 0.00230 -0.00712
Ir1 -0.01792 0.00218 0.00747
Ir2 0.00193 -0.00007 -0.00604
Ir3 -0.02030 -0.01870 -0.00136
Ir4 0.00252 0.00105 -0.00910
Ir5 -0.00244 0.00727 -0.00985
Ir6 -0.01544 -0.02323 0.02914
Pb1 0.00208 0.00139 -0.00406
Pb2 0.04703 0.02891 0.07929
Pb3 0.00347 0.00585 -0.00702
Pb4 0.00383 -0.00304 0.00099
Pb5 -0.00083 -0.00096 -0.00479
Pb6 0.00922 -0.00729 -0.00931

Pb3 moved by 0.01500 0.00003 0.00003; energy -221.351422
O1 0.03624 -0.00517 -0.00300
O2 -0.00213 -0.00561 -0.00171
O3 0.00056 0.00066 -0.00070
O4 -0.00247 -0.00539 -0.00049
O5 0.01243 0.00549 -0.00042
O6 -0.00012 0.00098 -0.00087
O7 -0.00154 0.00048 0.00135
O8 -0.00076 0.00053 -0.00068
O9 -0.00216 0.00160 -0.00027
O10 -0.00479 0.00054 0.00193
O11 -0.00416 0.00337 0.00302
O12 -0.00198 -0.00499 0.00485
O13 -0.00057 0.00056 -0.00281
O14 0.00074 -0.00284 -0.00144
O15 -0.00698 0.00259 -0.00214
O16 0.00006 -0.00129 -0.00045
O17 0.00042 -0.00056 0.00007
O18 -0.00072 0.00084 -0.00149
O19 0.00011 -0.00221 -0.00197
O20 -0.00880 0.00009 0.00055
O21 0.00003 0.00025 0.00326
O22 0.00082 -0.00286 -0.00209
O23 0.01445 -0.00263 0.00867
O24 -0.00214 -0.00234 -0.00161
Ga1 0.00755 -0.00306 0.00586
Ga2 0.00178 -0.00099 0.00245
Ga3 -0.00326 0.01068 -0.00005
Ga4 -0.00343 0.00297 -0.00072
Ir1 0.00050 -0.00078 -0.00263
Ir2 0.02498 0.01215 -0.01669
Ir3 0.00040 -0.00112 -0.00286
Ir4 0.00259 0.00382 0.01154
Ir5 0.03853 -0.00153 0.00097
Ir6 -0.00347 0.00989 0.00597
Pb1 0.00220 -0.00135 0.00216
Pb2 -0.00467 -0.00155 -0.00222
Pb3 -0.09806 -0.00411 -0.00240
Pb4 0.01121 -0.00039 0.00146
Pb5 -0.00184 -0.00676 -0.00346
Pb6 -0.00159 0.00003 -0.00097

Pb3 moved by -0.01500 -0.00003 -0.00003; energy -221.351422
O1 -0.03891 0.00685 0.00443
O2 0.00111 0.00504 0.00042
O3 -0.00037 0.00033 -0.00194
O4 0.00124 0.00460 0.00136
O5 -0.01014 -0.00653 0.00007
O6 -0.00074 -0.00056 0.00057
O7 -0.00060 -0.00022 -0.00084
O8 0.00019 -0.00070 0.00112
O9 0.00212 0.00015 0.00103
O10 0.00536 -0.00047 0.00129
O11 0.00310 -0.00222 -0.00517
O12 0.00474 0.00495 -0.00357
O13 -0.00211 -0.00045 0.00139
O14 0.00034 0.00160 0.00342
O15 0.00649 -0.00259 -0.00115
O16 -0.00017 -0.00050 -0.00030
O17 0.00019 0.00077 -0.00057
O18 0.00292 -0.00130 0.00093
O19 0.00075 0.00185 0.00221
O20 0.00645 0.00102 -0.00005
O21 0.00163 0.00036 -0.00383
O22 -0.00097 0.00182 0.00461
O23 -0.01365 0.00339 -0.00807
O24 0.00061 0.00140 0.00126
Ga1 -0.00567 0.00172 -0.00516
Ga2 0.00182 0.00041 -0.00118
Ga3 0.00183 -0.00920 -0.00090
Ga4 -0.00018 -0.00238 -0.00042
Ir1 -0.00016 -0.00078 0.00145
Ir2 -0.02365 -0.01418 0.01927
Ir3 -0.00276 0.00225 0.00160
Ir4 -0.00302 -0.00215 -0.01014
Ir5 -0.03616 0.00087 0.00056
Ir6 0.00186 -0.00792 -0.00793
Pb1 -0.00077 0.00152 -0.00197
Pb2 0.00492 0.00111 0.00401
Pb3 0.10064 0.00181 0.00068
Pb4 -0.01001 0.00144 -0.00111
Pb5 0.00152 0.00713 0.00174
Pb6 0.00016 -0.00020 0.00089

Pb3 moved by 0.00609 0.01371 0.00002; energy -221.351051
O1 0.01655 0.00210 -0.00317
O2 -0.00742 -0.00350 0.00098
O3 0.00057 0.00026 -0.00186
O4 -0.00564 -0.00046 -0.00119
O5 0.00716 0.08855 0.00343
O6 0.00066 -0.00002 -0.00007
O7 0.00021 -0.00532 -0.00664
O8 -0.00107 0.00016 0.00008
O9 -0.00613 0.00025 0.00603
O10 0.00035 -0.00003 -0.00034
O11 -0.00246 0.00168 0.00019
O12 -0.00040 -0.00270 0.00018
O13 -0.00094 0.00117 -0.00079
O14 0.00023 0.00075 0.00185
O15 -0.00799 -0.00219 -0.00478
O16 0.00035 -0.00059 0.00031
O17 0.00035 0.00021 0.00010
O18 0.00211 -0.00513 0.00213
O19 0.00004 -0.00428 -0.00222
O20 -0.00389 0.00067 -0.00004
O21 -0.00119 -0.00285 0.00098
O22 0.00002 -0.00205 -0.00010
O23 0.00467 0.00858 0.00560
O24 0.00211 -0.00296 -0.00431
Ga1 -0.00182 -0.00032 -0.00136
Ga2 0.00136 -0.00034 0.00104
Ga3 0.01681 0.03198 -0.01310
Ga4 -0.00066 0.00426 -0.00085
Ir1 -0.00120 -0.00040 0.00080
Ir2 0.01492 -0.00411 -0.00586
Ir3 -0.00237 0.02199 0.01580
Ir4 0.00525 0.00295 0.00622
Ir5 0.01695 0.00121 0.00419
Ir6 0.00020 -0.00448 0.00469
Pb1 -0.00067 -0.00072 -0.00137
Pb2 0.00171 0.00315 -0.00752
Pb3 -0.04324 -0.14134 -0.00508
Pb4 0.00403 0.00147 0.00376
Pb5 -0.00908 0.01280 0.00256
Pb6 -0.00052 -0.00041 -0.00028

Pb3 moved by -0.00609 -0.01371 -0.00002; energy -221.351035
O1 -0.01565 -0.00101 0.00365
O2 0.00656 0.00281 -0.00231
O3 -0.00038 0.00073 -0.00078
O4 0.00383 -0.00024 0.00175
O5 -0.00462 -0.09771 -0.00421
O6 -0.00151 0.00042 -0.00022
O7 -0.00240 0.00570 0.00723
O8 0.00050 -0.00033 0.00036
O9 0.00620 0.00146 -0.00540
O10 0.00020 0.00008 0.00357
O11 0.00135 -0.00049 -0.00225
O12 0.00308 0.00251 0.00120
O13 -0.00174 -0.00104 -0.00061
O14 0.00084 -0.00198 0.00015
O15 0.00730 0.00218 0.00161
O16 -0.00043 -0.00119 -0.00105
O17 0.00025 -0.00002 -0.00059
O18 0.00007 0.00485 -0.00274
O19 0.00082 0.00392 0.00241
O20 0.00152 0.00049 0.00046
O21 0.00289 0.00347 -0.00154
O22 -0.00020 0.00106 0.00268
O23 -0.00359 -0.00803 -0.00432
O24 -0.00365 0.00204 0.00404
Ga1 0.00367 -0.00112 0.00228
Ga2 0.00224 -0.00025 0.00019
Ga3 -0.01866 -0.03103 0.01256
Ga4 -0.00298 -0.00368 -0.00025
Ir1 0.00156 -0.00116 -0.00202
Ir2 -0.01338 0.00269 0.00795
Ir3 0.00016 -0.02122 -0.01749
Ir4 -0.00556 -0.00147 -0.00488
Ir5 -0.01418 -0.00245 -0.00255
Ir6 -0.00174 0.00648 -0.00674
Pb1 0.00212 0.00090 0.00154
Pb2 -0.00147 -0.00359 0.00915
Pb3 0.04217 0.14870 0.00462
Pb4 -0.00290 -0.00024 -0.00336
Pb5 0.00861 -0.01249 -0.00424
Pb6 -0.00093 0.00025 0.00015

Pb3 moved by 0.00325 0.00072 0.01463; energy -221.351378
O1 -0.00507 -0.00153 0.00883
O2 -0.00105 -0.00191 0.00355
O3 0.00081 0.00050 -0.00455
O4 -0.00424 -0.00769 0.00366
O5 0.00305 0.01319 0.01469
O6 -0.00291 0.00400 -0.00446
O7 0.00005 0.00209 0.00285
O8 -0.00118 0.00004 -0.00421
O9 0.00288 0.00644 -0.00416
O10 -0.00350 0.00435 0.00426
O11 -0.00285 0.00125 -0.00354
O12 0.00218 -0.00147 -0.00057
O13 0.00089 -0.00067 -0.00770
O14 -0.00030 -0.00611 -0.00879
O15 -0.00179 0.00034 0.00121
O16 -0.00144 -0.00238 -0.00518
O17 0.00192 0.00062 -0.00388
O18 0.00068 0.00012 0.00241
O19 0.00010 -0.00097 -0.00118
O20 -0.00519 0.00139 0.00322
O21 -0.00110 -0.00564 0.00063
O22 0.00049 -0.00107 -0.00378
O23 0.02140 -0.00241 0.05054
O24 0.00026 -0.00536 -0.00107
Ga1 0.01936 -0.00977 0.00856
Ga2 0.00193 -0.00082 0.00955
Ga3 0.00008 -0.00196 -0.00754
Ga4 -0.00448 -0.00043 0.00766
Ir1 -0.00071 -0.00216 0.00272
Ir2 -0.00080 -0.00119 0.00017
Ir3 -0.00077 0.00493 -0.00573
Ir4 0.00458 0.00442 0.01001
Ir5 0.01086 0.00390 -0.01142
Ir6 -0.00242 0.02442 0.02539
Pb1 0.00395 -0.00263 0.00915
Pb2 -0.01037 -0.01249 0.00930
Pb3 -0.02283 -0.01388 -0.10074
Pb4 0.00407 0.00370 -0.00334
Pb5 -0.00485 0.00659 -0.00153
Pb6 -0.00170 0.00021 0.00503

Pb3 moved by -0.00325 -0.00072 -0.01463; energy -221.351360
O1 0.00644 0.00255 -0.00867
O2 -0.00001 0.00123 -0.00483
O3 -0.00063 0.00047 0.00194
O4 0.00288 0.00703 -0.00292
O5 -0.00073 -0.01406 -0.01513
O6 0.00208 -0.00366 0.00423
O7 -0.00224 -0.00181 -0.00240
O8 0.00055 -0.00026 0.00468
O9 -0.00279 -0.00465 0.00491
O10 0.00407 -0.00438 -0.00104
O11 0.00176 -0.00005 0.00155
O12 0.00050 0.00133 0.00200
O13 -0.00360 0.00080 0.00638
O14 0.00137 0.00497 0.01090
O15 0.00116 -0.00041 -0.00445
O16 0.00138 0.00062 0.00448
O17 -0.00132 -0.00043 0.00342
O18 0.00150 -0.00053 -0.00294
O19 0.00078 0.00062 0.00148
O20 0.00297 -0.00023 -0.00286
O21 0.00278 0.00634 -0.00125
O22 -0.00067 0.00007 0.00640
O23 -0.02223 0.00375 -0.05438
O24 -0.00173 0.00452 0.00071
Ga1 -0.01798 0.00855 -0.00786
Ga2 0.00166 0.00026 -0.00838
Ga3 -0.00161 0.00352 0.00646
Ga4 0.00084 0.00101 -0.00885
Ir1 0.00107 0.00060 -0.00392
Ir2 0.00245 -0.00038 0.00175
Ir3 -0.00153 -0.00399 0.00451
Ir4 -0.00479 -0.00279 -0.00881
Ir5 -0.00845 -0.00491 0.01301
Ir6 0.00080 -0.02298 -0.02797
Pb1 -0.00248 0.00276 -0.00900
Pb2 0.01093 0.01238 -0.00769
Pb3 0.02310 0.01129 0.10615
Pb4 -0.00294 -0.00252 0.00390
Pb5 0.00442 -0.00625 -0.00027
Pb6 0.00027 -0.00038 -0.00520
```

The force constants are Φ(iα, jβ) = −ΔF(jβ)/Δu(iα), with the forces at rest taken off. In the first cell the force on O1 changes by -0.24610 eV/Å along its shift, so its spring that way is 0.24610/0.015 = 16.407 eV/Å² from this one sense. The two senses are averaged, and symmetry supplies the other atoms.

An exact Φ is symmetric, and each row sums to zero over the atoms, since moving the whole crystal costs nothing. The raw one is asymmetric by 0.0011 eV/Å² in root mean square and 0.02 at most, and its sums miss zero by up to 0.0016. Both faults were taken out. That repair, weighted by the masses and applied to a mode's eigenvector, measures the mode's noise, which is taken as no less than the root-mean-square asymmetry divided by the mode's mean mass, weighted by the squared displacements. For the lowest mode its size is 2.97e-05 eV/Å²/amu, which is worth 521.47 × √2.97e-05 = 2.8 cm⁻¹. A mode whose frequency is under its own noise can't be told from zero.

Each site's own block of Φ gives the springs that hold it when all other atoms stand still, and the frequencies at which it would rattle alone:

| Site | Atoms | Principal springs (eV/Å²) | Lone frequencies (cm⁻¹) |
| --- | --- | --- | --- |
| O1 | 2 | 4.52 16.92 20.94 | 277 536 597 |
| O2 | 2 | 7.12 11.64 16.95 | 348 445 537 |
| O3 | 2 | 11.67 12.34 17.84 | 445 458 551 |
| O4 | 2 | 12.28 14.53 16.44 | 457 497 529 |
| O5 | 2 | 4.70 16.20 18.82 | 283 525 566 |
| O6 | 2 | 8.36 9.91 21.34 | 377 410 602 |
| O7 | 2 | 12.41 15.75 19.89 | 459 517 581 |
| O8 | 2 | 4.26 14.45 19.67 | 269 496 578 |
| O9 | 2 | 10.79 13.17 16.28 | 428 473 526 |
| O10 | 2 | 7.03 10.66 21.52 | 346 426 605 |
| O11 | 2 | 4.56 20.27 21.22 | 278 587 600 |
| O12 | 2 | 7.71 9.59 17.06 | 362 404 539 |
| Ga1 | 2 | 11.19 17.18 21.34 | 209 259 289 |
| Ga2 | 2 | 11.48 16.11 21.23 | 212 251 288 |
| Ir1 | 2 | 32.61 42.97 48.37 | 215 247 262 |
| Ir2 | 2 | 33.99 38.76 48.52 | 219 234 262 |
| Ir3 | 2 | 35.67 42.78 45.18 | 225 246 253 |
| Pb1 | 2 | 5.97 6.61 8.32 | 89 93 104 |
| Pb2 | 2 | 4.07 5.89 9.62 | 73 88 112 |
| Pb3 | 2 | 6.60 7.02 10.54 | 93 96 118 |

### The modes

Dividing Φ by the square roots of the two masses gives the dynamical matrix, whose eigenvalues are the squared frequencies. Three are the crystal's rigid translations, which leaves 117 optical modes. The matrix was first split by the point group's representations, so that each mode has a label however close two frequencies lie. By symmetry the optical modes are 60Ag, allowed in Raman spectra alone; 57Au, allowed in infrared spectra alone.

For the highest mode the eigenvalue is 1.7259 eV/Å²/amu, and 521.47 × √1.7259 = 685.1 cm⁻¹. These are transverse frequencies, without the field of a long polar wave. The number of atoms that take part is the inverse of the sum of the squares of their shares of the kinetic energy.

| Mode | cm⁻¹ | THz | Symmetry | Allowed in | Atoms taking part | Kinetic energy and motion |
| --- | --- | --- | --- | --- | --- | --- |
| 1 | 38.3 | 1.15 | Ag | Raman | 13.8 | Pb 53%, Ir 32% |
| 2 | 42.3 | 1.27 | Au | infrared | 8.0 | Pb 65%, Ir 16% |
| 3 | 47.7 | 1.43 | Ag | Raman | 2.8 | Pb 94% |
| 4 | 59.1 | 1.77 | Ag | Raman | 5.0 | Pb 75%, Ir 17% |
| 5 | 64.9 | 1.94 | Au | infrared | 8.4 | Pb 82% |
| 6 | 69.4 | 2.08 | Au | infrared | 6.6 | Pb 76% |
| 7 | 70.5 | 2.11 | Ag | Raman | 5.5 | Pb 79% |
| 8 | 72.9 | 2.19 | Au | infrared | 8.0 | Pb 80% |
| 9 | 75.7 | 2.27 | Ag | Raman | 5.6 | Pb 86% |
| 10 | 78.8 | 2.36 | Ag | Raman | 7.5 | Pb 76% |
| 11 | 79.4 | 2.38 | Au | infrared | 7.4 | Pb 85% |
| 12 | 81.2 | 2.43 | Ag | Raman | 6.3 | Pb 88% |
| 13 | 84.4 | 2.53 | Ag | Raman | 6.7 | Pb 92% |
| 14 | 88.0 | 2.64 | Au | infrared | 7.5 | Pb 76% |
| 15 | 88.3 | 2.65 | Au | infrared | 3.8 | Pb 82% |
| 16 | 91.8 | 2.75 | Ag | Raman | 4.8 | Pb 94% |
| 17 | 95.8 | 2.87 | Ag | Raman | 16.2 | Ir 49%, Pb 26% |
| 18 | 101.6 | 3.05 | Au | infrared | 12.0 | Pb 65%, Ir 25% |
| 19 | 109.2 | 3.27 | Ag | Raman | 11.2 | Ir 44%, Pb 33%, O 18% |
| 20 | 109.8 | 3.29 | Au | infrared | 8.0 | Pb 46%, Ir 40% |
| 21 | 112.7 | 3.38 | Au | infrared | 10.9 | Ir 41%, Pb 36%, O 16% |
| 22 | 127.1 | 3.81 | Ag | Raman | 11.5 | Ir 62%, O 18% |
| 23 | 130.2 | 3.90 | Au | infrared | 6.1 | Ir 60%, Pb 22% |
| 24 | 132.0 | 3.96 | Ag | Raman | 15.3 | Ir 50%, O 28%, Pb 17% |
| 25 | 137.7 | 4.13 | Ag | Raman | 9.3 | Ir 57%, Pb 19% |
| 26 | 137.9 | 4.13 | Au | infrared | 10.6 | Ir 71% |
| 27 | 145.3 | 4.36 | Ag | Raman | 7.2 | Ir 72%, O 15% |
| 28 | 153.5 | 4.60 | Au | infrared | 12.7 | Ir 42%, Ga 35% |
| 29 | 160.2 | 4.80 | Ag | Raman | 7.7 | Ga 52%, O 21%, Pb 15% |
| 30 | 162.3 | 4.87 | Au | infrared | 8.8 | Ga 58%, O 22% |
| 31 | 165.1 | 4.95 | Au | infrared | 9.2 | Ga 54%, Ir 29% |
| 32 | 168.4 | 5.05 | Ag | Raman | 5.3 | Ga 70% |
| 33 | 175.0 | 5.25 | Au | infrared | 10.0 | Ir 47%, Ga 31%, O 18% |
| 34 | 177.0 | 5.30 | Ag | Raman | 12.8 | Ir 53%, Ga 28% |
| 35 | 200.3 | 6.01 | Ag | Raman | 8.8 | Ir 65%, O 18%, Ga 16% |
| 36 | 202.1 | 6.06 | Au | infrared | 13.1 | O 42%, Ga 33%, Ir 23% |
| 37 | 206.4 | 6.19 | Ag | Raman | 10.2 | Ga 51%, Ir 33%, O 16% |
| 38 | 212.2 | 6.36 | Au | infrared | 7.5 | Ir 77% |
| 39 | 217.0 | 6.51 | Au | infrared | 13.2 | Ga 40%, Ir 37%, O 20% |
| 40 | 229.1 | 6.87 | Ag | Raman | 20.5 | O 53%, Ga 23%, Ir 22% |
| 41 | 230.5 | 6.91 | Au | infrared | 16.6 | O 58%, Ga 28% |
| 42 | 232.3 | 6.96 | Ag | Raman | 18.9 | O 56%, Ir 24%, Ga 16% |
| 43 | 238.4 | 7.15 | Au | infrared | 12.3 | O 71% |
| 44 | 244.8 | 7.34 | Ag | Raman | 12.8 | Ir 46%, O 27%, Ga 25% |
| 45 | 250.6 | 7.51 | Au | infrared | 5.2 | Ga 68%, O 16% |
| 46 | 254.7 | 7.63 | Ag | Raman | 13.4 | O 42%, Ga 37%, Ir 20% |
| 47 | 266.2 | 7.98 | Ag | Raman | 14.7 | O 48%, Ga 31%, Ir 20% |
| 48 | 275.7 | 8.26 | Ag | Raman | 10.3 | Ga 42%, O 39%, Ir 18% |
| 49 | 287.9 | 8.63 | Au | infrared | 20.5 | O 69%, Ga 20% |
| 50 | 290.1 | 8.70 | Ag | Raman | 17.9 | O 42%, Ga 36%, Ir 21% |
| 51 | 292.9 | 8.78 | Au | infrared | 11.8 | O 63%, Ga 27% |
| 52 | 306.8 | 9.20 | Au | infrared | 13.1 | O 80% |
| 53 | 317.9 | 9.53 | Ag | Raman | 14.4 | O 67%, Ga 23% |
| 54 | 325.0 | 9.74 | Ag | Raman | 10.7 | O 90%; stretches Ga–O |
| 55 | 325.9 | 9.77 | Au | infrared | 11.5 | O 88%; stretches Ga–O |
| 56 | 333.8 | 10.01 | Ag | Raman | 11.0 | O 84%; stretches Ga–O |
| 57 | 340.4 | 10.20 | Au | infrared | 10.2 | O 94% |
| 58 | 343.8 | 10.31 | Ag | Raman | 15.3 | O 88%; stretches Ga–O |
| 59 | 350.6 | 10.51 | Au | infrared | 8.4 | O 75% |
| 60 | 356.1 | 10.67 | Au | infrared | 13.0 | O 91% |
| 61 | 370.4 | 11.10 | Ag | Raman | 14.8 | O 90% |
| 62 | 375.8 | 11.26 | Ag | Raman | 10.3 | O 91%; stretches Ga–O |
| 63 | 379.1 | 11.36 | Au | infrared | 14.7 | O 93%; stretches Ga–O |
| 64 | 381.8 | 11.45 | Au | infrared | 6.2 | O 90%; stretches Ir–O |
| 65 | 388.5 | 11.65 | Au | infrared | 14.4 | O 87%; stretches Ga–O |
| 66 | 396.3 | 11.88 | Ag | Raman | 6.9 | O 95% |
| 67 | 402.5 | 12.07 | Au | infrared | 9.5 | O 94% |
| 68 | 418.0 | 12.53 | Ag | Raman | 8.1 | O 94%; stretches Ga–O |
| 69 | 425.6 | 12.76 | Au | infrared | 7.4 | O 93%; stretches Ga–O |
| 70 | 429.1 | 12.86 | Ag | Raman | 11.4 | O 94%; stretches Ga–O |
| 71 | 434.9 | 13.04 | Au | infrared | 12.8 | O 86%; stretches Ga–O |
| 72 | 451.3 | 13.53 | Ag | Raman | 10.7 | O 92%; stretches Ir–O |
| 73 | 455.4 | 13.65 | Ag | Raman | 11.6 | O 90%; stretches Ir–O |
| 74 | 462.4 | 13.86 | Au | infrared | 7.4 | O 89%; stretches Ir–O |
| 75 | 469.8 | 14.08 | Ag | Raman | 17.4 | O 91%; stretches Ga–O |
| 76 | 476.1 | 14.27 | Au | infrared | 19.0 | O 89%; stretches Ga–O and Ir–O |
| 77 | 478.1 | 14.33 | Ag | Raman | 16.4 | O 90%; stretches Ir–O and Ga–O |
| 78 | 479.5 | 14.38 | Au | infrared | 12.2 | O 94%; stretches Ir–O |
| 79 | 483.6 | 14.50 | Ag | Raman | 13.7 | O 89%; stretches Ir–O |
| 80 | 486.7 | 14.59 | Au | infrared | 11.8 | O 91%; stretches Ir–O and Ga–O |
| 81 | 488.5 | 14.64 | Ag | Raman | 11.5 | O 92%; stretches Ir–O |
| 82 | 497.9 | 14.93 | Au | infrared | 12.0 | O 94% |
| 83 | 503.0 | 15.08 | Ag | Raman | 12.1 | O 93%; stretches Ga–O |
| 84 | 510.0 | 15.29 | Au | infrared | 14.2 | O 92%; stretches Ir–O |
| 85 | 510.9 | 15.32 | Ag | Raman | 11.2 | O 97%; stretches Ir–O |
| 86 | 513.9 | 15.41 | Au | infrared | 10.6 | O 92%; stretches Ir–O |
| 87 | 514.9 | 15.44 | Ag | Raman | 15.9 | O 92%; stretches Ir–O and Ga–O |
| 88 | 521.1 | 15.62 | Ag | Raman | 10.7 | O 94%; stretches Ir–O |
| 89 | 525.5 | 15.75 | Au | infrared | 11.0 | O 93%; stretches Ir–O and Ga–O |
| 90 | 534.5 | 16.02 | Au | infrared | 14.4 | O 94%; stretches Ir–O |
| 91 | 534.7 | 16.03 | Ag | Raman | 13.9 | O 97%; stretches Ir–O |
| 92 | 545.3 | 16.35 | Ag | Raman | 15.6 | O 98% |
| 93 | 548.6 | 16.45 | Au | infrared | 14.6 | O 97%; stretches Ir–O |
| 94 | 552.6 | 16.57 | Ag | Raman | 12.3 | O 95%; stretches Ir–O |
| 95 | 557.9 | 16.73 | Au | infrared | 14.7 | O 94%; stretches Ga–O and Ir–O |
| 96 | 564.4 | 16.92 | Au | infrared | 8.5 | O 97%; stretches Ir–O |
| 97 | 564.7 | 16.93 | Ag | Raman | 16.0 | O 95%; stretches Ir–O |
| 98 | 572.0 | 17.15 | Ag | Raman | 14.0 | O 97%; stretches Ir–O |
| 99 | 576.0 | 17.27 | Au | infrared | 14.2 | O 95%; stretches Ir–O |
| 100 | 582.2 | 17.45 | Au | infrared | 12.7 | O 96%; stretches Ir–O |
| 101 | 582.4 | 17.46 | Ag | Raman | 15.3 | O 98%; stretches Ir–O |
| 102 | 585.5 | 17.55 | Au | infrared | 17.5 | O 95%; stretches Ir–O and Ga–O |
| 103 | 586.4 | 17.58 | Ag | Raman | 14.1 | O 97%; stretches Ir–O |
| 104 | 589.0 | 17.66 | Au | infrared | 14.3 | O 97%; stretches Ir–O |
| 105 | 593.9 | 17.80 | Au | infrared | 10.3 | O 95%; stretches Ir–O |
| 106 | 596.5 | 17.88 | Ag | Raman | 16.1 | O 96%; stretches Ir–O |
| 107 | 604.7 | 18.13 | Ag | Raman | 10.1 | O 95%; stretches Ir–O and Ga–O |
| 108 | 608.9 | 18.26 | Au | infrared | 12.8 | O 96%; stretches Ir–O |
| 109 | 617.5 | 18.51 | Au | infrared | 8.2 | O 97%; stretches Ir–O |
| 110 | 618.4 | 18.54 | Ag | Raman | 8.5 | O 97%; stretches Ir–O |
| 111 | 629.3 | 18.87 | Ag | Raman | 8.0 | O 96%; stretches Ir–O |
| 112 | 636.8 | 19.09 | Au | infrared | 5.8 | O 94%; stretches Ir–O |
| 113 | 641.5 | 19.23 | Ag | Raman | 13.6 | O 95%; stretches Ir–O |
| 114 | 658.7 | 19.75 | Ag | Raman | 8.1 | O 99%; stretches Ir–O |
| 115 | 665.7 | 19.96 | Au | infrared | 7.8 | O 97%; stretches Ir–O |
| 116 | 681.8 | 20.44 | Au | infrared | 7.3 | O 99%; stretches Ir–O |
| 117 | 685.1 | 20.54 | Ag | Raman | 7.6 | O 99%; stretches Ir–O |

The eigenvectors of the lowest and highest modes follow, weighted by mass and of unit length, with one partner of any degenerate set:

| Atom | 38 cm⁻¹ (Ag) | 42 cm⁻¹ (Au) | 48 cm⁻¹ (Ag) | 682 cm⁻¹ (Au) | 685 cm⁻¹ (Ag) |
| --- | --- | --- | --- | --- | --- |
| O1 | -0.060 -0.037 -0.007 | -0.046 -0.038 -0.070 | -0.008 -0.034 -0.018 | -0.006 -0.019 0.022 | 0.006 0.005 -0.005 |
| O2 | -0.073 -0.034 -0.014 | -0.073 -0.050 0.007 | -0.052 -0.057 0.043 | 0.029 -0.019 0.063 | -0.035 0.027 -0.053 |
| O3 | 0.017 0.012 0.037 | 0.075 0.033 -0.012 | -0.010 0.000 -0.014 | 0.003 0.041 0.035 | 0.045 0.006 0.002 |
| O4 | -0.064 -0.020 -0.036 | -0.014 0.010 -0.006 | 0.000 0.000 0.007 | 0.026 -0.029 -0.045 | -0.027 0.020 0.052 |
| O5 | -0.031 0.000 0.027 | -0.072 0.004 -0.052 | -0.034 0.017 -0.010 | 0.001 -0.019 0.028 | 0.026 0.093 -0.027 |
| O6 | 0.066 0.017 0.010 | 0.034 0.013 0.017 | -0.018 0.010 -0.021 | -0.360 0.224 -0.128 | -0.346 0.212 -0.144 |
| O7 | 0.071 0.026 0.020 | 0.003 0.015 -0.052 | 0.009 -0.006 0.010 | 0.209 0.146 -0.219 | 0.213 0.164 -0.255 |
| O8 | -0.039 -0.007 0.020 | 0.065 0.040 0.007 | 0.006 0.002 -0.009 | -0.111 -0.152 0.111 | 0.096 0.145 -0.103 |
| O9 | -0.065 -0.015 -0.023 | 0.003 0.019 -0.046 | -0.005 -0.009 0.002 | -0.023 -0.010 -0.025 | 0.022 0.003 0.033 |
| O10 | 0.011 -0.007 0.042 | -0.032 -0.007 -0.015 | 0.000 0.004 0.014 | 0.031 0.010 0.002 | -0.036 0.014 0.004 |
| O11 | -0.064 -0.020 -0.028 | 0.057 0.024 -0.046 | 0.030 0.008 -0.012 | 0.253 -0.238 -0.010 | -0.233 0.224 0.019 |
| O12 | -0.064 -0.014 0.015 | 0.024 0.008 0.023 | 0.000 0.004 0.033 | 0.033 -0.024 -0.007 | -0.021 0.013 0.036 |
| O13 | 0.064 0.014 -0.015 | 0.024 0.008 0.023 | 0.000 -0.004 -0.033 | 0.033 -0.024 -0.007 | 0.021 -0.013 -0.036 |
| O14 | 0.064 0.020 0.028 | 0.057 0.024 -0.046 | -0.030 -0.008 0.012 | 0.253 -0.238 -0.010 | 0.233 -0.224 -0.019 |
| O15 | -0.011 0.007 -0.042 | -0.032 -0.007 -0.015 | 0.000 -0.004 -0.014 | 0.031 0.010 0.002 | 0.036 -0.014 -0.004 |
| O16 | 0.065 0.015 0.023 | 0.003 0.019 -0.046 | 0.005 0.009 -0.002 | -0.023 -0.010 -0.025 | -0.022 -0.003 -0.033 |
| O17 | 0.039 0.007 -0.020 | 0.065 0.040 0.007 | -0.006 -0.002 0.009 | -0.111 -0.152 0.111 | -0.096 -0.145 0.103 |
| O18 | -0.071 -0.026 -0.020 | 0.003 0.015 -0.052 | -0.009 0.006 -0.010 | 0.209 0.146 -0.219 | -0.213 -0.164 0.255 |
| O19 | -0.066 -0.017 -0.010 | 0.034 0.013 0.017 | 0.018 -0.010 0.021 | -0.360 0.224 -0.128 | 0.346 -0.212 0.144 |
| O20 | 0.031 0.000 -0.027 | -0.072 0.004 -0.052 | 0.034 -0.017 0.010 | 0.001 -0.019 0.028 | -0.026 -0.093 0.027 |
| O21 | 0.064 0.020 0.036 | -0.014 0.010 -0.006 | 0.000 0.000 -0.007 | 0.026 -0.029 -0.045 | 0.027 -0.020 -0.052 |
| O22 | -0.017 -0.012 -0.037 | 0.075 0.033 -0.012 | 0.010 0.000 0.014 | 0.003 0.041 0.035 | -0.045 -0.006 -0.002 |
| O23 | 0.073 0.034 0.014 | -0.073 -0.050 0.007 | 0.052 0.057 -0.043 | 0.029 -0.019 0.063 | 0.035 -0.027 0.053 |
| O24 | 0.060 0.037 0.007 | -0.046 -0.038 -0.070 | 0.008 0.034 0.018 | -0.006 -0.019 0.022 | -0.006 -0.005 0.005 |
| Ga1 | 0.135 0.036 0.042 | -0.071 -0.014 -0.064 | 0.034 0.007 0.017 | 0.009 -0.010 0.004 | 0.009 -0.004 0.010 |
| Ga2 | 0.069 0.018 0.028 | 0.150 0.086 0.010 | -0.041 -0.012 -0.026 | 0.016 -0.015 -0.011 | 0.005 -0.010 0.018 |
| Ga3 | -0.135 -0.036 -0.042 | -0.071 -0.014 -0.064 | -0.034 -0.007 -0.017 | 0.009 -0.010 0.004 | -0.009 0.004 -0.010 |
| Ga4 | -0.069 -0.018 -0.028 | 0.150 0.086 0.010 | 0.041 0.012 0.026 | 0.016 -0.015 -0.011 | -0.005 0.010 -0.018 |
| Ir1 | 0.225 0.072 0.077 | 0.164 0.088 -0.043 | -0.069 -0.005 -0.016 | -0.007 -0.013 0.022 | -0.011 -0.014 0.038 |
| Ir2 | -0.252 -0.105 -0.064 | -0.058 -0.029 -0.089 | -0.027 -0.055 0.010 | -0.014 0.043 0.017 | 0.015 -0.035 -0.025 |
| Ir3 | 0.107 0.058 0.055 | -0.120 -0.007 -0.134 | -0.001 0.018 0.012 | -0.021 0.000 0.019 | -0.010 -0.010 0.032 |
| Ir4 | -0.225 -0.072 -0.077 | 0.164 0.088 -0.043 | 0.069 0.005 0.016 | -0.007 -0.013 0.022 | 0.011 0.014 -0.038 |
| Ir5 | -0.107 -0.058 -0.055 | -0.120 -0.007 -0.134 | 0.001 -0.018 -0.012 | -0.021 0.000 0.019 | 0.010 0.010 -0.032 |
| Ir6 | 0.252 0.105 0.064 | -0.058 -0.029 -0.089 | 0.027 0.055 -0.010 | -0.014 0.043 0.017 | -0.015 0.035 0.025 |
| Pb1 | -0.114 -0.016 0.304 | 0.126 0.190 -0.039 | -0.020 0.051 -0.017 | -0.007 0.014 -0.006 | -0.002 -0.010 -0.007 |
| Pb2 | 0.321 0.013 -0.047 | 0.025 -0.244 0.416 | 0.033 0.341 -0.550 | 0.008 -0.008 0.008 | 0.010 -0.006 0.011 |
| Pb3 | -0.119 -0.001 0.197 | -0.190 -0.058 -0.022 | 0.015 0.091 -0.200 | 0.001 0.003 -0.005 | -0.003 -0.008 -0.006 |
| Pb4 | 0.119 0.001 -0.197 | -0.190 -0.058 -0.022 | -0.015 -0.091 0.200 | 0.001 0.003 -0.005 | 0.003 0.008 0.006 |
| Pb5 | -0.321 -0.013 0.047 | 0.025 -0.244 0.416 | -0.033 -0.341 0.550 | 0.008 -0.008 0.008 | -0.010 0.006 -0.011 |
| Pb6 | 0.114 0.016 -0.304 | 0.126 0.190 -0.039 | 0.020 -0.051 0.017 | -0.007 0.014 -0.006 | 0.002 0.010 0.007 |

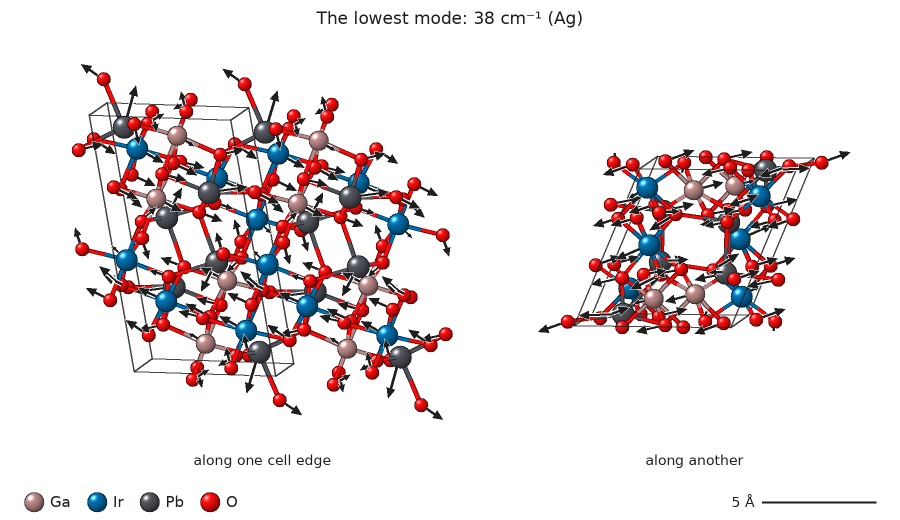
The lowest mode of polymorph S23 of Ga2Ir3Pb3O12, at 38 cm⁻¹ (Ag). Its kinetic energy and motion: Pb 53%, Ir 32%. The arrows give the atoms' displacements, much enlarged and seen along two edges of the cell. Those under 15% of the largest are left out.

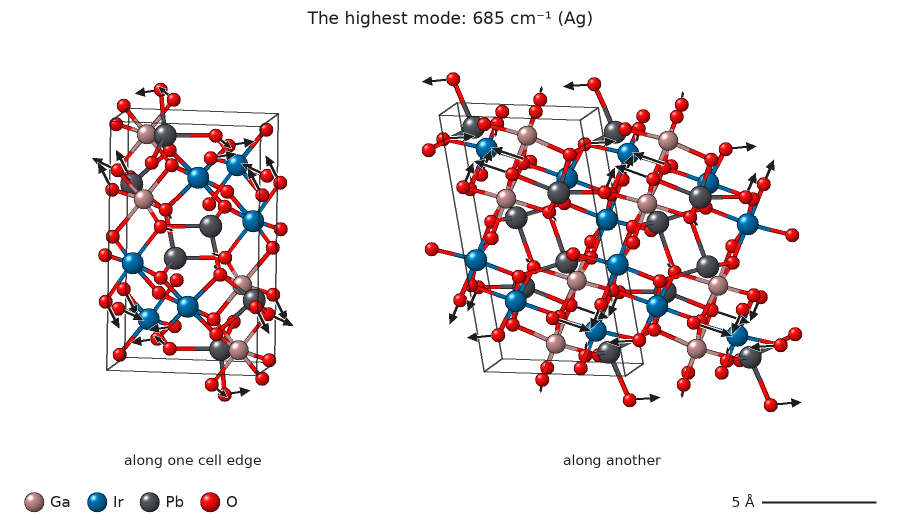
The highest mode of polymorph S23 of Ga2Ir3Pb3O12, at 685 cm⁻¹ (Ag). Its kinetic energy and motion: O 99%; stretches Ir–O. The arrows give the atoms' displacements, much enlarged and seen along two edges of the cell. Those under 15% of the largest are left out.

### Convergence and error bars

To test the settings, a mode was frozen in, by 0.03 Å for the atom that moves most, in both senses. The table has its normal coordinate Q in Å √amu, and the returned forces projected on it, in eV/(Å √amu). The frequency is 521.47 times the root of (F₋ − F₊)/2Q.

| Mode | k-mesh | Cutoff (eV) | Q | F₊ | F₋ | cm⁻¹ |
| --- | --- | --- | --- | --- | --- | --- |
| 110 cm⁻¹ (Au) | 5×4×3 | 627 | 1.01093 | -0.044765 | 0.044765 | 109.73 |
| 110 cm⁻¹ (Au) | 8×8×5 | 627 | 1.01093 | -0.044765 | 0.044765 | 109.73 |
| 110 cm⁻¹ (Au) | 5×4×3 | 815 | 1.01093 | -0.044757 | 0.044757 | 109.72 |
| 685 cm⁻¹ (Ag) | 5×4×3 | 627 | 0.27882 | -0.464193 | 0.499294 | 685.45 |
| 685 cm⁻¹ (Ag) | 8×8×5 | 627 | 0.27882 | -0.464184 | 0.499292 | 685.45 |
| 685 cm⁻¹ (Ag) | 5×4×3 | 815 | 0.27882 | -0.464115 | 0.499668 | 685.56 |

So the mode at 110 cm⁻¹ (Au) moves by 0.00 for the finer mesh, 0.01 for the higher cutoff, 0.02 for freezing the mode in place of single atoms and 0.07 for the noise in the force constants, which add in quadrature to ±0.1 cm⁻¹.

So the mode at 685 cm⁻¹ (Ag) moves by 0.00 for the finer mesh, 0.11 for the higher cutoff, 0.37 for freezing the mode in place of single atoms and 0.04 for the noise in the force constants, which add in quadrature to ±0.4 cm⁻¹.

The error bars are numerical, and rounded up. They leave out the functional's own error, which is usually the larger, and all effects of temperature.

### Against the learned potential

The search for structures calculated the same modes in its learned interatomic potential, which is neither PET-MAD nor PET-OMat, and returned the frequencies in the last column.

| Place | DFT (cm⁻¹) | Potential (cm⁻¹) |
| --- | --- | --- |
| 1 | 38 | 39 |
| 2 | 42 | 42 |
| 3 | 48 | 49 |
| 4 | 59 | 60 |
| 5 | 65 | 65 |
| 6 | 69 | 70 |
| 7 | 70 | 70 |
| 8 | 73 | 74 |
| 9 | 76 | 76 |
| 10 | 79 | 79 |
| 11 | 79 | 80 |
| 12 | 81 | 82 |
| 13 | 84 | 86 |
| 14 | 88 | 87 |
| 15 | 88 | 88 |
| 16 | 92 | 91 |
| 17 | 96 | 95 |
| 18 | 102 | 102 |
| 19 | 109 | 108 |
| 20 | 110 | 110 |
| 21 | 113 | 114 |
| 22 | 127 | 125 |
| 23 | 130 | 131 |
| 24 | 132 | 131 |
| 25 | 138 | 140 |
| 26 | 138 | 140 |
| 27 | 145 | 144 |
| 28 | 154 | 153 |
| 29 | 160 | 161 |
| 30 | 162 | 165 |
| 31 | 165 | 167 |
| 32 | 168 | 169 |
| 33 | 175 | 176 |
| 34 | 177 | 178 |
| 35 | 200 | 198 |
| 36 | 202 | 204 |
| 37 | 206 | 208 |
| 38 | 212 | 213 |
| 39 | 217 | 216 |
| 40 | 229 | 228 |
| 41 | 230 | 231 |
| 42 | 232 | 233 |
| 43 | 238 | 241 |
| 44 | 245 | 242 |
| 45 | 251 | 249 |
| 46 | 255 | 254 |
| 47 | 266 | 266 |
| 48 | 276 | 274 |
| 49 | 288 | 288 |
| 50 | 290 | 291 |
| 51 | 293 | 293 |
| 52 | 307 | 308 |
| 53 | 318 | 317 |
| 54 | 325 | 325 |
| 55 | 326 | 329 |
| 56 | 334 | 336 |
| 57 | 340 | 344 |
| 58 | 344 | 346 |
| 59 | 351 | 359 |
| 60 | 356 | 363 |
| 61 | 370 | 378 |
| 62 | 376 | 379 |
| 63 | 379 | 381 |
| 64 | 382 | 393 |
| 65 | 388 | 405 |
| 66 | 396 | 408 |
| 67 | 402 | 422 |
| 68 | 418 | 425 |
| 69 | 426 | 434 |
| 70 | 429 | 438 |
| 71 | 435 | 440 |
| 72 | 451 | 456 |
| 73 | 455 | 462 |
| 74 | 462 | 465 |
| 75 | 470 | 469 |
| 76 | 476 | 473 |
| 77 | 478 | 486 |
| 78 | 480 | 486 |
| 79 | 484 | 488 |
| 80 | 487 | 496 |
| 81 | 488 | 497 |
| 82 | 498 | 498 |
| 83 | 503 | 506 |
| 84 | 510 | 508 |
| 85 | 511 | 513 |
| 86 | 514 | 514 |
| 87 | 515 | 515 |
| 88 | 521 | 520 |
| 89 | 525 | 527 |
| 90 | 534 | 529 |
| 91 | 535 | 535 |
| 92 | 545 | 536 |
| 93 | 549 | 543 |
| 94 | 553 | 544 |
| 95 | 558 | 546 |
| 96 | 564 | 560 |
| 97 | 565 | 560 |
| 98 | 572 | 562 |
| 99 | 576 | 564 |
| 100 | 582 | 580 |
| 101 | 582 | 582 |
| 102 | 586 | 582 |
| 103 | 586 | 586 |
| 104 | 589 | 589 |
| 105 | 594 | 594 |
| 106 | 597 | 606 |
| 107 | 605 | 607 |
| 108 | 609 | 610 |
| 109 | 618 | 613 |
| 110 | 618 | 614 |
| 111 | 629 | 615 |
| 112 | 637 | 624 |
| 113 | 641 | 629 |
| 114 | 659 | 634 |
| 115 | 666 | 642 |
| 116 | 682 | 651 |
| 117 | 685 | 660 |

Paired in order of frequency, the learned potential's 117 optical modes differ from DFT's by 7 cm⁻¹ in root mean square (2.0% of DFT's mean frequency), and by 30 at most. Above 100 cm⁻¹ the potential is 0.1% higher at the median. Its lowest is 39 cm⁻¹ and its highest 660. Each method is on its own relaxed cell.

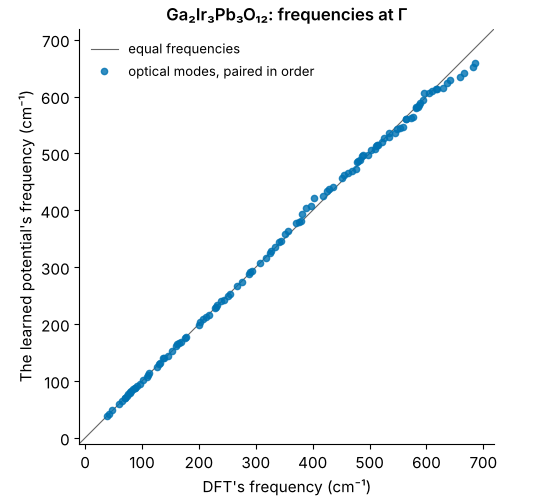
The optical frequencies at Γ of polymorph S23 of Ga2Ir3Pb3O12, in the learned potential against DFT, paired in order of frequency and not by symmetry. An imaginary frequency is drawn as negative.


```
Our DFT code, r²SCAN+rVV10+U with spin, the search for a lower electronic state: 40 atoms (P-1 at rest), 3×3×2 k-points, 627 eV, 25 s on one NVIDIA H100 GPU
Our DFT code, r²SCAN+rVV10+U with spin, a relaxation of the cell and the atoms: 40 atoms (P-1 at rest), 5×4×3 k-points, 627 eV, 32 s on one NVIDIA H100 GPU
Our DFT code, r²SCAN+rVV10+U with spin, the forces and stress at rest: 40 atoms (P-1 at rest), 5×4×3 k-points, 627 eV, 8 s on one NVIDIA H100 GPU
Our DFT code, r²SCAN+rVV10+U with spin, the forces of a displaced cell: 40 atoms (P-1 at rest), 5×4×3 k-points, 627 eV, 9 s (median of 120 runs) on one NVIDIA H100 GPU
Our DFT code, r²SCAN+rVV10+U with spin, the forces of a frozen mode: 40 atoms (P-1 at rest), 5×4×3 k-points, 627 eV, 9 s (median of 4 runs) on one NVIDIA H100 GPU
Our DFT code, r²SCAN+rVV10+U with spin, the forces of a frozen mode: 40 atoms (P-1 at rest), 8×8×5 k-points, 627 eV, 25 s (median of 4 runs) on one NVIDIA H100 GPU
Our DFT code, r²SCAN+rVV10+U with spin, the forces of a frozen mode: 40 atoms (P-1 at rest), 5×4×3 k-points, 815 eV, 12 s (median of 4 runs) on one NVIDIA H100 GPU
```

### Limits

Only Γ was calculated, so these modes say nothing of distortions that enlarge the cell. They are harmonic, at 0 K.

## Permittivity and Born charges: polymorph S23 of Ga2Ir3Pb3O12

### The electrons' response

A steady field polarises the electrons while the nuclei stay where they are. Density-functional perturbation theory gives that response, local fields included, here in HSE06 in our DFT code, starting from a mesh of 5×4×3 k-points. The cell is the one that was relaxed for the vibrations, in r²SCAN+rVV10 with a Hubbard U of 3.8 eV on Ir, and the axes are its Cartesian ones. The gap in this run is 1.35 eV.

It returned the following, as our script lays it out, with the sites numbered from 0 in the order O1, O2, O3, O4, O5, O6, O7, O8, O9, O10, O11, O12, O13, O14, O15, O16, O17, O18, O19, O20, O21, O22, O23, O24, Ga1, Ga2, Ga3, Ga4, Ir1, Ir2, Ir3, Ir4, Ir5, Ir6, Pb1, Pb2, Pb3, Pb4, Pb5, Pb6.

```
ε∞ (high frequency):
     5.43979   -0.22486   -0.27076
    -0.22486    6.57993   -0.57118
    -0.27076   -0.57118    5.74657
Born effective charges (e):
site 0 (O):
    -3.12174   -0.08848    0.52094
     0.23379   -2.49509    0.72879
     0.43539    0.92326   -1.58775
site 1 (O):
    -1.64626   -0.10956    0.14010
    -0.45424   -2.88748   -0.77396
     0.07876   -0.09266   -2.68537
site 2 (O):
    -1.70263    0.24077    0.34152
     0.03379   -2.15178    0.13078
     0.49593   -0.41230   -2.50268
site 3 (O):
    -1.61430    0.26304   -0.06334
    -0.16582   -2.18417    0.66191
     0.35323    0.69852   -2.38325
site 4 (O):
    -1.15638    0.07500    0.31945
    -0.20874   -3.34940   -0.64197
     0.27354   -0.48751   -1.64961
site 5 (O):
    -3.54001    1.19758   -0.58025
     1.14506   -2.35500    0.44500
    -0.32778    0.32657   -1.82787
site 6 (O):
    -2.33903   -0.31026    0.53909
    -0.23803   -2.09690    0.05627
     0.52138    0.18145   -2.05871
site 7 (O):
    -1.65495   -0.75127    0.77684
    -0.49210   -2.99297    0.48998
     1.13535    0.88187   -2.45835
site 8 (O):
    -2.25013    0.64243   -0.17947
     0.70321   -2.21974    0.36181
    -0.30655    0.45898   -2.16842
site 9 (O):
    -1.24535   -0.00350   -0.06560
     0.03786   -0.61824   -0.53814
    -0.14700   -0.56542   -0.94062
site 10 (O):
    -1.83976    0.63051   -0.59849
     0.65447   -1.82742   -0.05097
    -0.75658   -0.56683   -3.21333
site 11 (O):
    -2.13824   -0.21434    0.59988
    -0.77122   -3.06905    0.20480
     0.67682    0.09858   -2.40460
site 12 (O):
    -2.13824   -0.21434    0.59988
    -0.77122   -3.06905    0.20479
     0.67682    0.09858   -2.40461
site 13 (O):
    -1.83976    0.63050   -0.59849
     0.65446   -1.82743   -0.05097
    -0.75658   -0.56683   -3.21334
site 14 (O):
    -1.24534   -0.00350   -0.06560
     0.03786   -0.61825   -0.53816
    -0.14700   -0.56543   -0.94060
site 15 (O):
    -2.25013    0.64243   -0.17947
     0.70321   -2.21974    0.36181
    -0.30655    0.45898   -2.16841
site 16 (O):
    -1.65494   -0.75127    0.77684
    -0.49210   -2.99298    0.48997
     1.13534    0.88187   -2.45834
site 17 (O):
    -2.33903   -0.31026    0.53910
    -0.23803   -2.09690    0.05627
     0.52138    0.18145   -2.05872
site 18 (O):
    -3.54000    1.19758   -0.58025
     1.14507   -2.35500    0.44500
    -0.32778    0.32657   -1.82787
site 19 (O):
    -1.15639    0.07499    0.31945
    -0.20873   -3.34940   -0.64197
     0.27354   -0.48751   -1.64961
site 20 (O):
    -1.61431    0.26304   -0.06334
    -0.16581   -2.18417    0.66191
     0.35322    0.69851   -2.38324
site 21 (O):
    -1.70263    0.24077    0.34152
     0.03380   -2.15177    0.13079
     0.49593   -0.41230   -2.50268
site 22 (O):
    -1.64626   -0.10956    0.14011
    -0.45424   -2.88748   -0.77395
     0.07877   -0.09266   -2.68536
site 23 (O):
    -3.12174   -0.08849    0.52093
     0.23376   -2.49510    0.72879
     0.43540    0.92326   -1.58774
site 24 (Ga):
     3.06209   -0.91700   -0.66263
    -0.69493    3.62282   -0.10490
    -0.60638   -0.05638    2.91046
site 25 (Ga):
     2.77504   -0.89313   -0.34739
    -0.63194    3.35315   -0.41383
    -0.62905   -0.00824    4.39430
site 26 (Ga):
     3.06209   -0.91700   -0.66263
    -0.69493    3.62281   -0.10490
    -0.60638   -0.05638    2.91046
site 27 (Ga):
     2.77504   -0.89313   -0.34739
    -0.63194    3.35315   -0.41383
    -0.62905   -0.00824    4.39430
site 28 (Ir):
     3.97148   -0.97955   -1.24086
    -0.82988    3.39545   -1.34387
    -1.13561   -1.19514    4.00152
site 29 (Ir):
     1.81610    0.07968   -1.05857
     0.12106    6.50294   -0.90757
    -0.84424   -0.68701    4.27346
site 30 (Ir):
     1.30633   -0.45703   -0.09987
    -0.33350    1.78188    0.68838
    -0.44233    0.18038    2.26696
site 31 (Ir):
     3.97149   -0.97955   -1.24086
    -0.82988    3.39548   -1.34391
    -1.13561   -1.19513    4.00153
site 32 (Ir):
     1.30630   -0.45704   -0.09985
    -0.33349    1.78192    0.68837
    -0.44234    0.18037    2.26699
site 33 (Ir):
     1.81610    0.07968   -1.05856
     0.12106    6.50293   -0.90756
    -0.84426   -0.68702    4.27345
site 34 (Pb):
     3.29890    0.57255    0.53448
     0.41125    3.00889   -0.27684
     0.41120   -0.30454    3.35277
site 35 (Pb):
     4.51594    1.06898    0.87509
     1.11786    3.38947    0.77475
     0.64911    0.60302    2.28471
site 36 (Pb):
     3.50290   -0.04639    0.24908
     0.36205    3.19261    0.50960
     0.16481    0.02342    2.39635
site 37 (Pb):
     3.50290   -0.04639    0.24908
     0.36205    3.19262    0.50960
     0.16481    0.02341    2.39636
site 38 (Pb):
     4.51594    1.06899    0.87507
     1.11785    3.38946    0.77475
     0.64910    0.60302    2.28471
site 39 (Pb):
     3.29891    0.57255    0.53448
     0.41125    3.00890   -0.27684
     0.41120   -0.30453    3.35278
```

The principal values of the electronic permittivity ε∞ are 5.103, 5.789 and 6.875, with a mean of 5.922. Their square roots, 2.259, 2.406 and 2.622, are the refractive indices well below the gap and above the vibrations.

The log of the vibrations tells of the spins and the U.

The response to an electric field is in the hybrid HSE06, without a U, on the same structure and in the same spin order.

### Born charges

A Born charge Z*(αβ) is the dipole along α that appears for each Å that the atom moves along β, which is also the force along β in a field along α. The charges have to sum to zero over the cell. The printed tensors come to the following in e, for one atom of each site:

| Site | Atoms | Mean | Principal values of the symmetric part |
| --- | --- | --- | --- |
| O1 | 2 | -2.402 | -3.31 -2.89 -1.00 |
| O2 | 2 | -2.406 | -3.25 -2.43 -1.55 |
| O3 | 2 | -2.119 | -2.74 -2.10 -1.52 |
| O4 | 2 | -2.061 | -2.98 -1.73 -1.47 |
| O5 | 2 | -2.052 | -3.52 -1.66 -0.97 |
| O6 | 2 | -2.574 | -4.40 -1.76 -1.57 |
| O7 | 2 | -2.165 | -2.86 -2.00 -1.64 |
| O8 | 2 | -2.369 | -3.96 -2.14 -1.01 |
| O9 | 2 | -2.213 | -3.13 -1.98 -1.53 |
| O10 | 2 | -0.935 | -1.39 -1.21 -0.20 |
| O11 | 2 | -2.294 | -3.49 -2.42 -0.97 |
| O12 | 2 | -2.537 | -3.46 -2.59 -1.56 |
| Ga1 | 2 | 3.198 | 2.08 3.24 4.27 |
| Ga2 | 2 | 3.507 | 2.13 3.86 4.53 |
| Ir1 | 2 | 3.789 | 1.52 4.59 5.25 |
| Ir2 | 2 | 4.197 | 1.49 4.32 6.79 |
| Ir3 | 2 | 1.785 | 1.08 1.61 2.66 |
| Pb1 | 2 | 3.220 | 2.36 3.47 3.83 |
| Pb2 | 2 | 3.397 | 1.93 2.76 5.50 |
| Pb3 | 2 | 3.031 | 2.30 3.15 3.64 |

The mean Born charges are -2.18 on O (nominally -2), +3.35 on Ga (nominally +3), +3.26 on Ir (nominally +4) and +3.22 on Pb (nominally +2). A Born charge differs from the ion's own charge because electrons shift along the bonds as their lengths change. The nominal charges are only those assumed for the formula, and needn't be the ions' own.

### The lattice's part

In a slow field the ions move too, along the modes that were calculated for the vibrations at Γ. A mode with the mass-weighted eigenvector e has the dipole p(α) = Σ Z*(αβ) e(β)/√m, summed over the atoms, and adds 4π(e²/4πε₀) p(α) p(β)/(V ω²) to the permittivity, where e²/4πε₀ = 14.400 eV Å.

For the mode that adds most, at 110 cm⁻¹ (Au), |p|² is 0.46074 e²/amu, ω² is 0.04430 eV/Å²/amu and V is 561.07 Å³. So it adds 4π × 14.400 × 0.46074/(561.07 × 0.04430) = 3.354 to the trace, or 1.118 to the mean. All the real modes that carry a dipole follow.

| cm⁻¹ | Symmetry | Dipole p (e/√amu) | Δε xx | yy | zz | yz | xz | xy | Mean |
| --- | --- | --- | --- | --- | --- | --- | --- | --- | --- |
| 42.3 | Au | 0.0525 -0.0168 0.1471 | 0.135 | 0.014 | 1.061 | -0.121 | 0.378 | -0.043 | 0.403 |
| 64.9 | Au | -0.1241 0.0663 0.0642 | 0.321 | 0.092 | 0.086 | 0.089 | -0.166 | -0.172 | 0.166 |
| 69.4 | Au | 0.0032 -0.1301 -0.1347 | 0.000 | 0.309 | 0.331 | 0.319 | -0.008 | -0.008 | 0.213 |
| 72.9 | Au | -0.0028 0.0409 -0.0634 | 0.000 | 0.028 | 0.066 | -0.043 | 0.003 | -0.002 | 0.031 |
| 79.4 | Au | 0.1322 -0.0808 -0.0638 | 0.243 | 0.091 | 0.057 | 0.072 | -0.117 | -0.149 | 0.130 |
| 88.0 | Au | 0.0002 0.1715 -0.1908 | 0.000 | 0.333 | 0.413 | -0.371 | 0.000 | 0.000 | 0.249 |
| 88.3 | Au | 0.0309 -0.0471 -0.1997 | 0.011 | 0.025 | 0.449 | 0.106 | -0.069 | -0.016 | 0.162 |
| 101.6 | Au | 0.1989 -0.1322 0.1009 | 0.336 | 0.148 | 0.086 | -0.113 | 0.170 | -0.223 | 0.190 |
| 109.8 | Au | 0.5064 0.4235 0.1581 | 1.867 | 1.306 | 0.182 | 0.487 | 0.583 | 1.561 | 1.118 |
| 112.7 | Au | 0.3468 0.1644 0.2216 | 0.831 | 0.187 | 0.339 | 0.252 | 0.531 | 0.394 | 0.452 |
| 130.2 | Au | 0.4824 0.0736 0.1472 | 1.203 | 0.028 | 0.112 | 0.056 | 0.367 | 0.184 | 0.448 |
| 137.9 | Au | 0.0835 -0.0108 0.1348 | 0.032 | 0.001 | 0.084 | -0.007 | 0.052 | -0.004 | 0.039 |
| 153.5 | Au | 0.2760 -0.0161 -0.0239 | 0.283 | 0.001 | 0.002 | 0.001 | -0.025 | -0.017 | 0.096 |
| 162.3 | Au | 0.2900 0.2546 -0.0180 | 0.280 | 0.216 | 0.001 | -0.015 | -0.017 | 0.246 | 0.166 |
| 165.1 | Au | -0.0099 -0.1042 -0.0566 | 0.000 | 0.035 | 0.010 | 0.019 | 0.002 | 0.003 | 0.015 |
| 175.0 | Au | 0.1024 0.0622 -0.0987 | 0.030 | 0.011 | 0.028 | -0.018 | -0.029 | 0.018 | 0.023 |
| 202.1 | Au | -0.0480 0.2034 0.2912 | 0.005 | 0.089 | 0.182 | 0.127 | -0.030 | -0.021 | 0.092 |
| 212.2 | Au | -0.0690 -0.1118 0.0438 | 0.009 | 0.024 | 0.004 | -0.010 | -0.006 | 0.015 | 0.012 |
| 217.0 | Au | 0.0998 0.0429 0.0812 | 0.019 | 0.003 | 0.012 | 0.006 | 0.015 | 0.008 | 0.011 |
| 230.5 | Au | -0.0727 0.1867 -0.3725 | 0.009 | 0.058 | 0.229 | -0.115 | 0.045 | -0.022 | 0.098 |
| 238.4 | Au | -0.1695 -0.0373 0.2797 | 0.044 | 0.002 | 0.121 | -0.016 | -0.073 | 0.010 | 0.056 |
| 250.6 | Au | 0.2615 -0.5565 -0.0342 | 0.095 | 0.432 | 0.002 | 0.027 | -0.012 | -0.203 | 0.176 |
| 287.9 | Au | 0.2010 0.0746 -0.0166 | 0.043 | 0.006 | 0.000 | -0.001 | -0.004 | 0.016 | 0.016 |
| 292.9 | Au | 0.0684 0.1731 -0.4428 | 0.005 | 0.031 | 0.200 | -0.078 | -0.031 | 0.012 | 0.079 |
| 306.8 | Au | 0.2897 -0.6104 0.3362 | 0.078 | 0.347 | 0.105 | -0.191 | 0.091 | -0.165 | 0.177 |
| 325.9 | Au | -0.0274 -0.5061 -0.3170 | 0.001 | 0.211 | 0.083 | 0.132 | 0.007 | 0.011 | 0.098 |
| 340.4 | Au | -0.0800 0.0195 0.1973 | 0.005 | 0.000 | 0.029 | 0.003 | -0.012 | -0.001 | 0.012 |
| 350.6 | Au | -0.2943 -0.7165 -0.2083 | 0.062 | 0.366 | 0.031 | 0.106 | 0.044 | 0.150 | 0.153 |
| 356.1 | Au | -0.6084 -0.3193 0.7259 | 0.256 | 0.071 | 0.364 | -0.160 | -0.305 | 0.134 | 0.230 |
| 379.1 | Au | 0.2014 0.2966 0.0583 | 0.025 | 0.054 | 0.002 | 0.011 | 0.007 | 0.036 | 0.027 |
| 381.8 | Au | 0.2163 0.3228 0.3187 | 0.028 | 0.063 | 0.061 | 0.062 | 0.041 | 0.042 | 0.051 |
| 388.5 | Au | -0.2797 -0.2810 0.2356 | 0.045 | 0.046 | 0.032 | -0.038 | -0.038 | 0.046 | 0.041 |
| 402.5 | Au | -0.3593 0.8591 0.3987 | 0.070 | 0.400 | 0.086 | 0.185 | -0.078 | -0.167 | 0.185 |
| 425.6 | Au | 0.1803 0.2092 -0.5992 | 0.016 | 0.021 | 0.174 | -0.061 | -0.052 | 0.018 | 0.070 |
| 434.9 | Au | -0.4533 1.0719 -0.6957 | 0.095 | 0.533 | 0.224 | -0.346 | 0.146 | -0.225 | 0.284 |
| 462.4 | Au | -0.0535 -0.6773 -0.4866 | 0.001 | 0.188 | 0.097 | 0.135 | 0.011 | 0.015 | 0.095 |
| 476.1 | Au | 0.4453 -0.1054 -1.0486 | 0.077 | 0.004 | 0.425 | 0.043 | -0.181 | -0.018 | 0.169 |
| 479.5 | Au | -0.4898 0.5393 -0.0885 | 0.091 | 0.111 | 0.003 | -0.018 | 0.017 | -0.101 | 0.068 |
| 486.7 | Au | -1.0737 1.1202 -0.2459 | 0.427 | 0.465 | 0.022 | -0.102 | 0.098 | -0.445 | 0.305 |
| 497.9 | Au | 0.6657 0.3286 -0.1215 | 0.157 | 0.038 | 0.005 | -0.014 | -0.029 | 0.077 | 0.067 |
| 510.0 | Au | -0.6271 0.3840 1.1309 | 0.133 | 0.050 | 0.431 | 0.146 | -0.239 | -0.081 | 0.205 |
| 513.9 | Au | -0.8383 -0.2178 1.1908 | 0.233 | 0.016 | 0.471 | -0.086 | -0.332 | 0.061 | 0.240 |
| 525.5 | Au | 0.1415 -1.0411 -0.1849 | 0.006 | 0.344 | 0.011 | 0.061 | -0.008 | -0.047 | 0.120 |
| 534.5 | Au | 0.1290 0.8585 -0.7185 | 0.005 | 0.226 | 0.158 | -0.189 | -0.028 | 0.034 | 0.130 |
| 548.6 | Au | 0.9193 0.0891 -0.5176 | 0.246 | 0.002 | 0.078 | -0.013 | -0.139 | 0.024 | 0.109 |
| 557.9 | Au | -0.2308 0.5551 -0.0547 | 0.015 | 0.087 | 0.001 | -0.009 | 0.004 | -0.036 | 0.034 |
| 564.4 | Au | -0.6138 -0.1187 0.2304 | 0.104 | 0.004 | 0.015 | -0.008 | -0.039 | 0.020 | 0.041 |
| 576.0 | Au | 0.1127 -1.1879 0.7346 | 0.003 | 0.373 | 0.143 | -0.231 | 0.022 | -0.035 | 0.173 |
| 582.2 | Au | 0.4326 -0.4420 0.2277 | 0.048 | 0.051 | 0.013 | -0.026 | 0.025 | -0.049 | 0.037 |
| 585.5 | Au | 0.8923 0.3362 0.7442 | 0.204 | 0.029 | 0.142 | 0.064 | 0.170 | 0.077 | 0.125 |
| 589.0 | Au | 0.2657 0.0651 0.4996 | 0.018 | 0.001 | 0.063 | 0.008 | 0.034 | 0.004 | 0.027 |
| 593.9 | Au | -0.4751 -0.3026 -0.5412 | 0.056 | 0.023 | 0.073 | 0.041 | 0.064 | 0.036 | 0.051 |
| 608.9 | Au | -0.1220 0.7593 -0.2573 | 0.004 | 0.136 | 0.016 | -0.046 | 0.007 | -0.022 | 0.052 |
| 617.5 | Au | -0.5888 -0.5275 -0.4549 | 0.080 | 0.064 | 0.048 | 0.055 | 0.062 | 0.071 | 0.064 |
| 636.8 | Au | -0.6260 -0.1504 0.3095 | 0.085 | 0.005 | 0.021 | -0.010 | -0.042 | 0.020 | 0.037 |
| 665.7 | Au | -0.2632 -0.2849 -0.0650 | 0.014 | 0.016 | 0.001 | 0.004 | 0.003 | 0.015 | 0.010 |
| 681.8 | Au | 0.3366 -0.0438 0.1555 | 0.021 | 0.000 | 0.005 | -0.001 | 0.010 | -0.003 | 0.009 |

With ε∞, the static permittivity is:

```
13.950   0.859   0.628
 0.859  14.392  -0.411
 0.628  -0.411  13.239
```

Its principal values are 12.51, 14.01 and 15.06, with a mean of 13.86, of which the lattice gives 57%. It is the value at fixed cell shape, harmonic and at 0 K.

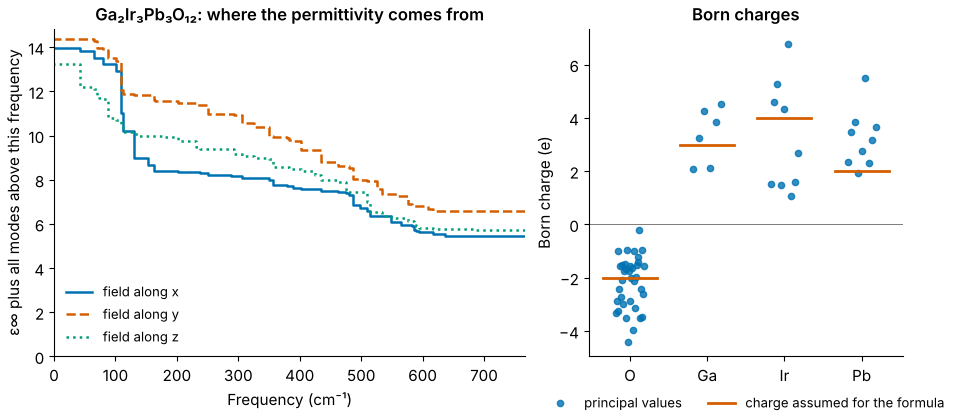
Left: the diagonal entries of the permittivity of polymorph S23 of Ga2Ir3Pb3O12, as ε∞ plus what each real polar mode adds, summed from the highest mode down, so that they reach the static values at zero frequency. Right: the three principal values of the Born charge of each site, by element.

### Longitudinal modes

A long longitudinal wave of polarisation carries its own field, which stiffens it. For a wave along the unit vector q, the dynamical matrix gains 4π(e²/4πε₀) (q·p)(q·p)′/(V q·ε∞·q) between any two polar modes. The table has the polar modes' frequencies in cm⁻¹, in order, without that field and for waves along each axis. A row needn't be one mode throughout, since the field mixes them.

| No field | q along x | q along y | q along z |
| --- | --- | --- | --- |
| 42.3 | 42.5 | 42.3 | 44.0 |
| 64.9 | 65.5 | 65.0 | 65.0 |
| 69.4 | 69.4 | 70.0 | 70.2 |
| 72.9 | 72.9 | 73.0 | 73.2 |
| 79.4 | 80.0 | 79.6 | 79.6 |
| 88.0 | 88.0 | 88.2 | 88.1 |
| 88.3 | 88.3 | 89.0 | 91.3 |
| 101.6 | 102.2 | 102.0 | 102.0 |
| 109.8 | 111.6 | 112.1 | 110.3 |
| 112.7 | 119.6 | 117.2 | 115.2 |
| 130.2 | 137.4 | 130.4 | 131.0 |
| 137.9 | 141.7 | 137.9 | 138.6 |
| 153.5 | 156.5 | 153.5 | 153.5 |
| 162.3 | 165.1 | 163.6 | 162.3 |
| 165.1 | 168.3 | 165.6 | 165.2 |
| 175.0 | 175.9 | 175.1 | 175.3 |
| 202.1 | 202.2 | 202.8 | 203.8 |
| 212.2 | 212.4 | 212.4 | 212.3 |
| 217.0 | 217.3 | 217.0 | 217.1 |
| 230.5 | 230.6 | 230.9 | 232.6 |
| 238.4 | 239.0 | 238.4 | 240.2 |
| 250.6 | 252.2 | 254.8 | 250.7 |
| 287.9 | 288.6 | 288.0 | 288.0 |
| 292.9 | 293.0 | 293.2 | 295.2 |
| 306.8 | 308.1 | 310.3 | 308.4 |
| 325.9 | 326.0 | 328.5 | 327.1 |
| 340.4 | 340.5 | 340.4 | 340.7 |
| 350.6 | 351.2 | 354.0 | 350.8 |
| 356.1 | 361.2 | 358.5 | 362.1 |
| 379.1 | 379.5 | 379.6 | 379.1 |
| 381.8 | 382.5 | 382.8 | 382.9 |
| 388.5 | 389.6 | 389.1 | 389.1 |
| 402.5 | 404.1 | 408.4 | 403.9 |
| 425.6 | 425.9 | 425.8 | 427.7 |
| 434.9 | 436.8 | 444.0 | 439.6 |
| 462.4 | 462.5 | 465.8 | 463.7 |
| 476.1 | 476.7 | 476.2 | 479.5 |
| 479.5 | 480.4 | 480.6 | 483.1 |
| 486.7 | 492.7 | 495.7 | 487.6 |
| 497.9 | 502.1 | 501.0 | 498.0 |
| 510.0 | 511.4 | 511.2 | 511.8 |
| 513.9 | 524.7 | 514.3 | 525.1 |
| 525.5 | 527.9 | 530.3 | 529.4 |
| 534.5 | 534.8 | 546.7 | 544.3 |
| 548.6 | 555.8 | 548.9 | 557.2 |
| 557.9 | 559.0 | 561.2 | 558.3 |
| 564.4 | 570.3 | 564.6 | 565.3 |
| 576.0 | 576.1 | 581.3 | 579.7 |
| 582.2 | 582.8 | 584.9 | 582.5 |
| 585.5 | 588.7 | 589.0 | 587.9 |
| 589.0 | 592.3 | 592.6 | 592.3 |
| 593.9 | 607.3 | 600.3 | 607.6 |
| 608.9 | 609.9 | 615.2 | 613.9 |
| 617.5 | 627.5 | 636.1 | 633.3 |
| 636.8 | 656.7 | 652.8 | 656.4 |
| 665.7 | 670.1 | 671.5 | 666.1 |
| 681.8 | 688.3 | 682.0 | 683.0 |

The Lyddane–Sachs–Teller relation checks the bookkeeping: the product of the squared frequencies with the field, over that without it, has to equal ε(0)/ε∞ along q. Along x the product is 2.564, and 13.950/5.440 = 2.564. Along y the product is 2.187, and 14.392/6.580 = 2.187. Along z the product is 2.304, and 13.239/5.747 = 2.304.

Over all directions the highest polar vibration reaches 689 cm⁻¹, against 682 without the field.

### Error bars

The response was calculated again on the same structure on a mesh of 3×3×2, to see how much rests on the k-points. That run returned:

```
ε∞ (high frequency):
     5.38592   -0.23051   -0.27370
    -0.23051    6.54298   -0.56886
    -0.27370   -0.56886    5.73418
Born effective charges (e):
site 0 (O):
    -3.11969   -0.08861    0.52400
     0.23507   -2.49760    0.72862
     0.43269    0.91805   -1.58763
site 1 (O):
    -1.64782   -0.10962    0.13909
    -0.45350   -2.88498   -0.77199
     0.07942   -0.09273   -2.68625
site 2 (O):
    -1.70245    0.24059    0.34122
     0.03418   -2.15170    0.12988
     0.49614   -0.41238   -2.50281
site 3 (O):
    -1.61597    0.26655   -0.06521
    -0.16583   -2.18423    0.66165
     0.35292    0.69775   -2.38316
site 4 (O):
    -1.15568    0.07439    0.31939
    -0.20834   -3.35071   -0.64194
     0.27345   -0.48678   -1.64933
site 5 (O):
    -3.53957    1.19689   -0.58068
     1.14615   -2.35446    0.44471
    -0.32873    0.32572   -1.82767
site 6 (O):
    -2.33948   -0.30825    0.53766
    -0.23791   -2.09695    0.05654
     0.51948    0.18138   -2.05758
site 7 (O):
    -1.65558   -0.75174    0.77793
    -0.49207   -2.99374    0.48989
     1.13529    0.88169   -2.45864
site 8 (O):
    -2.25170    0.64160   -0.18049
     0.70227   -2.21875    0.36133
    -0.30674    0.45911   -2.16821
site 9 (O):
    -1.25072   -0.00418   -0.06550
     0.03656   -0.61942   -0.53794
    -0.14639   -0.56671   -0.94093
site 10 (O):
    -1.84306    0.63102   -0.59886
     0.65695   -1.82939   -0.05125
    -0.75667   -0.56647   -3.21317
site 11 (O):
    -2.14033   -0.21467    0.59968
    -0.76972   -3.06713    0.20362
     0.67703    0.09927   -2.40343
site 12 (O):
    -2.14033   -0.21467    0.59968
    -0.76972   -3.06713    0.20362
     0.67703    0.09927   -2.40342
site 13 (O):
    -1.84306    0.63102   -0.59886
     0.65695   -1.82939   -0.05125
    -0.75667   -0.56647   -3.21318
site 14 (O):
    -1.25071   -0.00418   -0.06550
     0.03656   -0.61943   -0.53794
    -0.14639   -0.56671   -0.94093
site 15 (O):
    -2.25170    0.64160   -0.18049
     0.70227   -2.21875    0.36133
    -0.30674    0.45911   -2.16821
site 16 (O):
    -1.65558   -0.75174    0.77794
    -0.49207   -2.99374    0.48989
     1.13528    0.88169   -2.45865
site 17 (O):
    -2.33948   -0.30825    0.53766
    -0.23791   -2.09695    0.05653
     0.51948    0.18138   -2.05758
site 18 (O):
    -3.53957    1.19688   -0.58068
     1.14615   -2.35446    0.44471
    -0.32873    0.32572   -1.82767
site 19 (O):
    -1.15567    0.07439    0.31938
    -0.20834   -3.35071   -0.64194
     0.27345   -0.48678   -1.64933
site 20 (O):
    -1.61597    0.26655   -0.06521
    -0.16583   -2.18423    0.66166
     0.35291    0.69775   -2.38316
site 21 (O):
    -1.70246    0.24059    0.34122
     0.03418   -2.15170    0.12988
     0.49614   -0.41238   -2.50281
site 22 (O):
    -1.64781   -0.10962    0.13909
    -0.45350   -2.88498   -0.77200
     0.07942   -0.09273   -2.68625
site 23 (O):
    -3.11969   -0.08861    0.52399
     0.23507   -2.49761    0.72862
     0.43269    0.91805   -1.58763
site 24 (Ga):
     3.06205   -0.91712   -0.66236
    -0.69491    3.62164   -0.10493
    -0.60671   -0.05601    2.91048
site 25 (Ga):
     2.77504   -0.89312   -0.34813
    -0.63221    3.35230   -0.41286
    -0.62906   -0.00843    4.39442
site 26 (Ga):
     3.06205   -0.91712   -0.66236
    -0.69490    3.62164   -0.10493
    -0.60671   -0.05601    2.91048
site 27 (Ga):
     2.77504   -0.89312   -0.34813
    -0.63221    3.35230   -0.41286
    -0.62906   -0.00843    4.39442
site 28 (Ir):
     3.97195   -0.98042   -1.23838
    -0.83336    3.39671   -1.34371
    -1.13563   -1.19386    4.00136
site 29 (Ir):
     1.82341    0.07933   -1.05831
     0.11981    6.50107   -0.90662
    -0.84180   -0.68545    4.27197
site 30 (Ir):
     1.30972   -0.45823   -0.09959
    -0.33277    1.78464    0.68791
    -0.43960    0.18311    2.26641
site 31 (Ir):
     3.97196   -0.98042   -1.23838
    -0.83337    3.39671   -1.34372
    -1.13563   -1.19385    4.00136
site 32 (Ir):
     1.30972   -0.45822   -0.09960
    -0.33277    1.78464    0.68791
    -0.43960    0.18311    2.26640
site 33 (Ir):
     1.82340    0.07934   -1.05831
     0.11982    6.50105   -0.90662
    -0.84181   -0.68544    4.27195
site 34 (Pb):
     3.29965    0.57232    0.53453
     0.41112    3.00945   -0.27617
     0.41161   -0.30460    3.35294
site 35 (Pb):
     4.51726    1.06907    0.87485
     1.11722    3.38977    0.77421
     0.64849    0.60432    2.28460
site 36 (Pb):
     3.50295   -0.04582    0.24918
     0.36129    3.19351    0.50906
     0.16483    0.02300    2.39665
site 37 (Pb):
     3.50295   -0.04582    0.24918
     0.36129    3.19351    0.50907
     0.16483    0.02300    2.39665
site 38 (Pb):
     4.51726    1.06907    0.87484
     1.11723    3.38977    0.77421
     0.64849    0.60433    2.28460
site 39 (Pb):
     3.29966    0.57232    0.53453
     0.41112    3.00945   -0.27617
     0.41161   -0.30460    3.35295
```

Its mean ε∞ is 5.8877, and its Born charges differ from those above by at most 0.008 e. Our DFT code warns that this run's mesh is coarse for a field.

The mean of ε∞ is 5.92 ± 0.04. Worked out again, it changes by 0.034 with the field's response from the other k-mesh.

The mean static permittivity is 13.86 ± 0.04. Worked out again, it changes by 0.011 with every frequency raised by 0.02%, as the tests moved the first frozen mode, with its noise added in quadrature; by 0.034 with the field's response from the other k-mesh. In quadrature those give 0.035.

The error bars are numerical, and rounded up. They leave out the functional's own error, which is usually the larger, and all effects of temperature.


```
Our DFT code, HSE06 with spin, ε∞ and the Born charges: 40 atoms (P-1 at rest), 3×3×2 k-points, 561 eV, 35 s on one NVIDIA H100 GPU
Our DFT code, HSE06 with spin, ε∞ and the Born charges on the finer mesh: 40 atoms (P-1 at rest), 5×4×3 k-points, 561 eV, 88 s on one NVIDIA H100 GPU
```

### Limits

The static value is harmonic, at 0 K and fixed cell shape, and leaves out any conduction by ions or electrons.

## Infrared spectrum and reflectivity: polymorph S23 of Ga2Ir3Pb3O12

### The lines

A vibration absorbs infrared light if it moves charge. Its dipole p is the sum over the atoms of the Born charge times the mass-weighted eigenvector over the root of the mass. The modes are from r²SCAN+rVV10 with a Hubbard U of 3.8 eV on Ir and the Born charges from HSE06, both in our DFT code. A line's strength, averaged over directions, is 974.88 |p|² in km/mol of cells, with p in e/√amu. For the strongest, at 487 cm⁻¹ (Au), that is 974.88 × 2.46828 = 2406.3 km/mol, or 1203.1 for each of the cell's 2 formula units.

The log of the vibrations tells of the spins and the U.

| cm⁻¹ | µm | Symmetry | Strength (km/mol per formula unit) | Share of all (%) | Share along x, y, z (%) | Kinetic energy and motion |
| --- | --- | --- | --- | --- | --- | --- |
| 42.3 | 236.4 | Au | 12.0 | 0.1 | 11 1 88 | Pb 65%, Ir 16% |
| 64.9 | 154.2 | Au | 11.7 | 0.1 | 64 18 17 | Pb 82% |
| 69.4 | 144.2 | Au | 17.1 | 0.1 | 0 48 52 | Pb 76% |
| 72.9 | 137.1 | Au | 2.78 | 0.0 | 0 29 70 | Pb 80% |
| 79.4 | 125.9 | Au | 13.7 | 0.1 | 62 23 14 | Pb 85% |
| 88.0 | 113.7 | Au | 32.1 | 0.2 | 0 45 55 | Pb 76% |
| 88.3 | 113.3 | Au | 21.0 | 0.1 | 2 5 93 | Pb 82% |
| 101.6 | 98.4 | Au | 32.8 | 0.2 | 59 26 15 | Pb 65%, Ir 25% |
| 109.8 | 91.1 | Au | 225 | 1.5 | 56 39 5 | Pb 46%, Ir 40% |
| 112.7 | 88.8 | Au | 95.7 | 0.7 | 61 14 25 | Ir 41%, Pb 36%, O 16% |
| 130.2 | 76.8 | Au | 127 | 0.9 | 90 2 8 | Ir 60%, Pb 22% |
| 137.9 | 72.5 | Au | 12.3 | 0.1 | 28 0 72 | Ir 71% |
| 153.5 | 65.1 | Au | 37.5 | 0.3 | 99 0 1 | Ir 42%, Ga 35% |
| 162.3 | 61.6 | Au | 72.7 | 0.5 | 56 43 0 | Ga 58%, O 22% |
| 165.1 | 60.6 | Au | 6.90 | 0.0 | 1 77 23 | Ga 54%, Ir 29% |
| 175.0 | 57.1 | Au | 11.7 | 0.1 | 44 16 40 | Ir 47%, Ga 31%, O 18% |
| 202.1 | 49.5 | Au | 62.6 | 0.4 | 2 32 66 | O 42%, Ga 33%, Ir 23% |
| 212.2 | 47.1 | Au | 9.35 | 0.1 | 25 65 10 | Ir 77% |
| 217.0 | 46.1 | Au | 8.97 | 0.1 | 54 10 36 | Ga 40%, Ir 37%, O 20% |
| 230.5 | 43.4 | Au | 87.2 | 0.6 | 3 19 78 | O 58%, Ga 28% |
| 238.4 | 42.0 | Au | 52.8 | 0.4 | 27 1 72 | O 71% |
| 250.6 | 39.9 | Au | 185 | 1.3 | 18 82 0 | Ga 68%, O 16% |
| 287.9 | 34.7 | Au | 22.5 | 0.2 | 87 12 1 | O 69%, Ga 20% |
| 292.9 | 34.1 | Au | 112 | 0.8 | 2 13 85 | O 63%, Ga 27% |
| 306.8 | 32.6 | Au | 278 | 1.9 | 15 65 20 | O 80% |
| 325.9 | 30.7 | Au | 174 | 1.2 | 0 72 28 | O 88%; stretches Ga–O |
| 340.4 | 29.4 | Au | 22.3 | 0.2 | 14 1 85 | O 94% |
| 350.6 | 28.5 | Au | 314 | 2.1 | 13 80 7 | O 75% |
| 356.1 | 28.1 | Au | 487 | 3.3 | 37 10 53 | O 91% |
| 379.1 | 26.4 | Au | 64.3 | 0.4 | 31 67 3 | O 93%; stretches Ga–O |
| 381.8 | 26.2 | Au | 123 | 0.8 | 19 41 40 | O 90%; stretches Ir–O |
| 388.5 | 25.7 | Au | 104 | 0.7 | 37 37 26 | O 87%; stretches Ga–O |
| 402.5 | 24.8 | Au | 500 | 3.4 | 13 72 15 | O 94% |
| 425.6 | 23.5 | Au | 212 | 1.4 | 7 10 82 | O 93%; stretches Ga–O |
| 434.9 | 23.0 | Au | 896 | 6.1 | 11 62 26 | O 86%; stretches Ga–O |
| 462.4 | 21.6 | Au | 340 | 2.3 | 0 66 34 | O 89%; stretches Ir–O |
| 476.1 | 21.0 | Au | 638 | 4.3 | 15 1 84 | O 89%; stretches Ga–O and Ir–O |
| 479.5 | 20.9 | Au | 263 | 1.8 | 45 54 1 | O 94%; stretches Ir–O |
| 486.7 | 20.5 | Au | 1203 | 8.2 | 47 51 2 | O 91%; stretches Ir–O and Ga–O |
| 497.9 | 20.1 | Au | 276 | 1.9 | 78 19 3 | O 94% |
| 510.0 | 19.6 | Au | 887 | 6.0 | 22 8 70 | O 92%; stretches Ir–O |
| 513.9 | 19.5 | Au | 1057 | 7.2 | 32 2 65 | O 92%; stretches Ir–O |
| 525.5 | 19.0 | Au | 555 | 3.8 | 2 95 3 | O 93%; stretches Ir–O and Ga–O |
| 534.5 | 18.7 | Au | 619 | 4.2 | 1 58 41 | O 94%; stretches Ir–O |
| 548.6 | 18.2 | Au | 546 | 3.7 | 75 1 24 | O 97%; stretches Ir–O |
| 557.9 | 17.9 | Au | 178 | 1.2 | 15 85 1 | O 94%; stretches Ga–O and Ir–O |
| 564.4 | 17.7 | Au | 216 | 1.5 | 85 3 12 | O 97%; stretches Ir–O |
| 576.0 | 17.4 | Au | 957 | 6.5 | 1 72 27 | O 95%; stretches Ir–O |
| 582.2 | 17.2 | Au | 212 | 1.4 | 43 45 12 | O 96%; stretches Ir–O |
| 585.5 | 17.1 | Au | 713 | 4.9 | 54 8 38 | O 95%; stretches Ir–O and Ga–O |
| 589.0 | 17.0 | Au | 158 | 1.1 | 22 1 77 | O 97%; stretches Ir–O |
| 593.9 | 16.8 | Au | 297 | 2.0 | 37 15 48 | O 95%; stretches Ir–O |
| 608.9 | 16.4 | Au | 321 | 2.2 | 2 88 10 | O 96%; stretches Ir–O |
| 617.5 | 16.2 | Au | 405 | 2.8 | 42 33 25 | O 97%; stretches Ir–O |
| 636.8 | 15.7 | Au | 249 | 1.7 | 77 4 19 | O 94%; stretches Ir–O |
| 665.7 | 15.0 | Au | 75.4 | 0.5 | 45 52 3 | O 97%; stretches Ir–O |
| 681.8 | 14.7 | Au | 68.0 | 0.5 | 81 1 17 | O 99%; stretches Ir–O |

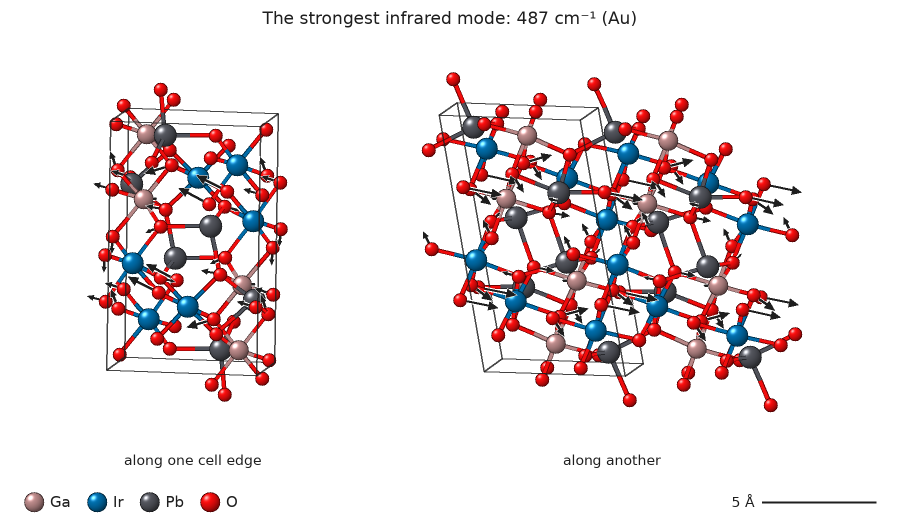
The strongest infrared mode of polymorph S23 of Ga2Ir3Pb3O12, at 487 cm⁻¹ (Au). Its kinetic energy and motion: O 91%; stretches Ir–O and Ga–O. The arrows give the atoms' displacements, much enlarged and seen along two edges of the cell. Those under 15% of the largest are left out.

### The spectrum

A line's oscillator tensor is S(αβ) = 4π(e²/4πε₀) p(α) p(β)/V, with e²/4πε₀ = 14.400 eV Å and V = 561.07 Å³, times 521.47² to put it in cm⁻². With ε∞, from the permittivity's run, in the last row:

| cm⁻¹ | S xx | yy | zz | yz | xz | xy |
| --- | --- | --- | --- | --- | --- | --- |
| 42.3 | 241 | 25 | 1899 | -217 | 677 | -77 |
| 64.9 | 1350 | 386 | 361 | 373 | -698 | -722 |
| 69.4 | 1 | 1484 | 1591 | 1537 | -38 | -37 |
| 72.9 | 1 | 147 | 353 | -228 | 16 | -10 |
| 79.4 | 1533 | 573 | 357 | 452 | -740 | -937 |
| 88.0 | 0 | 2578 | 3193 | -2869 | -3 | 3 |
| 88.3 | 84 | 194 | 3498 | 825 | -541 | -127 |
| 101.6 | 3468 | 1532 | 893 | -1169 | 1759 | -2305 |
| 109.8 | 22486 | 15729 | 2191 | 5871 | 7019 | 18807 |
| 112.7 | 10549 | 2370 | 4306 | 3195 | 6740 | 5000 |
| 130.2 | 20406 | 476 | 1901 | 951 | 6228 | 3116 |
| 137.9 | 611 | 10 | 1595 | -128 | 987 | -79 |
| 153.5 | 6679 | 23 | 50 | 34 | -578 | -390 |
| 162.3 | 7374 | 5683 | 28 | -402 | -458 | 6473 |
| 165.1 | 9 | 952 | 281 | 517 | 49 | 91 |
| 175.0 | 920 | 339 | 854 | -538 | -887 | 558 |
| 202.1 | 202 | 3627 | 7438 | 5194 | -1226 | -856 |
| 212.2 | 418 | 1096 | 168 | -429 | -265 | 677 |
| 217.0 | 873 | 162 | 579 | 306 | 711 | 376 |
| 230.5 | 463 | 3058 | 12171 | -6100 | 2374 | -1190 |
| 238.4 | 2519 | 122 | 6863 | -916 | -4158 | 555 |
| 250.6 | 5999 | 27156 | 103 | 1670 | -785 | -12764 |
| 287.9 | 3542 | 489 | 24 | -109 | -292 | 1316 |
| 292.9 | 411 | 2628 | 17196 | -6723 | -2657 | 1039 |
| 306.8 | 7362 | 32671 | 9912 | -17996 | 8542 | -15509 |
| 325.9 | 66 | 22459 | 8812 | 14068 | 763 | 1218 |
| 340.4 | 561 | 34 | 3414 | 338 | -1384 | -137 |
| 350.6 | 7598 | 45018 | 3804 | 13087 | 5376 | 18495 |
| 356.1 | 32459 | 8944 | 46212 | -20330 | -38730 | 17038 |
| 379.1 | 3558 | 7717 | 298 | 1518 | 1030 | 5240 |
| 381.8 | 4103 | 9140 | 8906 | 9022 | 6045 | 6124 |
| 388.5 | 6859 | 6924 | 4868 | -5806 | -5778 | 6892 |
| 402.5 | 11325 | 64728 | 13941 | 30040 | -12565 | -27074 |
| 425.6 | 2852 | 3839 | 31490 | -10995 | -9477 | 3309 |
| 434.9 | 18017 | 100766 | 42443 | -65397 | 27653 | -42609 |
| 462.4 | 251 | 40236 | 20762 | 28903 | 2283 | 3179 |
| 476.1 | 17393 | 975 | 96439 | 9695 | -40955 | -4117 |
| 479.5 | 21039 | 25509 | 686 | -4184 | 3799 | -23166 |
| 486.7 | 101111 | 110056 | 5303 | -24159 | 23156 | -105488 |
| 497.9 | 38867 | 9470 | 1295 | -3502 | -7094 | 19185 |
| 510.0 | 34493 | 12933 | 112159 | 38086 | -62199 | -21121 |
| 513.9 | 61631 | 4159 | 124367 | -22744 | -87549 | 16011 |
| 525.5 | 1756 | 95050 | 3000 | 16886 | -2295 | -12918 |
| 534.5 | 1459 | 64630 | 45277 | -54095 | -8127 | 9710 |
| 548.6 | 74111 | 696 | 23492 | -4043 | -41726 | 7181 |
| 557.9 | 4670 | 27027 | 262 | -2663 | 1107 | -11235 |
| 564.4 | 33043 | 1235 | 4655 | -2398 | -12402 | 6389 |
| 576.0 | 1115 | 123749 | 47329 | -76531 | 7263 | -11745 |
| 582.2 | 16410 | 17132 | 4548 | -8827 | 8639 | -16767 |
| 585.5 | 69820 | 9912 | 48573 | 21943 | 58235 | 26307 |
| 589.0 | 6191 | 372 | 21888 | 2853 | 11641 | 1517 |
| 593.9 | 19794 | 8033 | 25686 | 14364 | 22548 | 12610 |
| 608.9 | 1305 | 50559 | 5807 | -17134 | 2753 | -8123 |
| 617.5 | 30405 | 24404 | 18147 | 21044 | 23489 | 27239 |
| 636.8 | 34365 | 1985 | 8400 | -4083 | -16990 | 8259 |
| 665.7 | 6074 | 7118 | 371 | 1624 | 1500 | 6576 |
| 681.8 | 9939 | 168 | 2121 | -597 | 4591 | -1293 |
| ε∞ | 5.440 | 6.580 | 5.747 | -0.571 | -0.271 | -0.225 |

Each line is a damped oscillator, which adds S/(ω₀² − ω² − iγω) to ε∞. A harmonic calculation gives no γ, so for drawing and tabulating the curves it is set to 3 cm⁻¹ plus 2% of ω₀, which is a setting and not a result. The peaks' heights rest on that, and their areas don't. With the complex index N = √ε, the reflectivity at normal incidence is |(N − 1)/(N + 1)|² and the absorption coefficient is 4πω Im N, with ω in cm⁻¹. Where a line is strong enough for its longitudinal frequency to lie well above it compared with the damping, the real part of the permittivity along its polarisation is negative over much of the range between the two, so light of that polarisation is strongly reflected there (a reststrahlen band), with a peak reflectivity that depends on the assumed damping. The permittivity has off-diagonal entries, which mix the polarisations, so these curves from its diagonal are approximate.

| cm⁻¹ | ε xx (real, imaginary) | ε yy (real, imaginary) | ε zz (real, imaginary) | Reflectivity along x, y, z (%) | Mean absorption (cm⁻¹) |
| --- | --- | --- | --- | --- | --- |
| 8 | 13.99, 0.02 | 14.41, 0.02 | 13.30, 0.03 | 33.4 34.0 32.4 | 0.322 |
| 16 | 14.10, 0.05 | 14.48, 0.03 | 13.50, 0.08 | 33.6 34.1 32.7 | 1.43 |
| 24 | 14.31, 0.08 | 14.61, 0.05 | 13.93, 0.16 | 33.9 34.2 33.3 | 4.01 |
| 32 | 14.68, 0.15 | 14.80, 0.08 | 14.97, 0.46 | 34.3 34.5 34.7 | 12.0 |
| 40 | 15.52, 0.78 | 15.13, 0.18 | 18.87, 5.03 | 35.5 34.9 40.2 | 116 |
| 48 | 14.93, 0.39 | 15.45, 0.19 | 10.00, 1.35 | 34.7 35.3 27.3 | 57.8 |
| 56 | 16.25, 0.53 | 16.28, 0.36 | 12.72, 0.59 | 36.3 36.3 31.6 | 45.4 |
| 64 | 17.68, 4.60 | 17.96, 2.18 | 15.10, 2.28 | 38.9 38.4 35.2 | 293 |
| 72 | 16.29, 1.17 | 14.04, 2.93 | 11.35, 3.69 | 36.4 34.1 30.9 | 324 |
| 80 | 16.18, 4.65 | 16.09, 2.59 | 14.29, 2.68 | 37.4 36.5 34.4 | 418 |
| 88 | 18.83, 1.65 | 15.88, 7.38 | 11.74, 16.30 | 39.2 38.7 45.1 | 1156 |
| 96 | 24.60, 3.30 | 17.25, 2.22 | 8.27, 2.07 | 44.4 37.7 24.3 | 384 |
| 104 | 29.58, 12.19 | 21.60, 6.85 | 10.83, 2.66 | 49.7 43.1 29.4 | 970 |
| 112 | -2.31, 40.33 | -1.28, 19.75 | 8.72, 9.47 | 65.2 54.7 35.7 | 4367 |
| 120 | 2.08, 6.63 | 4.38, 2.35 | 6.85, 1.48 | 30.3 16.0 20.7 | 1199 |
| 128 | 15.80, 18.99 | 8.31, 1.24 | 9.61, 2.21 | 48.1 23.9 27.0 | 1437 |
| 136 | -5.16, 6.81 | 9.55, 0.65 | 8.63, 2.18 | 57.2 26.2 25.1 | 1761 |
| 144 | 2.46, 2.53 | 10.95, 0.51 | 8.08, 0.68 | 13.4 28.7 23.1 | 560 |
| 152 | 7.07, 7.20 | 12.39, 0.80 | 9.15, 0.37 | 30.9 31.2 25.3 | 894 |
| 160 | 4.69, 6.52 | 14.28, 4.14 | 9.85, 0.37 | 28.3 35.0 26.7 | 1269 |
| 168 | 0.69, 2.46 | 8.94, 2.05 | 10.23, 0.51 | 16.5 25.6 27.5 | 976 |
| 176 | 2.93, 1.49 | 10.59, 0.85 | 10.34, 0.97 | 9.8 28.2 27.8 | 520 |
| 184 | 4.33, 0.54 | 11.64, 0.47 | 10.99, 0.47 | 12.5 29.9 28.8 | 207 |
| 192 | 5.41, 0.38 | 12.68, 0.59 | 12.15, 0.81 | 16.0 31.6 30.8 | 226 |
| 200 | 6.23, 0.43 | 13.69, 2.23 | 13.35, 4.14 | 18.4 33.4 33.9 | 793 |
| 208 | 6.87, 0.49 | 12.24, 1.33 | 9.45, 1.85 | 20.1 31.0 26.5 | 507 |
| 216 | 7.15, 0.92 | 12.79, 1.06 | 11.31, 1.39 | 21.0 31.8 29.6 | 477 |
| 224 | 7.50, 0.53 | 14.20, 1.09 | 13.39, 2.41 | 21.7 33.8 33.1 | 534 |
| 232 | 8.20, 0.93 | 14.15, 2.37 | 9.18, 7.22 | 23.5 34.1 32.5 | 1548 |
| 240 | 7.85, 1.73 | 16.26, 2.24 | 6.66, 4.32 | 23.2 36.6 24.6 | 1391 |
| 248 | 8.63, 2.47 | 18.67, 9.86 | 8.10, 1.11 | 25.4 42.5 23.3 | 1783 |
| 256 | 6.38, 1.32 | 6.62, 5.17 | 9.43, 0.62 | 19.3 26.3 25.9 | 1399 |
| 264 | 7.45, 0.50 | 10.02, 1.52 | 10.44, 0.54 | 21.6 27.4 27.8 | 459 |
| 272 | 8.21, 0.42 | 12.06, 0.99 | 11.44, 0.64 | 23.3 30.7 29.6 | 353 |
| 280 | 9.00, 0.65 | 13.72, 1.04 | 12.76, 1.09 | 25.1 33.1 31.8 | 471 |
| 288 | 8.96, 1.84 | 15.48, 1.84 | 14.72, 3.52 | 25.5 35.6 35.2 | 1200 |
| 296 | 8.96, 1.05 | 16.85, 3.09 | 9.27, 5.31 | 25.1 37.5 29.8 | 1724 |
| 304 | 9.82, 2.30 | 19.05, 9.45 | 11.05, 3.95 | 27.5 42.5 30.7 | 2548 |
| 312 | 7.93, 1.50 | 9.72, 6.40 | 9.38, 2.57 | 23.2 31.8 26.9 | 2169 |
| 320 | 9.03, 0.72 | 14.20, 4.81 | 11.65, 2.20 | 25.2 35.3 30.4 | 1435 |
| 328 | 10.04, 0.74 | 10.47, 7.62 | 10.76, 3.46 | 27.2 34.2 29.9 | 2406 |
| 336 | 11.28, 1.14 | 12.91, 3.52 | 12.45, 2.38 | 29.4 33.0 31.7 | 1394 |
| 344 | 12.99, 2.54 | 17.46, 6.25 | 14.17, 3.57 | 32.6 39.5 34.6 | 2245 |
| 352 | 13.00, 7.84 | 9.66, 14.31 | 15.96, 9.52 | 36.6 42.7 40.4 | 6105 |
| 360 | 4.46, 6.49 | 6.86, 5.44 | 4.25, 8.86 | 28.2 27.2 34.2 | 5956 |
| 368 | 6.62, 2.22 | 10.85, 2.99 | 7.05, 2.91 | 21.0 29.6 22.8 | 2178 |
| 376 | 8.69, 2.37 | 14.14, 4.51 | 9.93, 2.65 | 25.4 35.1 27.9 | 2217 |
| 384 | 8.41, 3.13 | 13.21, 6.09 | 9.89, 3.83 | 25.7 35.2 28.9 | 3130 |
| 392 | 8.07, 2.57 | 15.16, 6.06 | 10.41, 2.90 | 24.4 37.2 28.9 | 2720 |
| 400 | 9.06, 3.10 | 16.60, 13.89 | 12.02, 4.09 | 26.8 44.3 32.2 | 4487 |
| 408 | 7.96, 2.09 | 6.13, 9.03 | 11.24, 3.29 | 23.7 34.2 30.5 | 4102 |
| 416 | 9.46, 1.39 | 10.98, 4.78 | 14.22, 3.60 | 26.3 31.4 34.7 | 2449 |
| 424 | 10.86, 2.09 | 16.11, 6.90 | 15.40, 8.84 | 29.1 38.6 39.5 | 3984 |
| 432 | 11.30, 3.89 | 17.05, 17.82 | 11.65, 10.62 | 31.0 47.5 38.7 | 7159 |
| 440 | 9.28, 2.98 | 1.46, 12.88 | 6.64, 6.88 | 27.1 44.4 30.0 | 7537 |
| 448 | 11.04, 1.80 | 6.26, 5.66 | 10.21, 3.74 | 29.3 27.0 29.3 | 3548 |
| 456 | 13.15, 2.01 | 11.29, 6.47 | 14.07, 4.76 | 32.6 33.6 35.2 | 3495 |
| 464 | 15.82, 3.19 | 9.63, 10.02 | 15.16, 8.31 | 36.4 36.9 38.8 | 5619 |
| 472 | 19.27, 7.14 | 12.28, 7.98 | 17.00, 14.11 | 41.4 36.1 44.6 | 6889 |
| 480 | 18.28, 14.91 | 14.68, 14.84 | 4.90, 14.51 | 45.8 44.4 43.9 | 11402 |
| 488 | 7.73, 20.69 | 2.95, 20.76 | 7.88, 7.64 | 49.9 52.1 32.2 | 14155 |
| 496 | 4.84, 13.93 | 0.62, 9.68 | 13.90, 7.88 | 43.1 40.4 37.4 | 11170 |
| 504 | 5.41, 11.67 | 4.86, 6.72 | 20.22, 16.69 | 39.3 28.9 47.7 | 10496 |
| 512 | 2.69, 15.98 | 8.11, 7.89 | 5.29, 33.73 | 47.4 32.8 59.7 | 16438 |
| 520 | -2.45, 8.70 | 11.50, 12.20 | -9.55, 17.16 | 46.9 40.5 64.3 | 17077 |
| 528 | 1.35, 4.78 | 3.54, 18.14 | -3.75, 9.94 | 25.3 49.2 51.6 | 14948 |
| 536 | 5.09, 4.77 | -2.55, 14.02 | -3.60, 10.01 | 23.8 51.8 51.3 | 14680 |
| 544 | 7.60, 8.90 | -1.10, 6.84 | -2.08, 6.68 | 34.3 39.8 43.7 | 12683 |
| 552 | 1.47, 10.57 | 3.22, 6.10 | -1.38, 5.60 | 40.6 27.4 39.1 | 12465 |
| 560 | 2.17, 7.77 | 4.40, 7.74 | 1.36, 4.33 | 33.4 31.5 23.5 | 10507 |
| 568 | 1.64, 7.05 | 7.31, 9.86 | 4.13, 5.81 | 32.3 35.9 26.3 | 10643 |
| 576 | 4.32, 7.13 | 1.95, 18.13 | 3.80, 10.27 | 30.0 50.3 37.5 | 14865 |
| 584 | 2.38, 12.38 | -5.52, 11.40 | 0.48, 12.13 | 42.6 56.7 44.7 | 18815 |
| 592 | -3.49, 9.11 | -3.79, 6.50 | -4.70, 10.02 | 50.5 51.4 54.4 | 19239 |
| 600 | -3.01, 4.77 | -1.10, 5.51 | -5.08, 5.24 | 48.6 37.5 59.5 | 16083 |
| 608 | -0.62, 3.59 | -1.06, 8.00 | -3.02, 3.61 | 30.7 41.5 51.3 | 14163 |
| 616 | 0.01, 4.77 | -3.87, 6.46 | -2.36, 3.57 | 30.2 51.8 45.9 | 14846 |
| 624 | -0.76, 3.65 | -4.09, 3.42 | -2.41, 2.34 | 32.0 60.1 52.0 | 14034 |
| 632 | 0.26, 3.86 | -2.56, 1.85 | -1.39, 1.74 | 25.8 58.3 42.7 | 11591 |
| 640 | -1.50, 3.80 | -1.45, 1.27 | -1.17, 1.46 | 38.2 50.0 41.7 | 11271 |
| 648 | -1.14, 1.83 | -0.51, 0.91 | -0.59, 0.83 | 37.8 32.9 37.2 | 8322 |
| 656 | -0.10, 1.23 | 0.27, 0.86 | 0.04, 0.58 | 19.4 10.8 17.2 | 5203 |
| 664 | 0.52, 1.30 | 0.64, 1.09 | 0.55, 0.48 | 10.1 7.4 3.9 | 4229 |
| 672 | 0.76, 1.16 | 0.66, 0.79 | 0.95, 0.43 | 7.0 5.0 1.1 | 3392 |
| 680 | 0.95, 1.32 | 1.08, 0.49 | 1.24, 0.46 | 7.3 1.3 1.3 | 2895 |
| 688 | 0.75, 0.91 | 1.48, 0.36 | 1.41, 0.36 | 5.2 1.5 1.3 | 2193 |
| 696 | 1.11, 0.50 | 1.82, 0.29 | 1.67, 0.26 | 1.4 2.4 1.8 | 1269 |
| 704 | 1.48, 0.34 | 2.11, 0.24 | 1.91, 0.21 | 1.4 3.5 2.7 | 866 |
| 712 | 1.77, 0.26 | 2.36, 0.21 | 2.13, 0.18 | 2.2 4.6 3.5 | 666 |
| 720 | 2.02, 0.21 | 2.58, 0.18 | 2.32, 0.15 | 3.1 5.5 4.3 | 545 |
| 728 | 2.22, 0.18 | 2.78, 0.16 | 2.48, 0.14 | 3.9 6.3 5.0 | 462 |
| 736 | 2.40, 0.15 | 2.96, 0.15 | 2.64, 0.12 | 4.7 7.1 5.7 | 401 |
| 744 | 2.56, 0.13 | 3.12, 0.13 | 2.78, 0.11 | 5.4 7.7 6.3 | 353 |
| 752 | 2.70, 0.12 | 3.27, 0.12 | 2.90, 0.10 | 5.9 8.3 6.8 | 316 |
| 760 | 2.83, 0.11 | 3.41, 0.11 | 3.02, 0.10 | 6.5 8.9 7.3 | 285 |
| 768 | 2.94, 0.10 | 3.54, 0.10 | 3.13, 0.09 | 7.0 9.4 7.7 | 259 |
| 776 | 3.05, 0.09 | 3.65, 0.10 | 3.23, 0.08 | 7.4 9.8 8.1 | 237 |
| 784 | 3.15, 0.08 | 3.76, 0.09 | 3.32, 0.08 | 7.8 10.2 8.5 | 219 |
| 792 | 3.24, 0.08 | 3.87, 0.08 | 3.41, 0.07 | 8.2 10.6 8.8 | 202 |
| 800 | 3.32, 0.07 | 3.96, 0.08 | 3.49, 0.07 | 8.5 11.0 9.2 | 188 |

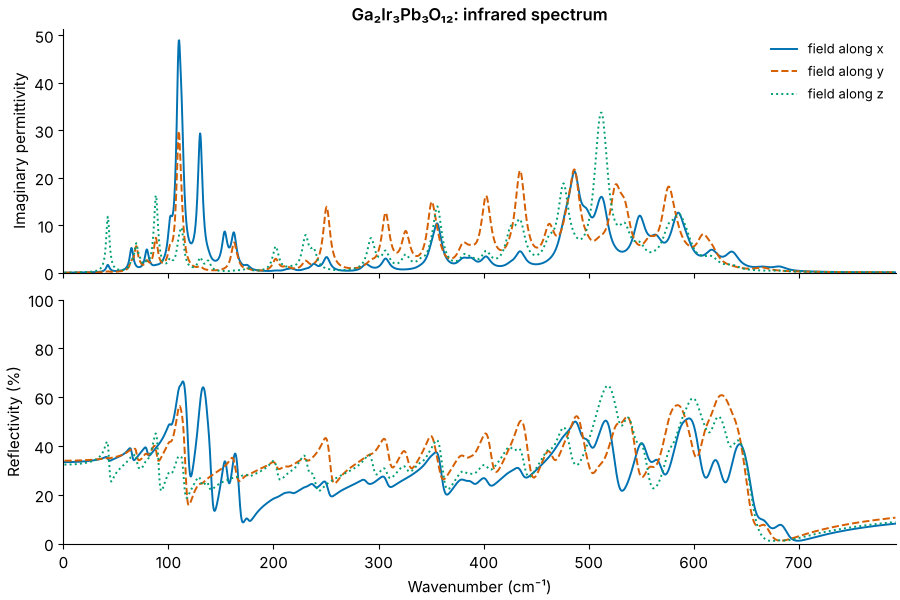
The imaginary permittivity (top) and the reflectivity at normal incidence (bottom) of polymorph S23 of Ga2Ir3Pb3O12, for light polarised along each Cartesian axis. Each line has an assumed width of 3 cm⁻¹ plus 2% of its frequency.

Without damping, the widest bands of negative permittivity are 637–656 cm⁻¹ along x and z; 618–636 cm⁻¹ along y.

### Error bars

The whole strength is 14680 ± 2 km/mol per formula unit. Worked out again, it changes by 1.1 with the field's response from the other k-mesh.

The error bars are numerical, and rounded up. They leave out the functional's own error, which is usually the larger, and all effects of temperature.

### Limits

Widths are assumed. Overtones, combinations, free carriers and the shifts that a powder's grains cause are left out.

## Phonon polaritons: polymorph S23 of Ga2Ir3Pb3O12

The modes are from r²SCAN+rVV10 with a Hubbard U of 3.8 eV on Ir, and the response to a field from HSE06, in our DFT code. The log of the vibrations tells of the spins and the U.

Light and a polar vibration of the same frequency mix into a phonon polariton. Its wave vector is k = 2πν√ε(ν), where ε(ν) is ε∞ plus each mode's S/(ν₀² − ν²). The strengths S follow from the Born charges and the modes, and are printed in the log of the infrared spectrum.

With ε∞ of 5.440, 6.580 and 5.747 along x, y and z, and without damping, these give the following. A dash marks a negative permittivity, at which no wave travels. Only the diagonal is used, which is approximate in a crystal of this low symmetry.

| cm⁻¹ | ε xx | ε yy | ε zz | k/2π along x, y, z's fields (cm⁻¹) |
| --- | --- | --- | --- | --- |
| 10.4 | 14.01 | 14.43 | 13.34 | 39 40 38 |
| 20.4 | 14.20 | 14.54 | 13.70 | 77 78 76 |
| 30.4 | 14.59 | 14.76 | 14.71 | 116 117 117 |
| 40.4 | 16.32 | 15.23 | 24.96 | 163 158 202 |
| 50.4 | 15.29 | 15.66 | 10.95 | 197 199 167 |
| 60.4 | 17.96 | 17.34 | 14.18 | 256 252 227 |
| 70.4 | 15.41 | 6.08 | 3.10 | 276 174 124 |
| 80.4 | 7.54 | 13.12 | 12.86 | 221 291 288 |
| 90.4 | 20.11 | 10.27 | -5.08 | 405 290 – |
| 100.4 | 41.62 | 25.95 | 13.58 | 648 511 370 |
| 110.4 | -126.17 | -95.60 | 1.58 | – – 139 |
| 120.4 | 2.28 | 4.15 | 6.76 | 182 245 313 |
| 130.4 | -422.57 | -1.36 | -30.80 | – – – |
| 140.4 | -1.61 | 10.33 | 6.08 | – 451 346 |
| 150.4 | 10.59 | 12.17 | 8.98 | 489 525 451 |
| 160.4 | 12.70 | 20.96 | 9.97 | 572 734 507 |
| 170.4 | 1.60 | 9.28 | 10.61 | 215 519 555 |
| 180.4 | 3.49 | 11.09 | 10.47 | 337 601 584 |
| 190.4 | 5.20 | 12.51 | 11.99 | 434 674 659 |
| 200.4 | 6.50 | 17.80 | 21.71 | 511 845 934 |
| 210.4 | 7.56 | 13.58 | 10.04 | 578 775 667 |
| 220.4 | 6.80 | 13.47 | 12.28 | 575 809 772 |
| 230.4 | 20.97 | 98.71 | 346.64 | 1055 2289 4290 |
| 240.4 | 5.94 | 16.93 | 0.69 | 586 989 200 |
| 250.4 | 57.18 | 238.00 | 9.26 | 1894 3863 762 |
| 260.4 | 6.84 | 7.90 | 9.99 | 681 732 823 |
| 270.4 | 8.07 | 11.63 | 11.27 | 768 922 908 |
| 280.4 | 9.26 | 13.91 | 13.12 | 853 1046 1016 |
| 290.4 | 6.92 | 17.29 | 23.52 | 764 1207 1408 |
| 300.4 | 10.18 | 21.47 | 10.10 | 959 1392 955 |
| 310.4 | 5.78 | 0.51 | 6.32 | 747 221 780 |
| 320.4 | 9.04 | 16.68 | 12.69 | 963 1309 1141 |
| 330.4 | 10.46 | 6.25 | 9.44 | 1069 826 1015 |
| 340.4 | -43.60 | 13.09 | -328.11 | – 1232 – |
| 350.4 | 79.67 | 384.41 | 52.46 | 3128 6870 2538 |
| 360.4 | -1.84 | 4.11 | -4.56 | – 730 – |
| 370.4 | 7.25 | 12.28 | 7.74 | 997 1298 1030 |
| 380.4 | 9.19 | 14.97 | 18.00 | 1153 1472 1614 |
| 390.4 | 3.88 | 10.99 | 7.11 | 769 1294 1041 |
| 400.4 | 14.80 | 49.83 | 19.23 | 1540 2827 1756 |
| 410.4 | 7.83 | 4.23 | 11.69 | 1148 844 1403 |
| 420.4 | 10.81 | 15.08 | 20.20 | 1382 1632 1889 |
| 430.4 | 13.95 | 34.11 | 14.56 | 1607 2514 1642 |
| 440.4 | 7.39 | -9.50 | 1.89 | 1197 – 606 |
| 450.4 | 11.66 | 7.81 | 11.55 | 1538 1259 1531 |
| 460.4 | 15.13 | 31.12 | 26.02 | 1791 2568 2348 |
| 470.4 | 22.08 | 11.05 | 25.94 | 2210 1564 2396 |
| 480.4 | -1.37 | -7.36 | -11.56 | – – – |
| 490.4 | -14.67 | -23.63 | 8.21 | – – 1405 |
| 500.4 | -8.97 | -1.40 | 22.34 | – – 2365 |
| 510.4 | -60.98 | -20.07 | -215.34 | – – – |
| 520.4 | -7.82 | 22.91 | -20.96 | – 2491 – |
| 530.4 | 2.30 | 0.42 | 3.23 | 804 346 953 |
| 540.4 | 10.21 | -9.53 | -6.77 | 1727 – – |
| 550.4 | -32.16 | 3.13 | -13.10 | – 974 – |
| 560.4 | 4.97 | -3.00 | 2.20 | 1250 – 832 |
| 570.4 | 0.22 | 19.61 | 9.61 | 265 2526 1768 |
| 580.4 | 20.19 | -12.94 | 3.99 | 2608 – 1160 |
| 590.4 | -12.03 | -6.15 | -18.56 | – – – |
| 600.4 | -5.12 | 0.14 | -7.69 | – 227 – |
| 610.4 | 0.68 | -28.34 | -5.20 | 505 – – |
| 620.4 | -8.26 | -11.66 | -7.37 | – – – |
| 630.4 | 2.16 | -3.39 | -1.35 | 927 – – |
| 640.4 | -7.84 | -1.94 | -2.79 | – – – |
| 650.4 | -1.30 | -0.31 | -0.57 | – – – |
| 660.4 | 0.83 | 1.22 | 0.32 | 601 730 374 |
| 670.4 | 0.10 | -0.28 | 0.84 | 213 – 616 |
| 680.4 | 5.73 | 1.08 | 2.27 | 1628 706 1024 |
| 690.4 | 0.38 | 1.54 | 1.38 | 427 857 810 |
| 700.4 | 1.23 | 1.96 | 1.78 | 778 981 935 |
| 710.4 | 1.68 | 2.30 | 2.07 | 922 1077 1023 |
| 720.4 | 2.01 | 2.58 | 2.31 | 1021 1158 1096 |
| 730.4 | 2.27 | 2.83 | 2.52 | 1099 1229 1160 |
| 740.4 | 2.48 | 3.05 | 2.71 | 1166 1292 1219 |
| 750.4 | 2.67 | 3.24 | 2.87 | 1225 1351 1272 |
| 760.4 | 2.83 | 3.41 | 3.02 | 1279 1405 1322 |
| 770.4 | 2.97 | 3.57 | 3.16 | 1328 1456 1368 |
| 780.4 | 3.10 | 3.71 | 3.28 | 1374 1504 1413 |
| 790.4 | 3.22 | 3.84 | 3.39 | 1418 1549 1455 |
| 800.4 | 3.32 | 3.96 | 3.49 | 1459 1593 1496 |
| 810.4 | 3.42 | 4.07 | 3.59 | 1498 1636 1535 |
| 820.4 | 3.51 | 4.18 | 3.68 | 1536 1676 1573 |
| 830.4 | 3.59 | 4.27 | 3.76 | 1573 1716 1610 |
| 840.4 | 3.66 | 4.36 | 3.83 | 1609 1755 1646 |
| 850.4 | 3.73 | 4.44 | 3.91 | 1643 1792 1681 |
| 860.4 | 3.80 | 4.52 | 3.97 | 1677 1829 1715 |

Where some of the whole tensor's principal values are negative and others positive the crystal is hyperbolic, and guides light on cones. These are the ranges over which the number of negative values stays the same, leaving out those narrower than 3 cm⁻¹:

| From (cm⁻¹) | To (cm⁻¹) | Signs |
| --- | --- | --- |
| 113 | 123 | one principal value negative |
| 130 | 138 | one principal value negative |
| 138 | 146 | one principal value negative |
| 154 | 157 | one principal value negative |
| 165 | 173 | one principal value negative |
| 251 | 256 | one principal value negative |
| 307 | 314 | one principal value negative |
| 326 | 330 | one principal value negative |
| 351 | 356 | one principal value negative |
| 358 | 366 | one principal value negative |
| 382 | 386 | one principal value negative |
| 389 | 393 | one principal value negative |
| 403 | 412 | one principal value negative |
| 435 | 448 | one principal value negative |
| 463 | 468 | one principal value negative |
| 476 | 479 | one principal value negative |
| 481 | 484 | one principal value negative |
| 487 | 498 | one principal value negative |
| 501 | 509 | one principal value negative |
| 510 | 513 | one principal value negative |
| 514 | 525 | one principal value negative |
| 528 | 534 | one principal value negative |
| 535 | 544 | two negative |
| 544 | 547 | one principal value negative |
| 549 | 558 | one principal value negative |
| 560 | 563 | one principal value negative |
| 564 | 576 | one principal value negative |
| 576 | 580 | two negative |
| 582 | 585 | two negative |
| 594 | 600 | all three negative |
| 600 | 607 | two negative |
| 609 | 616 | two negative |
| 618 | 637 | two negative |
| 637 | 650 | all three negative |
| 650 | 655 | two negative |
| 655 | 660 | one principal value negative |
| 666 | 675 | one principal value negative |
| 682 | 689 | one principal value negative |

A flat face binds a surface polariton near where ε rises through −1, and a small sphere resonates where it rises through −2. Taking each axis as if it were isotropic, and leaving out crossings that lie within 1 cm⁻¹ of a mode with strength along that axis:

| Axis | ε = −1 (cm⁻¹) | ε = −2 (cm⁻¹) |
| --- | --- | --- |
| x | 112, 119, 141, 156, 167, 252, 308, 361, 404, 437, 493, 502, 511, 524, 527, 555, 570, 592, 606, 626, 652, 668, 686 | 112, 119, 140, 156, 167, 252, 308, 360, 404, 437, 492, 502, 511, 524, 527, 555, 569, 592, 605, 625, 648, 667, 684 |
| y | 117, 164, 255, 310, 328, 354, 358, 408, 443, 466, 481, 495, 501, 511, 530, 546, 561, 592, 599, 615, 636, 645, 669 | 116, 163, 254, 310, 328, 354, 358, 408, 443, 465, 481, 495, 500, 511, 530, 545, 561, 592, 598, 615, 634, 640, 668 |
| z | 44, 91, 115, 204, 232, 240, 295, 308, 327, 362, 404, 428, 439, 464, 483, 512, 529, 544, 556, 579, 588, 592, 607, 613, 631, 647 | 44, 91, 115, 204, 232, 240, 295, 308, 361, 404, 427, 439, 464, 482, 512, 529, 543, 555, 579, 588, 592, 607, 612, 629, 642 |

With a break of under 0.5 cm⁻¹ taken as none, the widest band in which ε is under −1 is 636.8–651.7 cm⁻¹ along x, 617.5–635.6 cm⁻¹ along y and 513.9–529.0 cm⁻¹ along z. Such a band can end within 1 cm⁻¹ of a mode, and so at a crossing that the table leaves out.

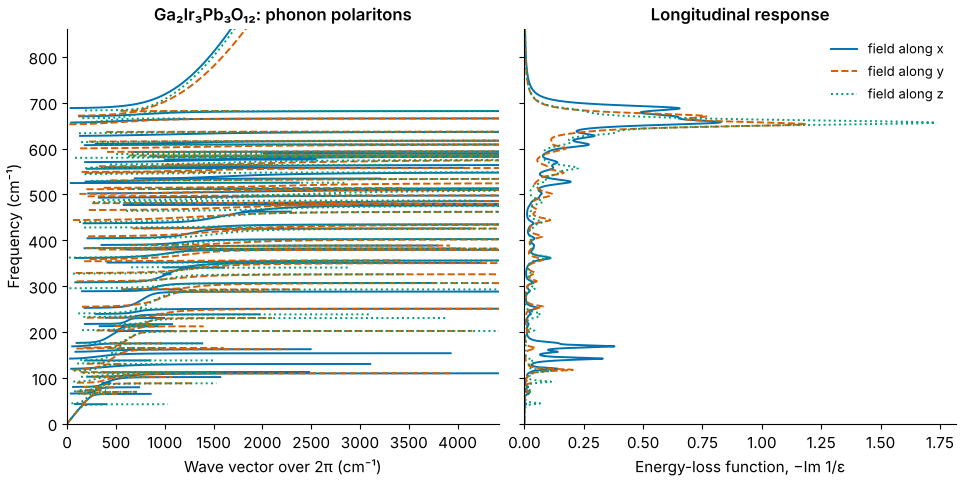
Left: the dispersion of light in polymorph S23 of Ga2Ir3Pb3O12, without damping, for a field along each Cartesian axis. No wave travels where a curve is missing. Right: the energy-loss function with the assumed widths, which peaks at the longitudinal frequencies.

The widest ranges over which it is hyperbolic without a break, on a grid with steps of 0.14 cm⁻¹, are 600–637, 514–547 and 487–509 cm⁻¹.

## Isotope shifts of the vibrations: polymorph S23 of Ga2Ir3Pb3O12

The modes are from r²SCAN+rVV10 with a Hubbard U of 3.8 eV on Ir, in our DFT code. The log of the vibrations tells of the spins and the U.

Changing an isotope changes the masses and leaves the force constants alone, so the shifts show which atoms each line belongs to. The dynamical matrix was built again from the force constants that were calculated for the vibrations at Γ, with each of the elements below in turn given another mass, and modes were paired by the overlap of their eigenvectors. A star marks a pair whose squared overlap is under 0.7, where the new mass mixes neighbouring modes and the shift means little. The masses are physical constants.

| Element | Usual mass (amu) | Substituted mass (amu) |
| --- | --- | --- |
| O | 15.999 | 17.999 |
| Ga | 69.723 | 70.925 |

| cm⁻¹ | Symmetry | O's share (%), and shift with ¹⁸O (cm⁻¹) | Ga's share (%), and shift with ⁷¹Ga (cm⁻¹) |
| --- | --- | --- | --- |
| 38.3 | Ag | 10, -0.24 | 5, -0.02 |
| 42.3 | Au | 11, -0.28 | 8, -0.03 |
| 47.7 | Ag | 3, -0.09 | 1, 0.00 |
| 59.1 | Ag | 6, -0.24 | 2, -0.01 |
| 64.9 | Au | 4, -0.16 | 2, -0.01 |
| 69.4 | Au | 6, -0.25 | 4, -0.02 |
| 70.5 | Ag | 4, -0.17 | 4, -0.03 |
| 72.9 | Au | 5, -0.23 | 4, -0.03 |
| 75.7 | Ag | 2, -0.11 | 4, -0.03 |
| 78.8 | Ag | 5, -0.25 | 8, -0.05 |
| 79.4 | Au | 3, -0.15 | 2, -0.01 |
| 81.2 | Ag | 3, -0.13 | 1, -0.01 |
| 84.4 | Ag | 2, -0.10 | 3, -0.02 |
| 88.0 | Au | 4, -0.25 | 5, -0.04 |
| 88.3 | Au | 4, -0.20 | 4, -0.03 |
| 91.8 | Ag | 2, -0.11 | 2, -0.01 |
| 95.8 | Ag | 15, -0.86 | 11, -0.09 |
| 101.6 | Au | 6, -0.38 | 4, -0.04 |
| 109.2 | Ag | 18, -1.25 | 5, -0.05 |
| 109.8 | Au | 12, -0.80 | 2, -0.02 |
| 112.7 | Au | 16, -1.13 | 6, -0.06 |
| 127.1 | Ag | 18, -1.43 | 14, -0.15 |
| 130.2 | Au | 14, -1.16 | 3, -0.03 |
| 132.0 | Ag | 28, -2.34 | 5, -0.05 |
| 137.7 | Ag | 15, -1.26 | 10, -0.11 |
| 137.9 | Au | 11, -0.97 | 9, -0.10 |
| 145.3 | Ag | 15, -1.35 | 4, -0.05 |
| 153.5 | Au | 13, -1.23 | 35, -0.47 |
| 160.2 | Ag | 21, -2.10 | 52, -0.71 |
| 162.3 | Au | 22, -2.34 | 58, -0.81 |
| 165.1 | Au | 14, -1.32 | 54, -0.76 |
| 168.4 | Ag | 12, -1.21 | 70, -1.00 |
| 175.0 | Au | 18, -2.04 | 31, -0.46 |
| 177.0 | Ag | 15, -1.63 | 28, -0.43 |
| 200.3 | Ag | 18, -2.46 | 16, -0.29 |
| 202.1 | Au | 42, -5.37 | 33, -0.58 |
| 206.4 | Ag | 16, -2.06 | 51, -0.90 |
| 212.2 | Au | 14, -1.96 | 6, -0.11 |
| 217.0 | Au | 20, -3.27 | 40, -0.73 |
| 229.1 | Ag | 53, -7.80 | 23, -0.46 |
| 230.5 | Au | 58, -7.49 | 28, -0.54 |
| 232.3 | Ag | 56, -6.62 | 16, -0.30 |
| 238.4 | Au | 71, -9.23 | 15, -0.30 |
| 244.8 | Ag | 27, -5.08 | 25, -0.53 |
| 250.6 | Au | 16, -2.55 | 68, -1.44 |
| 254.7 | Ag | 42, -5.85 | 37, -0.82 |
| 266.2 | Ag | 48, -7.81 | 31, -0.68 |
| 275.7 | Ag | 39, -5.76 | 42, -0.99 |
| 287.9 | Au | 69, -12.95 | 20, -0.54 |
| 290.1 | Ag | 42, -7.40 | 36, -0.89 |
| 292.9 | Au | 63, -9.32 | 27, -0.63 |
| 306.8 | Au | 80, -13.70 | 13, -0.34 |
| 317.9 | Ag | 67, -11.53 | 23, -0.60 |
| 325.0 | Ag | 90, -16.72 | 3, -0.07 |
| 325.9 | Au | 88, -16.23 | 9, -0.24 |
| 333.8 | Ag | 84, -15.58 | 9, -0.25 |
| 340.4 | Au | 94, -18.19 | 3, -0.09 |
| 343.8 | Ag | 88, -16.86 | 7, -0.22 |
| 350.6 | Au | 75, -15.62 | 10, -0.30 |
| 356.1 | Au | 91, -17.41 | 6, -0.18 |
| 370.4 | Ag | 90, -19.24 | 6, -0.18 |
| 375.8 | Ag | 91, -19.14 | 3, -0.08 |
| 379.1 | Au | 93, -20.20 | 4, -0.14 |
| 381.8 | Au | 90, -18.97 | 4, -0.13 |
| 388.5 | Au | 87, -19.18 | 9, -0.28 |
| 396.3 | Ag | 95, -21.50 | 3, -0.11 |
| 402.5 | Au | 94, -21.55 | 3, -0.09 |
| 418.0 | Ag | 94, -22.43 | 3, -0.10 |
| 425.6 | Au | 93, -22.69 | 4, -0.14 |
| 429.1 | Ag | 94, -22.93 | 3, -0.12 |
| 434.9 | Au | 86, -21.36 | 9, -0.32 |
| 451.3 | Ag | 92, -23.63 | 2, -0.07 |
| 455.4 | Ag | 90, -23.39 | 1, -0.03 |
| 462.4 | Au | 89, -23.53 | 2, -0.09 |
| 469.8 | Ag | 91, -24.42 | 5, -0.19 |
| 476.1 | Au | 89, -24.13 | 5, -0.21 |
| 478.1 | Ag | 90, -24.63 | 5, -0.19 |
| 479.5 | Au | 94, -25.73 | 2, -0.08 |
| 483.6 | Ag | 89, -24.51 | 4, -0.15 |
| 486.7 | Au | 91, -25.30 | 3, -0.14 |
| 488.5 | Ag | 92, -25.50 | 1, -0.04 |
| 497.9 | Au | 94, -26.63 | 3, -0.13 |
| 503.0 | Ag | 93, -26.47 | 5, -0.21 |
| 510.0 | Au | 92, -26.82 | 2, -0.10 |
| 510.9 | Ag | 97, -28.34 | 1, -0.03 |
| 513.9 | Au | 92, -26.96 | 1, -0.06 |
| 514.9 | Ag | 92, -27.01 | 3, -0.14 |
| 521.1 | Ag | 94, -28.06 | 1, -0.04 |
| 525.5 | Au | 93, -27.85 | 3, -0.12 |
| 534.5 | Au | 94, -28.61 | 0, -0.02 |
| 534.7 | Ag | 97, -29.55 | 1, -0.03 |
| 545.3 | Ag | 98, -30.42 | 1, -0.05 |
| 548.6 | Au | 97, -30.29 | 1, -0.03 |
| 552.6 | Ag | 95, -30.09 | 1, -0.03 |
| 557.9 | Au | 94, -30.07 | 2, -0.11 |
| 564.4 | Au | 97, -31.35 | 0, -0.01 |
| 564.7 | Ag | 95, -30.72 | 1, -0.07 |
| 572.0 | Ag | 97, -31.71 | 0, -0.01 |
| 576.0 | Au | 95, -31.25 | 1, -0.04 |
| 582.2 | Au | 96, -32.22 | 0, -0.02 |
| 582.4 | Ag | 98, -32.45 | 1, -0.03 |
| 585.5 | Au | 95, -31.49 | 1, -0.04 |
| 586.4 | Ag | 97, -32.50 | 1, -0.04 |
| 589.0 | Au | 97, -32.43 | 0, 0.00 |
| 593.9 | Au | 95, -32.33 | 2, -0.09 |
| 596.5 | Ag | 96, -32.65 | 0, -0.02 |
| 604.7 | Ag | 95, -32.76 | 1, -0.06 |
| 608.9 | Au | 96, -33.26 | 1, -0.04 |
| 617.5 | Au | 97, -34.14 | 1, -0.06 |
| 618.4 | Ag | 97, -34.08 | 1, -0.04 |
| 629.3 | Ag | 96, -34.65 | 1, -0.04 |
| 636.8 | Au | 94, -34.11 | 0, -0.01 |
| 641.5 | Ag | 95, -34.44 | 0, -0.02 |
| 658.7 | Ag | 99, -37.11 | 0, 0.00 |
| 665.7 | Au | 97, -36.86 | 0, -0.01 |
| 681.8 | Au | 99, -38.58 | 0, -0.01 |
| 685.1 | Ag | 99, -38.66 | 0, -0.01 |

For a small change of mass, or a mode that the element dominates, and unless the mode mixes with a near one of its own symmetry, a shift is close to ω[√(1 − s(1 − m/m′)) − 1], where m and m′ are the two masses and s is the element's share of the kinetic energy. That is exact for a diatomic molecule, and for any mode to first order in the change of mass. For the mode at 685 cm⁻¹ (Ag) with ¹⁸O that is 685.1 × [√(1 − 0.987 × 0.1111) − 1] = -38.68 cm⁻¹, against -38.66 from the whole matrix. The shifts are harmonic, and leave out the change of volume and the disorder of a mixture of isotopes.

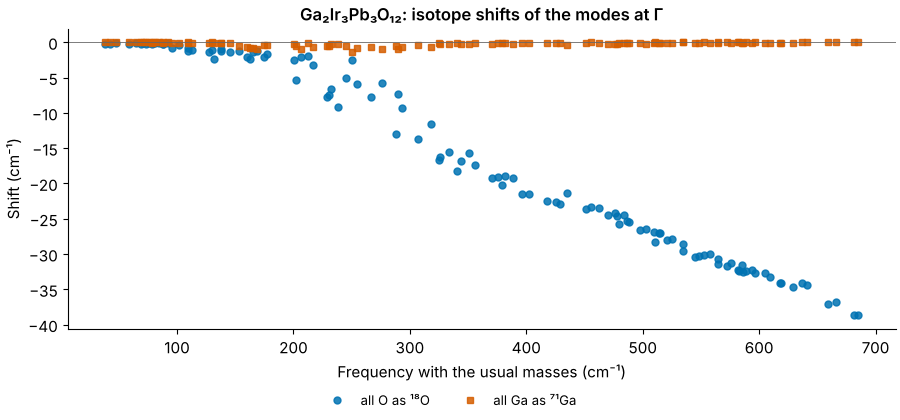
How far each real mode at Γ of polymorph S23 of Ga2Ir3Pb3O12 moves when all atoms of one element are given another isotope's mass.

## Thermal expansion and heat capacity of polymorph S23

The phonons here are calculated in the learned interatomic potential that was used for the structure search.

A harmonic crystal doesn't expand. A real one does because its frequencies change with strain, so that straining it can lower the phonons' free energy at the cost of some elastic energy. Two routes are taken. The first expands to first order about the static structure, which gives every direction. The second finds the least of the free energy over several volumes, which also gives the bulk modulus against temperature, but it keeps the static shape of the cell at each volume. Neither includes the change of frequency that the phonons' own amplitudes bring.

### Polymorph S23

The structure (P-1, 40 atoms) was taken from DFT and relaxed again in the learned potential, since phonons need a structure at rest in the forces that are used. Its volume went from 14.042 to 13.996 Å³ per atom, a change of −0.3%, and the furthest that an atom moved within the cell was 0.058 Å. The conventional cell is then a = 7.183, b = 7.640 and c = 11.512 Å, with α = 82.2°, β = 77.0° and γ = 65.6°.

The force constants come from moving each of the 40 atoms of the primitive cell by ±0.02 Å along three axes, in a supercell of 3120 atoms whose shortest repeat is 36.4 Å. On a mesh of 10×8×6 wave vectors, which avoids Γ, the frequencies reach 20.00 THz and average 10.21 THz. The lowest is 0.15 THz, so none is imaginary.

The mesh's modes are spread as follows, per atom of the crystal. Each mode is divided among the elements by their shares of its kinetic energy.

| Frequency (THz) | All | O | Ga | Ir | Pb |
| --- | --- | --- | --- | --- | --- |
| 0.00 to 0.67 | 0.0066 | 0.0008 | 0.0006 | 0.0024 | 0.0028 |
| 0.67 to 1.33 | 0.0687 | 0.0065 | 0.0040 | 0.0178 | 0.0404 |
| 1.33 to 2.00 | 0.1297 | 0.0089 | 0.0058 | 0.0233 | 0.0917 |
| 2.00 to 2.67 | 0.2257 | 0.0097 | 0.0085 | 0.0266 | 0.1809 |
| 2.67 to 3.33 | 0.1260 | 0.0129 | 0.0065 | 0.0394 | 0.0673 |
| 3.33 to 4.00 | 0.1142 | 0.0179 | 0.0083 | 0.0599 | 0.0282 |
| 4.00 to 4.67 | 0.0936 | 0.0134 | 0.0111 | 0.0544 | 0.0148 |
| 4.67 to 5.34 | 0.1491 | 0.0220 | 0.0759 | 0.0388 | 0.0123 |
| 5.34 to 6.00 | 0.0570 | 0.0102 | 0.0157 | 0.0292 | 0.0018 |
| 6.00 to 6.67 | 0.0894 | 0.0272 | 0.0255 | 0.0350 | 0.0017 |
| 6.67 to 7.34 | 0.0920 | 0.0439 | 0.0223 | 0.0239 | 0.0019 |
| 7.34 to 8.00 | 0.0848 | 0.0344 | 0.0334 | 0.0156 | 0.0013 |
| 8.00 to 8.67 | 0.0656 | 0.0312 | 0.0228 | 0.0108 | 0.0008 |
| 8.67 to 9.34 | 0.0616 | 0.0393 | 0.0156 | 0.0060 | 0.0007 |
| 9.34 to 10.00 | 0.0961 | 0.0784 | 0.0105 | 0.0066 | 0.0006 |
| 10.00 to 10.67 | 0.0697 | 0.0624 | 0.0032 | 0.0036 | 0.0004 |
| 10.67 to 11.34 | 0.0769 | 0.0689 | 0.0038 | 0.0038 | 0.0003 |
| 11.34 to 12.00 | 0.0679 | 0.0617 | 0.0039 | 0.0021 | 0.0002 |
| 12.00 to 12.67 | 0.0894 | 0.0830 | 0.0035 | 0.0025 | 0.0004 |
| 12.67 to 13.34 | 0.0736 | 0.0681 | 0.0021 | 0.0033 | 0.0002 |
| 13.34 to 14.00 | 0.0760 | 0.0688 | 0.0029 | 0.0043 | 0.0001 |
| 14.00 to 14.67 | 0.1107 | 0.1017 | 0.0028 | 0.0061 | 0.0001 |
| 14.67 to 15.34 | 0.1495 | 0.1386 | 0.0035 | 0.0073 | 0.0001 |
| 15.34 to 16.01 | 0.1508 | 0.1426 | 0.0025 | 0.0056 | 0.0001 |
| 16.01 to 16.67 | 0.1377 | 0.1319 | 0.0019 | 0.0038 | 0.0001 |
| 16.67 to 17.34 | 0.1129 | 0.1083 | 0.0010 | 0.0035 | 0.0001 |
| 17.34 to 18.01 | 0.1511 | 0.1451 | 0.0009 | 0.0050 | 0.0001 |
| 18.01 to 18.67 | 0.1151 | 0.1098 | 0.0008 | 0.0042 | 0.0003 |
| 18.67 to 19.34 | 0.1123 | 0.1084 | 0.0006 | 0.0031 | 0.0002 |
| 19.34 to 20.01 | 0.0461 | 0.0440 | 0.0002 | 0.0018 | 0.0001 |

#### Heat capacity and entropy

With x = hν/kT, a mode adds k·x²eˣ/(eˣ − 1)² to the heat capacity, k[x/(eˣ − 1) − ln(1 − e⁻ˣ)] to the entropy, and hν/2 + kT ln(1 − e⁻ˣ) to the free energy. These are averaged over the mesh, and given per atom. The mean square frequency is 138.91 THz², which corresponds to a Debye temperature of (h/k)·√(5⟨ν²⟩/3) = 730 K.

| T (K) | Free energy (meV) | Energy (meV) | Entropy (k) | Cv (k) | Cv (J/(g K)) |
| --- | --- | --- | --- | --- | --- |
| 0 | 63.35 | 63.35 | 0.0000 | 0.0000 | 0.0000 |
| 30 | 63.26 | 63.57 | 0.1206 | 0.2569 | 0.0279 |
| 40 | 63.12 | 63.85 | 0.2132 | 0.3921 | 0.0426 |
| 50 | 62.89 | 64.25 | 0.3143 | 0.5166 | 0.0562 |
| 75 | 61.93 | 65.66 | 0.5767 | 0.7885 | 0.0857 |
| 100 | 60.41 | 67.62 | 0.8372 | 1.0314 | 0.1121 |
| 125 | 58.33 | 70.09 | 1.0923 | 1.2619 | 0.1372 |
| 150 | 55.71 | 73.05 | 1.3418 | 1.4788 | 0.1608 |
| 200 | 48.88 | 80.25 | 1.8202 | 1.8497 | 0.2011 |
| 250 | 40.07 | 88.85 | 2.2645 | 2.1274 | 0.2313 |
| 300 | 29.42 | 98.47 | 2.6710 | 2.3274 | 0.2530 |
| 350 | 17.11 | 108.83 | 3.0412 | 2.4712 | 0.2686 |
| 400 | 3.26 | 119.71 | 3.3784 | 2.5760 | 0.2800 |
| 450 | −11.97 | 130.99 | 3.6865 | 2.6538 | 0.2885 |
| 500 | −28.47 | 142.56 | 3.9693 | 2.7128 | 0.2949 |
| 600 | −64.89 | 166.31 | 4.4717 | 2.7941 | 0.3037 |
| 700 | −105.34 | 190.63 | 4.9065 | 2.8457 | 0.3094 |
| 800 | −149.30 | 215.31 | 5.2889 | 2.8803 | 0.3131 |
| 900 | −196.38 | 240.24 | 5.6297 | 2.9046 | 0.3158 |
| 1000 | −246.23 | 265.35 | 5.9367 | 2.9222 | 0.3177 |

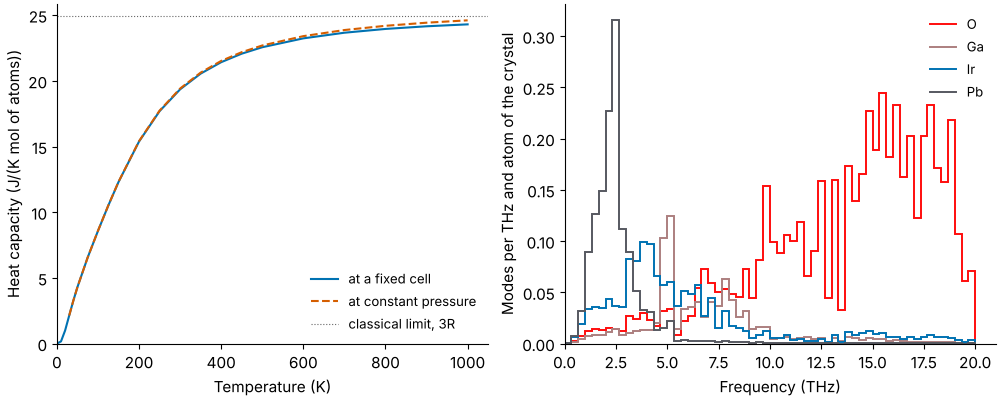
The lattice's heat capacity in S23 (left), and the density of the phonons from which it comes, divided among the elements by their shares of each mode's kinetic energy (right).

#### Stiffness

The cell was strained by ±0.6% in each of the six Voigt directions, with shears as engineering strains, and its atoms were relaxed each time. x, y and z are the Cartesian axes in which the conventional cell's unit vectors are a = (1.000, 0.000, 0.000), b = (0.414, 0.910, 0.000), c = (0.224, 0.048, 0.973). Stresses are in GPa, and positive in tension.

| Strain | xx | yy | zz | yz | xz | xy | Energy (meV/atom) | Largest shift (Å) |
| --- | --- | --- | --- | --- | --- | --- | --- | --- |
| +xx | 0.676 | 0.388 | 0.395 | 0.047 | −0.028 | −0.105 | 0.179 | 0.017 |
| −xx | −0.711 | −0.415 | −0.424 | −0.050 | 0.021 | 0.101 | 0.185 | 0.018 |
| +yy | 0.393 | 0.944 | 0.396 | −0.094 | −0.013 | −0.256 | 0.248 | 0.018 |
| −yy | −0.409 | −0.960 | −0.410 | 0.094 | 0.014 | 0.252 | 0.252 | 0.018 |
| +zz | 0.399 | 0.397 | 1.018 | −0.102 | −0.197 | −0.092 | 0.267 | 0.016 |
| −zz | −0.419 | −0.411 | −1.030 | 0.103 | 0.200 | 0.096 | 0.270 | 0.016 |
| +yz | 0.048 | −0.095 | −0.102 | 0.306 | −0.101 | −0.011 | 0.081 | 0.009 |
| −yz | −0.048 | 0.092 | 0.103 | −0.303 | 0.100 | 0.012 | 0.080 | 0.009 |
| +xz | −0.025 | −0.014 | −0.201 | −0.101 | 0.199 | 0.057 | 0.052 | 0.012 |
| −xz | 0.025 | 0.012 | 0.197 | 0.100 | −0.201 | −0.057 | 0.053 | 0.012 |
| +xy | −0.104 | −0.256 | −0.095 | −0.012 | 0.056 | 0.240 | 0.064 | 0.009 |
| −xy | 0.103 | 0.253 | 0.094 | 0.011 | −0.057 | −0.242 | 0.064 | 0.009 |

Each column of the stiffness is the difference between two such stresses over 0.012. So C₁₁ = (0.676 − (−0.711))/0.012 = 115.6 GPa. Making the matrix symmetric and giving it the relaxed structure's symmetry changes no entry by more than 0.1 GPa.

| C (GPa) | xx | yy | zz | yz | xz | xy |
| --- | --- | --- | --- | --- | --- | --- |
| xx | 115.6 | 66.9 | 68.1 | 8.1 | −4.2 | −17.2 |
| yy | 66.9 | 158.6 | 67.3 | −15.6 | −2.2 | −42.3 |
| zz | 68.1 | 67.3 | 170.6 | −17.1 | −33.2 | −15.7 |
| yz | 8.1 | −15.6 | −17.1 | 50.8 | −16.8 | −2.0 |
| xz | −4.2 | −2.2 | −33.2 | −16.8 | 33.3 | 9.4 |
| xy | −17.2 | −42.3 | −15.7 | −2.0 | 9.4 | 40.2 |

Its least eigenvalue is 9.7 GPa, so it resists every strain. Its inverse is the compliance S, and one over the sum of S's upper left nine entries is the static bulk modulus under even pressure, 72.4 GPa.

#### Grüneisen parameters

The force constants were calculated again in each of the twelve strained cells. A mode with eigenvector e and angular frequency ω then has γᵢ = −⟨e|∂D/∂εᵢ|e⟩/(2ω²) = −∂ln ω/∂εᵢ, where D is the dynamical matrix, and its volume parameter is the mean of γ along x, y and z. The optical modes at Γ are these. Modes within 0.005 THz share their mean. No separate long-range electric term is added to the phonons, so the splitting of longitudinal from transverse optical modes is missing at Γ and rough near it.

| Mode | THz | Mostly | γ xx | γ yy | γ zz | γ volume |
| --- | --- | --- | --- | --- | --- | --- |
| 4 | 1.16 | Pb 53% | −0.09 | −0.26 | −0.48 | −0.28 |
| 5 | 1.26 | Pb 64% | −1.17 | −2.88 | 0.13 | −1.31 |
| 6 | 1.47 | Pb 94% | 0.07 | −2.07 | −0.54 | −0.85 |
| 7 | 1.80 | Pb 74% | −0.69 | 1.09 | 0.74 | 0.38 |
| 8 | 1.94 | Pb 83% | 0.60 | 0.64 | 0.45 | 0.56 |
| 9 | 2.09 | Pb 75% | −0.64 | 0.64 | 0.59 | 0.20 |
| 10 | 2.11 | Pb 81% | −0.47 | −0.38 | 0.89 | 0.01 |
| 11 | 2.21 | Pb 76% | −0.52 | 0.06 | 0.36 | −0.03 |
| 12 | 2.29 | Pb 85% | 0.34 | 0.34 | 0.23 | 0.30 |
| 13 | 2.36 | Pb 76% | −0.42 | 0.52 | 0.63 | 0.24 |
| 14 | 2.41 | Pb 86% | 0.78 | 0.67 | 0.66 | 0.70 |
| 15 | 2.45 | Pb 87% | 0.74 | 0.24 | 0.72 | 0.57 |
| 16 | 2.57 | Pb 92% | 1.21 | 0.61 | 0.44 | 0.75 |
| 17 | 2.61 | Pb 85% | 0.71 | 0.41 | 0.59 | 0.57 |
| 18 | 2.65 | Pb 73% | 0.04 | 0.34 | 0.22 | 0.20 |
| 19 | 2.74 | Pb 82% | −0.22 | 0.60 | 0.77 | 0.38 |
| 20 | 2.86 | Pb 39% | −0.12 | 0.80 | 0.09 | 0.26 |
| 21 | 3.06 | Pb 60% | 1.71 | 0.97 | 0.87 | 1.18 |
| 22 | 3.23 | Ir 42% | 1.28 | 0.62 | 0.89 | 0.93 |
| 23 | 3.29 | Pb 52% | 0.29 | 1.09 | 0.66 | 0.68 |
| 24 | 3.42 | Ir 44% | 0.34 | 0.51 | 0.56 | 0.47 |
| 25 | 3.74 | Ir 64% | −0.44 | 0.96 | 0.60 | 0.37 |
| 26 | 3.93 | Ir 59% | 0.40 | 1.09 | 0.54 | 0.68 |
| 27 | 3.93 | Ir 53% | 0.40 | 1.09 | 0.54 | 0.68 |
| 28 | 4.19 | Ir 71% | 0.10 | 0.53 | 0.14 | 0.26 |
| 29 | 4.19 | Ir 60% | 0.10 | 0.53 | 0.14 | 0.26 |
| 30 | 4.31 | Ir 73% | −0.02 | 0.79 | 0.61 | 0.46 |
| 31 | 4.58 | Ir 44% | 0.13 | −0.07 | −0.15 | −0.03 |
| 32 | 4.85 | Ga 55% | 1.17 | 0.40 | 0.54 | 0.70 |
| 33 | 4.94 | Ga 51% | 0.75 | 0.85 | 0.28 | 0.63 |
| 34 | 5.00 | Ga 64% | 1.02 | 0.47 | 1.26 | 0.92 |
| 35 | 5.06 | Ga 71% | 0.88 | 0.90 | 0.66 | 0.82 |
| 36 | 5.28 | Ir 48% | 0.21 | 0.28 | 0.68 | 0.39 |
| 37 | 5.33 | Ir 53% | 0.23 | 0.32 | 0.88 | 0.48 |
| 38 | 5.94 | Ir 64% | 0.04 | 0.49 | 0.65 | 0.40 |
| 39 | 6.13 | O 46% | 0.05 | 0.54 | 0.34 | 0.31 |
| 40 | 6.25 | Ga 45% | 0.31 | 0.36 | 0.30 | 0.32 |
| 41 | 6.38 | Ir 76% | 0.35 | 0.01 | 0.61 | 0.32 |
| 42 | 6.49 | Ga 44% | 0.75 | 0.83 | 0.58 | 0.72 |
| 43 | 6.84 | O 44% | 0.77 | 0.48 | 1.73 | 1.00 |
| 44 | 6.92 | O 65% | −0.14 | −0.06 | 1.05 | 0.28 |
| 45 | 6.98 | O 64% | −0.45 | 0.69 | 0.01 | 0.09 |
| 46 | 7.23 | Ir 56% | 0.11 | 0.77 | 0.87 | 0.58 |
| 47 | 7.24 | O 67% | −0.06 | 0.49 | 0.54 | 0.32 |
| 48 | 7.46 | Ga 68% | 0.98 | 0.91 | −0.01 | 0.62 |
| 49 | 7.59 | O 43% | 0.37 | 0.56 | −0.18 | 0.25 |
| 50 | 7.98 | Ga 48% | 0.30 | 0.76 | 0.53 | 0.53 |
| 51 | 8.20 | O 65% | 0.85 | 1.17 | 0.69 | 0.90 |
| 52 | 8.64 | O 61% | 0.87 | 0.48 | 1.54 | 0.96 |
| 53 | 8.72 | O 69% | 0.47 | 0.19 | 0.80 | 0.49 |
| 54 | 8.77 | Ga 40% | −0.08 | −0.16 | 0.93 | 0.23 |
| 55 | 9.23 | O 80% | 0.27 | 0.00 | 0.92 | 0.39 |
| 56 | 9.50 | O 72% | 0.39 | 0.41 | 0.51 | 0.44 |
| 57 | 9.75 | O 87% | 0.80 | 0.83 | 1.30 | 0.98 |
| 58 | 9.87 | O 88% | 0.44 | 0.85 | 0.97 | 0.75 |
| 59 | 10.06 | O 87% | 0.78 | 0.38 | 1.47 | 0.88 |
| 60 | 10.32 | O 94% | 0.76 | 1.05 | 1.04 | 0.95 |
| 61 | 10.38 | O 88% | 0.40 | 0.93 | 1.18 | 0.83 |
| 62 | 10.75 | O 75% | 0.15 | 0.66 | 0.79 | 0.53 |
| 63 | 10.88 | O 90% | 0.34 | 0.92 | 0.44 | 0.57 |
| 64 | 11.33 | O 87% | −0.31 | 0.22 | 1.76 | 0.55 |
| 65 | 11.35 | O 92% | 0.23 | 0.76 | 1.29 | 0.76 |
| 66 | 11.41 | O 96% | 0.48 | 0.92 | 0.00 | 0.47 |
| 67 | 11.78 | O 85% | 0.11 | 0.46 | 1.51 | 0.69 |
| 68 | 12.13 | O 93% | 0.12 | 0.63 | 0.49 | 0.42 |
| 69 | 12.23 | O 95% | 0.01 | 0.65 | 0.64 | 0.43 |
| 70 | 12.64 | O 95% | 0.74 | 0.94 | 0.83 | 0.84 |
| 71 | 12.75 | O 94% | 0.76 | 1.22 | 0.79 | 0.93 |
| 72 | 13.00 | O 94% | 0.51 | 1.17 | 1.45 | 1.05 |
| 73 | 13.12 | O 88% | 0.31 | 0.83 | 1.03 | 0.72 |
| 74 | 13.20 | O 90% | 0.28 | 0.70 | 1.00 | 0.66 |
| 75 | 13.67 | O 93% | 0.23 | 0.70 | 0.84 | 0.59 |
| 76 | 13.84 | O 90% | 0.43 | 0.82 | 0.95 | 0.73 |
| 77 | 13.94 | O 91% | 0.51 | 0.84 | 0.87 | 0.74 |
| 78 | 14.07 | O 90% | 0.65 | 0.92 | 0.68 | 0.75 |
| 79 | 14.19 | O 91% | 0.32 | 0.63 | 0.81 | 0.59 |
| 80 | 14.57 | O 90% | 0.23 | 0.56 | 0.67 | 0.48 |
| 81 | 14.58 | O 93% | 0.38 | 0.61 | 0.98 | 0.66 |
| 82 | 14.62 | O 89% | 0.31 | 0.54 | 0.90 | 0.58 |
| 83 | 14.88 | O 91% | 0.62 | 0.79 | 0.56 | 0.66 |
| 84 | 14.89 | O 93% | 0.68 | 0.82 | 0.67 | 0.72 |
| 85 | 14.92 | O 93% | 0.28 | 0.89 | 1.00 | 0.72 |
| 86 | 15.17 | O 95% | 0.40 | 0.83 | 0.95 | 0.73 |
| 87 | 15.22 | O 92% | 0.49 | 0.83 | 1.13 | 0.82 |
| 88 | 15.37 | O 95% | 0.47 | 0.71 | 0.79 | 0.66 |
| 89 | 15.43 | O 92% | 0.69 | 0.91 | 0.92 | 0.84 |
| 90 | 15.43 | O 92% | 0.69 | 0.91 | 0.92 | 0.84 |
| 91 | 15.58 | O 97% | 0.53 | 0.66 | 0.83 | 0.67 |
| 92 | 15.79 | O 92% | 0.42 | 0.48 | 0.77 | 0.56 |
| 93 | 15.85 | O 94% | 0.36 | 0.88 | 0.44 | 0.56 |
| 94 | 16.04 | O 98% | 0.25 | 0.70 | 0.93 | 0.63 |
| 95 | 16.06 | O 94% | 0.52 | 0.78 | 1.06 | 0.79 |
| 96 | 16.28 | O 97% | 0.59 | 0.56 | 0.68 | 0.61 |
| 97 | 16.32 | O 98% | 0.45 | 0.52 | 0.63 | 0.53 |
| 98 | 16.38 | O 95% | 0.26 | 0.50 | 0.96 | 0.57 |
| 99 | 16.78 | O 95% | 0.36 | 0.60 | 0.83 | 0.59 |
| 100 | 16.78 | O 97% | 0.36 | 0.60 | 0.83 | 0.59 |
| 101 | 16.84 | O 97% | 0.35 | 0.53 | 0.88 | 0.59 |
| 102 | 16.91 | O 96% | 0.38 | 0.69 | 0.79 | 0.62 |
| 103 | 17.39 | O 96% | 0.36 | 0.61 | 0.77 | 0.58 |
| 104 | 17.43 | O 97% | 0.72 | 0.58 | 0.72 | 0.67 |
| 105 | 17.45 | O 94% | 0.32 | 0.45 | 0.79 | 0.52 |
| 106 | 17.56 | O 97% | 0.37 | 0.73 | 0.69 | 0.60 |
| 107 | 17.68 | O 96% | 0.39 | 0.63 | 0.58 | 0.53 |
| 108 | 17.83 | O 95% | 0.43 | 0.85 | 0.83 | 0.70 |
| 109 | 18.17 | O 95% | 0.75 | 0.79 | 0.60 | 0.71 |
| 110 | 18.20 | O 94% | 0.29 | 0.74 | 0.48 | 0.50 |
| 111 | 18.28 | O 97% | 0.03 | 0.96 | 0.61 | 0.53 |
| 112 | 18.37 | O 96% | 0.55 | 0.70 | 0.52 | 0.59 |
| 113 | 18.41 | O 93% | 0.60 | 0.72 | 0.68 | 0.67 |
| 114 | 18.45 | O 96% | 0.54 | 0.79 | 0.51 | 0.62 |
| 115 | 18.71 | O 97% | 0.19 | 0.85 | 0.62 | 0.55 |
| 116 | 18.85 | O 99% | 0.18 | 0.74 | 0.53 | 0.48 |
| 117 | 19.02 | O 96% | 0.39 | 0.41 | 0.67 | 0.49 |
| 118 | 19.25 | O 93% | 0.15 | 0.64 | 0.57 | 0.45 |
| 119 | 19.53 | O 98% | 1.06 | 0.76 | 0.54 | 0.79 |
| 120 | 19.79 | O 98% | 0.96 | 0.74 | 0.62 | 0.77 |

Over the whole mesh, with the branches numbered by frequency at each wave vector:

| Branch | Range (THz) | Mean γ | Its standard deviation | Heat capacity at 300 K (k) | Mostly |
| --- | --- | --- | --- | --- | --- |
| 1 | 0.15 to 1.19 | 0.55 | 0.96 | 0.998 | Pb 54% |
| 2 | 0.19 to 1.32 | 0.74 | 0.86 | 0.998 | Pb 58% |
| 3 | 0.32 to 1.50 | 0.24 | 0.89 | 0.997 | Pb 62% |
| 4 | 0.97 to 1.58 | 0.22 | 0.69 | 0.996 | Pb 66% |
| 5 | 1.26 to 1.73 | 0.39 | 0.98 | 0.995 | Pb 67% |
| 6 | 1.42 to 1.81 | 0.31 | 0.60 | 0.994 | Pb 70% |
| 7 | 1.58 to 1.94 | 0.34 | 0.38 | 0.993 | Pb 72% |
| 8 | 1.80 to 2.05 | 0.37 | 0.27 | 0.992 | Pb 75% |
| 9 | 1.89 to 2.16 | 0.49 | 0.27 | 0.991 | Pb 73% |
| 10 | 1.99 to 2.25 | 0.50 | 0.28 | 0.991 | Pb 76% |
| 11 | 2.12 to 2.33 | 0.49 | 0.26 | 0.990 | Pb 77% |
| 12 | 2.17 to 2.39 | 0.52 | 0.22 | 0.989 | Pb 79% |
| 13 | 2.26 to 2.41 | 0.54 | 0.27 | 0.988 | Pb 81% |
| 14 | 2.32 to 2.47 | 0.59 | 0.24 | 0.988 | Pb 84% |
| 15 | 2.39 to 2.54 | 0.58 | 0.18 | 0.987 | Pb 84% |
| 16 | 2.49 to 2.62 | 0.75 | 0.21 | 0.986 | Pb 84% |
| 17 | 2.55 to 2.75 | 0.59 | 0.25 | 0.985 | Pb 80% |
| 18 | 2.60 to 2.86 | 0.67 | 0.19 | 0.985 | Pb 80% |
| 19 | 2.67 to 2.98 | 0.54 | 0.15 | 0.983 | Pb 69% |
| 20 | 2.79 to 3.13 | 0.52 | 0.23 | 0.981 | Pb 43% |
| 21 | 3.02 to 3.22 | 0.72 | 0.28 | 0.980 | Pb 45% |
| 22 | 3.13 to 3.30 | 0.65 | 0.25 | 0.978 | Ir 41% |
| 23 | 3.24 to 3.46 | 0.54 | 0.18 | 0.976 | Ir 44% |
| 24 | 3.38 to 3.65 | 0.51 | 0.14 | 0.974 | Ir 48% |
| 25 | 3.47 to 3.86 | 0.47 | 0.16 | 0.972 | Ir 55% |
| 26 | 3.67 to 3.99 | 0.56 | 0.18 | 0.969 | Ir 56% |
| 27 | 3.83 to 4.16 | 0.60 | 0.21 | 0.967 | Ir 58% |
| 28 | 3.98 to 4.25 | 0.51 | 0.13 | 0.964 | Ir 58% |
| 29 | 4.08 to 4.46 | 0.39 | 0.12 | 0.962 | Ir 58% |
| 30 | 4.26 to 4.54 | 0.36 | 0.09 | 0.960 | Ir 62% |
| 31 | 4.50 to 4.82 | 0.28 | 0.10 | 0.955 | Ir 46% |
| 32 | 4.61 to 4.94 | 0.43 | 0.11 | 0.952 | Ga 49% |
| 33 | 4.79 to 5.04 | 0.51 | 0.13 | 0.950 | Ga 53% |
| 34 | 4.92 to 5.07 | 0.60 | 0.13 | 0.948 | Ga 60% |
| 35 | 5.00 to 5.15 | 0.57 | 0.13 | 0.947 | Ga 55% |
| 36 | 5.05 to 5.31 | 0.51 | 0.11 | 0.945 | Ga 49% |
| 37 | 5.12 to 5.62 | 0.48 | 0.10 | 0.941 | Ir 46% |
| 38 | 5.51 to 5.93 | 0.32 | 0.14 | 0.933 | Ir 60% |
| 39 | 5.71 to 6.20 | 0.48 | 0.13 | 0.929 | Ga 37% |
| 40 | 5.95 to 6.33 | 0.52 | 0.15 | 0.923 | Ir 43% |
| 41 | 6.15 to 6.46 | 0.43 | 0.09 | 0.918 | Ir 47% |
| 42 | 6.33 to 6.67 | 0.43 | 0.22 | 0.915 | Ir 35% |
| 43 | 6.49 to 6.86 | 0.36 | 0.28 | 0.910 | O 55% |
| 44 | 6.74 to 7.01 | 0.34 | 0.18 | 0.905 | O 59% |
| 45 | 6.94 to 7.16 | 0.65 | 0.18 | 0.900 | Ir 43% |
| 46 | 7.02 to 7.42 | 0.63 | 0.23 | 0.895 | Ga 39% |
| 47 | 7.19 to 7.65 | 0.43 | 0.15 | 0.890 | O 58% |
| 48 | 7.46 to 7.83 | 0.48 | 0.13 | 0.883 | Ga 44% |
| 49 | 7.58 to 8.01 | 0.49 | 0.15 | 0.878 | Ga 40% |
| 50 | 7.81 to 8.20 | 0.48 | 0.11 | 0.874 | Ga 45% |
| 51 | 8.13 to 8.41 | 0.77 | 0.15 | 0.867 | O 56% |
| 52 | 8.40 to 8.73 | 0.66 | 0.14 | 0.857 | O 51% |
| 53 | 8.63 to 8.87 | 0.56 | 0.19 | 0.852 | O 61% |
| 54 | 8.78 to 9.15 | 0.53 | 0.08 | 0.845 | O 57% |
| 55 | 9.20 to 9.48 | 0.39 | 0.11 | 0.833 | O 79% |
| 56 | 9.32 to 9.70 | 0.53 | 0.14 | 0.827 | O 75% |
| 57 | 9.66 to 9.88 | 0.79 | 0.07 | 0.819 | O 84% |
| 58 | 9.74 to 9.91 | 0.77 | 0.07 | 0.817 | O 84% |
| 59 | 9.82 to 10.13 | 0.78 | 0.13 | 0.811 | O 90% |
| 60 | 10.09 to 10.40 | 0.77 | 0.14 | 0.803 | O 90% |
| 61 | 10.32 to 10.60 | 0.87 | 0.10 | 0.797 | O 89% |
| 62 | 10.52 to 10.95 | 0.59 | 0.09 | 0.786 | O 84% |
| 63 | 10.87 to 11.07 | 0.57 | 0.05 | 0.778 | O 92% |
| 64 | 11.07 to 11.34 | 0.53 | 0.04 | 0.771 | O 92% |
| 65 | 11.24 to 11.57 | 0.66 | 0.06 | 0.764 | O 92% |
| 66 | 11.40 to 11.68 | 0.62 | 0.05 | 0.759 | O 93% |
| 67 | 11.69 to 12.02 | 0.77 | 0.05 | 0.749 | O 88% |
| 68 | 12.02 to 12.37 | 0.63 | 0.17 | 0.735 | O 91% |
| 69 | 12.22 to 12.53 | 0.63 | 0.17 | 0.729 | O 94% |
| 70 | 12.38 to 12.64 | 0.84 | 0.19 | 0.723 | O 93% |
| 71 | 12.58 to 12.82 | 0.78 | 0.16 | 0.718 | O 93% |
| 72 | 12.93 to 13.24 | 0.92 | 0.09 | 0.703 | O 94% |
| 73 | 13.10 to 13.28 | 0.76 | 0.05 | 0.699 | O 92% |
| 74 | 13.20 to 13.58 | 0.69 | 0.06 | 0.693 | O 89% |
| 75 | 13.67 to 13.88 | 0.63 | 0.04 | 0.678 | O 91% |
| 76 | 13.81 to 13.98 | 0.66 | 0.06 | 0.674 | O 90% |
| 77 | 13.92 to 14.10 | 0.67 | 0.06 | 0.669 | O 91% |
| 78 | 14.02 to 14.24 | 0.64 | 0.07 | 0.664 | O 91% |
| 79 | 14.12 to 14.50 | 0.59 | 0.04 | 0.657 | O 91% |
| 80 | 14.28 to 14.62 | 0.57 | 0.05 | 0.651 | O 92% |
| 81 | 14.56 to 14.75 | 0.58 | 0.07 | 0.646 | O 93% |
| 82 | 14.61 to 14.84 | 0.66 | 0.07 | 0.642 | O 92% |
| 83 | 14.72 to 14.94 | 0.64 | 0.06 | 0.639 | O 92% |
| 84 | 14.84 to 15.01 | 0.69 | 0.07 | 0.635 | O 93% |
| 85 | 14.91 to 15.14 | 0.68 | 0.05 | 0.631 | O 93% |
| 86 | 15.03 to 15.30 | 0.69 | 0.07 | 0.626 | O 93% |
| 87 | 15.18 to 15.45 | 0.73 | 0.06 | 0.621 | O 93% |
| 88 | 15.30 to 15.51 | 0.72 | 0.06 | 0.618 | O 93% |
| 89 | 15.40 to 15.58 | 0.74 | 0.08 | 0.614 | O 94% |
| 90 | 15.44 to 15.66 | 0.74 | 0.08 | 0.611 | O 95% |
| 91 | 15.52 to 15.81 | 0.69 | 0.08 | 0.607 | O 96% |
| 92 | 15.70 to 15.94 | 0.65 | 0.07 | 0.602 | O 94% |
| 93 | 15.84 to 16.10 | 0.64 | 0.07 | 0.597 | O 95% |
| 94 | 15.91 to 16.17 | 0.62 | 0.07 | 0.593 | O 96% |
| 95 | 16.04 to 16.32 | 0.64 | 0.06 | 0.589 | O 96% |
| 96 | 16.13 to 16.38 | 0.63 | 0.06 | 0.585 | O 96% |
| 97 | 16.27 to 16.51 | 0.63 | 0.05 | 0.581 | O 96% |
| 98 | 16.34 to 16.64 | 0.62 | 0.06 | 0.577 | O 96% |
| 99 | 16.52 to 16.82 | 0.61 | 0.05 | 0.571 | O 96% |
| 100 | 16.63 to 16.95 | 0.60 | 0.06 | 0.566 | O 96% |
| 101 | 16.78 to 17.06 | 0.57 | 0.05 | 0.561 | O 96% |
| 102 | 16.91 to 17.25 | 0.58 | 0.04 | 0.558 | O 96% |
| 103 | 17.06 to 17.41 | 0.57 | 0.04 | 0.549 | O 96% |
| 104 | 17.23 to 17.50 | 0.57 | 0.05 | 0.544 | O 96% |
| 105 | 17.36 to 17.64 | 0.56 | 0.04 | 0.540 | O 96% |
| 106 | 17.49 to 17.74 | 0.57 | 0.05 | 0.536 | O 97% |
| 107 | 17.66 to 17.86 | 0.60 | 0.06 | 0.532 | O 96% |
| 108 | 17.72 to 17.91 | 0.62 | 0.07 | 0.529 | O 95% |
| 109 | 17.85 to 18.16 | 0.60 | 0.07 | 0.524 | O 96% |
| 110 | 17.88 to 18.22 | 0.60 | 0.04 | 0.521 | O 96% |
| 111 | 18.12 to 18.31 | 0.68 | 0.06 | 0.514 | O 95% |
| 112 | 18.23 to 18.42 | 0.66 | 0.06 | 0.511 | O 95% |
| 113 | 18.34 to 18.64 | 0.61 | 0.07 | 0.505 | O 95% |
| 114 | 18.47 to 18.79 | 0.54 | 0.06 | 0.500 | O 96% |
| 115 | 18.70 to 18.88 | 0.55 | 0.05 | 0.495 | O 96% |
| 116 | 18.81 to 18.93 | 0.52 | 0.03 | 0.492 | O 98% |
| 117 | 18.89 to 19.12 | 0.57 | 0.06 | 0.488 | O 96% |
| 118 | 19.13 to 19.36 | 0.66 | 0.11 | 0.479 | O 96% |
| 119 | 19.19 to 19.56 | 0.73 | 0.04 | 0.473 | O 97% |
| 120 | 19.67 to 20.00 | 0.61 | 0.10 | 0.460 | O 94% |

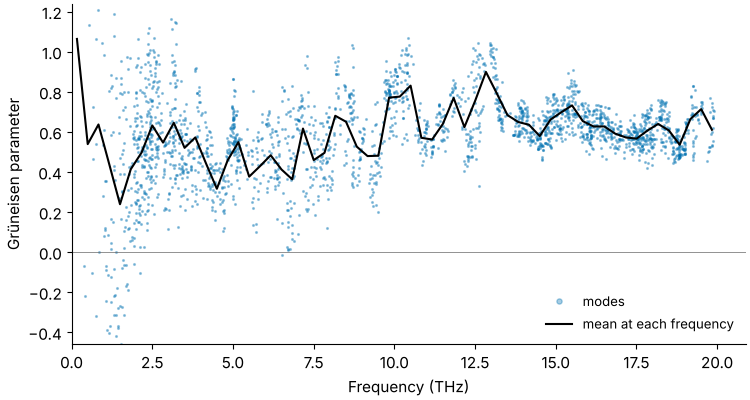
The volume Grüneisen parameters of 2,500 modes of S23 picked at random from the mesh, of which 34 lie outside the plot. A positive one softens as the crystal swells. Modes with a negative one hold 2.7% of the heat capacity at 300 K.

#### Expansion to first order

Warming at a fixed cell builds up a thermal pressure, positive in compression, whose slope with temperature is Σ c·γᵢ/V over the modes, where c is a mode's heat capacity. Letting the cell yield turns that into α = S·Σ c·γ/V. At 300 K, Cv = 2.3274 k per atom and V = 13.996 Å³ per atom, so Cv/V = 2.2959 MPa/K.

| Direction | γ, weighted by heat capacity | Thermal pressure's slope (MPa/K) | α (10⁻⁶/K) |
| --- | --- | --- | --- |
| xx | 0.413 | 0.948 | −2.38 |
| yy | 0.605 | 1.390 | 4.22 |
| zz | 0.693 | 1.590 | 12.38 |
| yz | −0.043 | −0.098 | 9.36 |
| xz | −0.020 | −0.047 | 17.14 |
| xy | −0.177 | −0.407 | −5.45 |

The first three add up to a volume coefficient of 14.2×10⁻⁶/K, and the shears are engineering strains. The tensor's principal values are −8.0, 5.1, 17.1×10⁻⁶/K. Zero-point motion alone swells the static cell by 0.40% in volume. The heat capacity at constant pressure adds T·V·α·C·α, which is 0.0072 k per atom at 300 K.

| T (K) | γ = αBV/Cv | α along a (10⁻⁶/K) | along b | along c | α volume | Volume over the static one (%) | Cp (J/(K mol of atoms)) |
| --- | --- | --- | --- | --- | --- | --- | --- |
| 30 | 0.651 | −1.43 | −0.83 | 5.82 | 2.28 | 0.406 | 2.136 |
| 40 | 0.593 | −1.68 | −0.94 | 7.28 | 3.17 | 0.409 | 3.261 |
| 50 | 0.558 | −1.83 | −0.94 | 8.29 | 3.92 | 0.413 | 4.296 |
| 75 | 0.513 | −2.04 | −0.71 | 9.96 | 5.51 | 0.425 | 6.559 |
| 100 | 0.492 | −2.20 | −0.37 | 11.16 | 6.92 | 0.440 | 8.581 |
| 125 | 0.480 | −2.32 | −0.04 | 12.15 | 8.25 | 0.459 | 10.501 |
| 150 | 0.472 | −2.40 | 0.23 | 13.00 | 9.50 | 0.481 | 12.309 |
| 200 | 0.460 | −2.44 | 0.63 | 14.28 | 11.58 | 0.534 | 15.406 |
| 250 | 0.453 | −2.42 | 0.88 | 15.15 | 13.12 | 0.596 | 17.731 |
| 300 | 0.448 | −2.38 | 1.05 | 15.73 | 14.21 | 0.665 | 19.411 |
| 350 | 0.445 | −2.33 | 1.16 | 16.14 | 14.99 | 0.738 | 20.625 |
| 400 | 0.443 | −2.30 | 1.23 | 16.42 | 15.56 | 0.814 | 21.515 |
| 450 | 0.442 | −2.27 | 1.29 | 16.63 | 15.98 | 0.893 | 22.180 |
| 500 | 0.441 | −2.24 | 1.33 | 16.79 | 16.30 | 0.974 | 22.689 |
| 600 | 0.440 | −2.21 | 1.38 | 17.00 | 16.73 | 1.139 | 23.400 |
| 700 | 0.439 | −2.19 | 1.42 | 17.13 | 17.01 | 1.308 | 23.865 |
| 800 | 0.438 | −2.17 | 1.44 | 17.22 | 17.19 | 1.479 | 24.187 |
| 900 | 0.438 | −2.16 | 1.46 | 17.28 | 17.32 | 1.652 | 24.423 |
| 1000 | 0.438 | −2.15 | 1.47 | 17.32 | 17.42 | 1.825 | 24.603 |

Under 30 K the mesh is too coarse for the few modes that count.

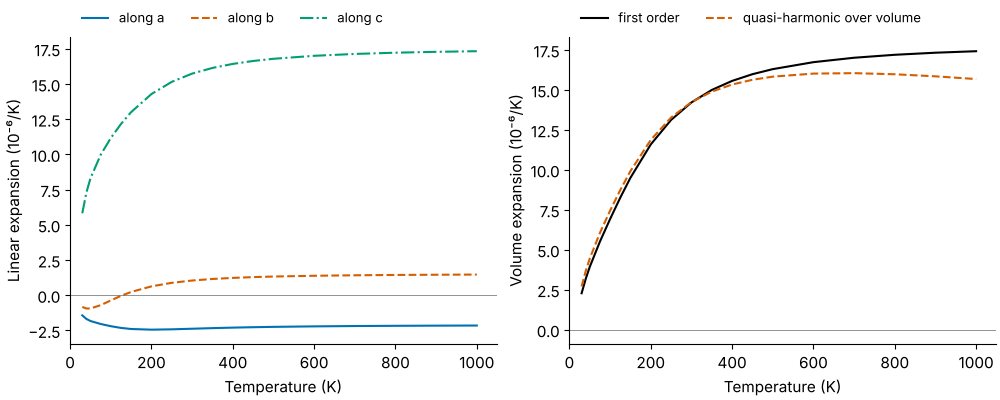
The coefficients of thermal expansion of S23, along the conventional cell's axes to first order (left) and of its volume (right). The quasi-harmonic curve ends where its least free energy leaves the volumes in the fit, or at 1,000 K.

#### The quasi-harmonic approximation over volume

At each of these volumes the cell's shape and the atoms were relaxed in the static potential, and the phonons were calculated again. Energies are in meV per atom, the static one being measured from the static minimum.

| Change (%) | Volume (Å³/atom) | Static energy | Static pressure (GPa) | Lowest mode (THz) | Mean (THz) | Phonons' free energy at 0 K | 300 K | 600 K | 900 K | In the fit |
| --- | --- | --- | --- | --- | --- | --- | --- | --- | --- | --- |
| −3.5 | 13.506 | 4.29 | 2.939 | 0.15 | 10.377 | 64.37 | 31.04 | −62.14 | −192.40 | yes |
| −2.0 | 13.716 | 1.34 | 1.579 | 0.15 | 10.301 | 63.90 | 30.30 | −63.40 | −194.21 | yes |
| −1.0 | 13.856 | 0.33 | 0.760 | 0.15 | 10.255 | 63.61 | 29.84 | −64.18 | −195.35 | yes |
| 0.0 | 13.996 | 0.00 | 0.000 | 0.15 | 10.212 | 63.35 | 29.42 | −64.89 | −196.37 | yes |
| 1.0 | 14.136 | 0.31 | −0.683 | 0.14 | 10.171 | 63.10 | 28.97 | −65.69 | −197.53 | yes |
| 2.0 | 14.276 | 1.15 | −1.238 | 0.13 | 10.142 | 62.92 | 28.66 | −66.21 | −198.30 | yes |
| 3.5 | 14.486 | 3.30 | −1.997 | 0.13 | 10.097 | 62.64 | 28.09 | −67.24 | −199.80 | yes |
| 5.0 | 14.696 | 6.29 | −2.532 | 0.12 | 10.070 | 62.47 | 27.75 | −67.85 | −200.69 | yes |
| 7.0 | 14.976 | 11.20 | −3.062 | 0.11 | 10.051 | 62.35 | 27.45 | −68.39 | −201.49 | yes |
| 9.5 | 15.326 | 18.33 | −3.399 | 0.08 | 10.047 | 62.33 | 27.23 | −68.84 | −202.16 | yes |

The static energy is fitted by a third-order Birch–Murnaghan curve, which gives the calculated pressures within 0.12 GPa, and the phonons' free energy by a parabola, which misses it at 300 K by at most 0.071 meV per atom. Their sum F is least at the equilibrium volume. There B = V·∂²F/∂V², α = (∂s/∂V)/B with s the entropy, and Cp = Cv + T·V·B·α².

| T (K) | Volume (Å³/atom) | B (GPa) | α volume (10⁻⁶/K) | The same to first order | Cp (J/(K mol of atoms)) |
| --- | --- | --- | --- | --- | --- |
| 0 | 14.0461 | 70.7 | 0.0 | 0.0 | 0.000 |
| 50 | 14.0475 | 70.6 | 4.4 | 3.9 | 4.309 |
| 75 | 14.0493 | 70.5 | 6.1 | 5.5 | 6.572 |
| 100 | 14.0516 | 70.4 | 7.4 | 6.9 | 8.595 |
| 125 | 14.0548 | 70.3 | 8.7 | 8.3 | 10.517 |
| 150 | 14.0580 | 70.2 | 9.9 | 9.5 | 12.325 |
| 200 | 14.0657 | 70.0 | 11.9 | 11.6 | 15.418 |
| 250 | 14.0744 | 69.8 | 13.3 | 13.1 | 17.736 |
| 300 | 14.0844 | 69.6 | 14.2 | 14.2 | 19.408 |
| 350 | 14.0944 | 69.5 | 14.9 | 15.0 | 20.612 |
| 400 | 14.1053 | 69.3 | 15.3 | 15.6 | 21.491 |
| 450 | 14.1162 | 69.2 | 15.6 | 16.0 | 22.146 |
| 500 | 14.1271 | 69.1 | 15.8 | 16.3 | 22.644 |
| 600 | 14.1499 | 68.9 | 16.0 | 16.7 | 23.334 |
| 700 | 14.1726 | 68.7 | 16.0 | 17.0 | 23.777 |
| 800 | 14.1953 | 68.5 | 16.0 | 17.2 | 24.077 |
| 900 | 14.2176 | 68.4 | 15.8 | 17.3 | 24.291 |
| 1000 | 14.2404 | 68.4 | 15.7 | 17.4 | 24.448 |

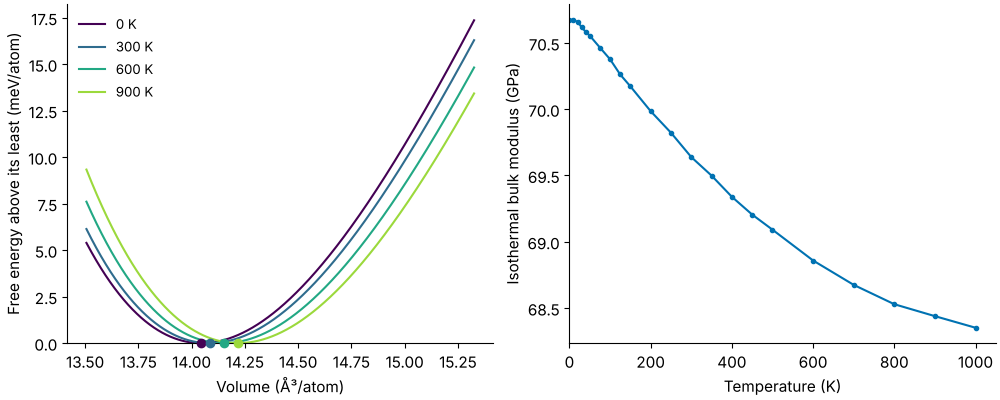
The fitted quasi-harmonic free energy of S23 against volume, each curve measured from its own lowest value, with a dot on each minimum that lies inside the range (left). The bulk modulus is the curvature at the minimum (right).

#### Error bars

The first-order calculation was repeated with a supercell of 1360 atoms, a mesh of 6×6×4 and strains of ±1.0%. Its lowest mode is 0.21 THz. At 300 K the two runs give the following.

| Run | α along a (10⁻⁶/K) | along b | along c | α volume | γ = αBV/Cv | Static B (GPa) | Cp (J/(K mol of atoms)) | Entropy (J/(K mol of atoms)) |
| --- | --- | --- | --- | --- | --- | --- | --- | --- |
| Main | −2.38 | 1.05 | 15.73 | 14.21 | 0.45 | 72.43 | 19.41 | 22.21 |
| Repeated | −1.80 | 2.44 | 14.78 | 14.92 | 0.47 | 72.37 | 19.41 | 22.21 |

The fit over volume was repeated without an outer volume.

| Fit | B (GPa) | α volume (10⁻⁶/K) |
| --- | --- | --- |
| All volumes | 69.64 | 14.23 |
| Without the smallest | 70.89 | 14.43 |
| Without the largest | 69.32 | 14.26 |

| Value | Source | Arithmetic | Change |
| --- | --- | --- | --- |
| Volume expansion, first order (10⁻⁶/K) | supercell, mesh and strain | 14.92 − 14.21 | 0.71 |
| Volume expansion, first order (10⁻⁶/K) | the two theories | 14.23 − 14.21 | 0.02 |
| Volume expansion, quasi-harmonic over volume (10⁻⁶/K) | the two theories | 14.21 − 14.23 | −0.02 |
| Volume expansion, quasi-harmonic over volume (10⁻⁶/K) | the fit's range | 14.43 − 14.23 | 0.20 |
| Grüneisen parameter, αBV/Cv | supercell, mesh and strain | 0.47 − 0.45 | 0.02 |
| Grüneisen parameter, αBV/Cv | the two theories | 0.02 × 0.0315, which is BV/Cv in 10⁶ K | 0.00 |
| Cp (J/(K mol of atoms)) | supercell, mesh and strain | 19.41 − 19.41 | 0.00 |
| Cp (J/(K mol of atoms)) | the expansion's bar | 2 × 0.71/30.17 × 0.06, which is Cp − Cv; 30.17 is the sum of the principal expansions without their signs | 0.00 |
| Vibrational entropy (J/(K mol of atoms)) | supercell, mesh and strain | 22.21 − 22.21 | 0.00 |
| Static bulk modulus (GPa) | supercell, mesh and strain | 72.37 − 72.43 | −0.06 |
| Bulk modulus, quasi-harmonic over volume (GPa) | the fit's range | 70.89 − 69.64 | 1.25 |

A value's bar is the root of the sum of the squares of its changes, and at least one in the last place that is printed.

### The polymorph's values

| At 300 K | Value | Error bar | The bar covers |
| --- | --- | --- | --- |
| Volume expansion, first order (10⁻⁶/K) | 14.2 | ±0.7 | supercell, mesh and strain; the two theories |
| Volume expansion, quasi-harmonic over volume (10⁻⁶/K) | 14.2 | ±0.2 | the two theories; the fit's range |
| Grüneisen parameter, αBV/Cv | 0.45 | ±0.02 | supercell, mesh and strain; the two theories |
| Cp (J/(K mol of atoms)) | 19.41 | ±0.01 | supercell, mesh and strain; the expansion's bar |
| Vibrational entropy (J/(K mol of atoms)) | 22.21 | ±0.01 | supercell, mesh and strain |
| Static bulk modulus (GPa) | 72.4 | ±0.1 | supercell, mesh and strain |
| Bulk modulus, quasi-harmonic over volume (GPa) | 69.6 | ±1.2 | the fit's range |
| Cp (J/(g K)) | 0.254 | ±0.001 | supercell, mesh and strain; the expansion's bar |
| Debye temperature of the hot limit, from the mean square frequency (K) | 730 | not calculated | nothing |

The linear expansion of S23 at 300 K, to first order and in 10⁻⁶/K, is:

| Run | Along a | Along b | Along c | Least principal value | Middle | Greatest |
| --- | --- | --- | --- | --- | --- | --- |
| Main | −2.4 | 1.0 | 15.7 | −8.0 | 5.1 | 17.1 |
| Repeated with other settings | −1.8 | 2.4 | 14.8 | −6.7 | 5.4 | 16.3 |

As a test, six supercells were drawn from the harmonic phonons' own distribution of displacements, with zero-point motion. This is the rms force that the harmonic constants miss in them, as a share of the whole, at the first of 100, 300 and 600 K where it passes 40%. The test's supercell is smaller than the phonons', and has harmonic constants of its own. A large share need not shift an element's mean frequency much.

| T (K) | All atoms of S23 | O | Ga | Ir | Pb |
| --- | --- | --- | --- | --- | --- |
| 600 | 29% | 29% | 42% | 23% | 34% |

No bar covers anharmonicity beyond the quasi-harmonic level or the functional's error. The potential has no spins, so magnetic order, its heat capacity and its coupling to the lattice are left out. For Ga in S23 42% of the rms force isn't harmonic at 600 K, so that element's motion is rough from there. No separate long-range electric term is added to the phonons, so the splitting of longitudinal from transverse optical modes is missing at Γ and rough near it. Values above room temperature assume that the phase survives.

## Thermal conductivity of the lattice of polymorph S23

The phonons here are calculated in the learned interatomic potential that was used for the structure search.

Phonons carry heat in two ways. Each mode travels as a particle until it is scattered, which gives κ = Σ c·v·v·τ/V from its heat capacity c, group velocity v and lifetime τ. Where branches lie closer together than their widths, heat also passes between them like a wave. That second part, the coherence, comes from the terms of the Green–Kubo formula that join two different branches at one wave vector, each weighted by a Lorentzian of their difference in frequency with the sum of their widths. It is negligible in simple crystals, but its share grows with temperature, and it can dominate in large or soft cells. Both need the modes' widths, and so the cubic part of the energy.

### Polymorph S23

The structure (40 atoms in the primitive cell) is at rest in the potential, and its harmonic constants come from a supercell of 3120 atoms.

#### How anharmonic it is

Six supercells were drawn at each temperature from the harmonic phonons' own distribution of displacements, with zero-point motion and without modes under 0.3 THz. The measure is the rms of the force that the harmonic constants miss, over the rms of the whole force. The test's supercell is smaller than the phonons', and has harmonic constants of its own. Perturbation theory is taken here to be rough where that passes 0.4.

| T (K) | All atoms | O | Ga | Ir | Pb |
| --- | --- | --- | --- | --- | --- |
| 100 | 0.181 | 0.178 | 0.253 | 0.157 | 0.245 |
| 300 | 0.210 | 0.211 | 0.264 | 0.180 | 0.263 |
| 600 | 0.294 | 0.294 | 0.420 | 0.230 | 0.343 |

#### Third-order force constants

Each atom of the primitive cell was moved by ±0.03 Å along each axis, together with each atom within 5.38 Å of it, in a supercell of 120 atoms. That took 70,488 supercells. From the force F on a third atom, Φ = −[F(+,+) − F(+,−) − F(−,+) + F(−,−)]/(4h²), where h is the step. The constants were kept for the 49,234 ordered sets of three atoms, the first in the primitive cell, that all lie within that range of one another. They should not depend on the order of the three, and averaging over the orders changed them by 0.75%. They should also sum to zero over any one atom, since moving the whole crystal costs nothing. The cut-off breaks that rule slightly, and restoring it changed them by 1.85%.

#### Widths

A mode decays into two others, or merges with one, at a rate given by the golden rule, and its width is that rate over 2π. The sum runs over a mesh of 108 wave vectors, of which 56 are distinct, with tetrahedra for the conservation of energy. Natural isotopes add a width that doesn't depend on temperature. Widths here are full widths in THz, and a lifetime is τ = 1/(2π × width). These are the optical modes at Γ. The rule fails for a mode that is wider than its frequency, and overstates the isotopes' width in a flat branch. No separate long-range electric term is added to the phonons, so the splitting of longitudinal from transverse optical modes is missing at Γ and rough near it.

| Mode | THz | Width at 100 K | 300 K | 600 K | From isotopes | Lifetime at 300 K (ps) |
| --- | --- | --- | --- | --- | --- | --- |
| 4 | 1.16 | 0.0026 | 0.0096 | 0.0203 | 0.0000 | 16.5 |
| 5 | 1.26 | 0.0091 | 0.0322 | 0.0666 | 0.0000 | 4.95 |
| 6 | 1.47 | 0.0070 | 0.0238 | 0.0491 | 0.0001 | 6.65 |
| 7 | 1.80 | 0.0028 | 0.0119 | 0.0256 | 0.0001 | 13.3 |
| 8 | 1.94 | 0.0046 | 0.0186 | 0.0395 | 0.0001 | 8.55 |
| 9 | 2.09 | 0.0047 | 0.0187 | 0.0400 | 0.0001 | 8.49 |
| 10 | 2.11 | 0.0051 | 0.0196 | 0.0412 | 0.0001 | 8.08 |
| 11 | 2.21 | 0.0061 | 0.0235 | 0.0495 | 0.0001 | 6.76 |
| 12 | 2.29 | 0.0049 | 0.0192 | 0.0409 | 0.0002 | 8.22 |
| 13 | 2.36 | 0.0039 | 0.0175 | 0.0385 | 0.0001 | 9.07 |
| 14 | 2.41 | 0.0073 | 0.0293 | 0.0622 | 0.0003 | 5.38 |
| 15 | 2.45 | 0.0050 | 0.0215 | 0.0463 | 0.0001 | 7.36 |
| 16 | 2.57 | 0.0086 | 0.0327 | 0.0686 | 0.0001 | 4.85 |
| 17 | 2.61 | 0.0072 | 0.0293 | 0.0632 | 0.0001 | 5.40 |
| 18 | 2.65 | 0.0055 | 0.0220 | 0.0471 | 0.0001 | 7.18 |
| 19 | 2.74 | 0.0075 | 0.0287 | 0.0603 | 0.0001 | 5.53 |
| 20 | 2.86 | 0.0062 | 0.0257 | 0.0549 | 0.0000 | 6.18 |
| 21 | 3.06 | 0.0091 | 0.0377 | 0.0811 | 0.0001 | 4.21 |
| 22 | 3.23 | 0.0097 | 0.0366 | 0.0772 | 0.0002 | 4.33 |
| 23 | 3.29 | 0.0088 | 0.0346 | 0.0732 | 0.0000 | 4.60 |
| 24 | 3.42 | 0.0141 | 0.0556 | 0.1174 | 0.0001 | 2.86 |
| 25 | 3.74 | 0.0112 | 0.0492 | 0.1050 | 0.0001 | 3.23 |
| 26 | 3.93 | 0.0153 | 0.0630 | 0.1338 | 0.0003 | 2.52 |
| 27 | 3.93 | 0.0127 | 0.0590 | 0.1282 | 0.0003 | 2.69 |
| 28 | 4.19 | 0.0089 | 0.0389 | 0.0843 | 0.0001 | 4.08 |
| 29 | 4.19 | 0.0143 | 0.0646 | 0.1403 | 0.0002 | 2.46 |
| 30 | 4.31 | 0.0160 | 0.0628 | 0.1327 | 0.0003 | 2.52 |
| 31 | 4.58 | 0.0136 | 0.0544 | 0.1151 | 0.0002 | 2.91 |
| 32 | 4.85 | 0.0232 | 0.0910 | 0.1925 | 0.0037 | 1.68 |
| 33 | 4.94 | 0.0194 | 0.0734 | 0.1547 | 0.0042 | 2.05 |
| 34 | 5.00 | 0.0317 | 0.1595 | 0.3473 | 0.0112 | 0.933 |
| 35 | 5.06 | 0.0186 | 0.1044 | 0.2339 | 0.0106 | 1.38 |
| 36 | 5.28 | 0.0120 | 0.0565 | 0.1223 | 0.0003 | 2.80 |
| 37 | 5.33 | 0.0189 | 0.0804 | 0.1714 | 0.0001 | 1.98 |
| 38 | 5.94 | 0.0164 | 0.0674 | 0.1437 | 0.0002 | 2.35 |
| 39 | 6.13 | 0.0338 | 0.1371 | 0.2898 | 0.0013 | 1.15 |
| 40 | 6.25 | 0.0223 | 0.1027 | 0.2228 | 0.0008 | 1.54 |
| 41 | 6.38 | 0.0210 | 0.0814 | 0.1730 | 0.0008 | 1.94 |
| 42 | 6.49 | 0.0359 | 0.1640 | 0.3513 | 0.0018 | 0.960 |
| 43 | 6.84 | 0.0418 | 0.1602 | 0.3379 | 0.0011 | 0.987 |
| 44 | 6.92 | 0.0337 | 0.1356 | 0.2880 | 0.0009 | 1.17 |
| 45 | 6.98 | 0.0320 | 0.1282 | 0.2735 | 0.0001 | 1.24 |
| 46 | 7.23 | 0.0286 | 0.0996 | 0.2072 | 0.0014 | 1.58 |
| 47 | 7.24 | 0.0346 | 0.1491 | 0.3194 | 0.0006 | 1.06 |
| 48 | 7.46 | 0.0325 | 0.1394 | 0.2994 | 0.0037 | 1.11 |
| 49 | 7.59 | 0.0255 | 0.1230 | 0.2716 | 0.0024 | 1.27 |
| 50 | 7.98 | 0.0253 | 0.1017 | 0.2166 | 0.0035 | 1.51 |
| 51 | 8.20 | 0.0609 | 0.2381 | 0.5046 | 0.0064 | 0.651 |
| 52 | 8.64 | 0.0553 | 0.2027 | 0.4277 | 0.0010 | 0.781 |
| 53 | 8.72 | 0.0458 | 0.1576 | 0.3288 | 0.0052 | 0.977 |
| 54 | 8.77 | 0.0490 | 0.1717 | 0.3606 | 0.0024 | 0.914 |
| 55 | 9.23 | 0.0551 | 0.1956 | 0.4132 | 0.0016 | 0.807 |
| 56 | 9.50 | 0.0555 | 0.1899 | 0.3965 | 0.0024 | 0.827 |
| 57 | 9.75 | 0.0909 | 0.3071 | 0.6410 | 0.0024 | 0.514 |
| 58 | 9.87 | 0.0854 | 0.2965 | 0.6177 | 0.0041 | 0.529 |
| 59 | 10.06 | 0.1258 | 0.3635 | 0.7395 | 0.0027 | 0.435 |
| 60 | 10.32 | 0.1202 | 0.3891 | 0.7984 | 0.0015 | 0.407 |
| 61 | 10.38 | 0.0918 | 0.3012 | 0.6209 | 0.0023 | 0.524 |
| 62 | 10.75 | 0.0832 | 0.2467 | 0.5048 | 0.0032 | 0.637 |
| 63 | 10.88 | 0.1035 | 0.2828 | 0.5665 | 0.0006 | 0.562 |
| 64 | 11.33 | 0.1042 | 0.3055 | 0.6220 | 0.0039 | 0.514 |
| 65 | 11.35 | 0.1423 | 0.3873 | 0.7769 | 0.0024 | 0.408 |
| 66 | 11.41 | 0.0923 | 0.2453 | 0.4896 | 0.0008 | 0.647 |
| 67 | 11.78 | 0.0644 | 0.2119 | 0.4387 | 0.0035 | 0.739 |
| 68 | 12.13 | 0.1060 | 0.2768 | 0.5495 | 0.0025 | 0.570 |
| 69 | 12.23 | 0.0831 | 0.2204 | 0.4398 | 0.0032 | 0.712 |
| 70 | 12.64 | 0.1080 | 0.2880 | 0.5749 | 0.0080 | 0.538 |
| 71 | 12.75 | 0.1013 | 0.2721 | 0.5448 | 0.0026 | 0.579 |
| 72 | 13.00 | 0.1208 | 0.3493 | 0.7075 | 0.0037 | 0.451 |
| 73 | 13.12 | 0.0891 | 0.2442 | 0.4903 | 0.0025 | 0.645 |
| 74 | 13.20 | 0.0420 | 0.1506 | 0.3162 | 0.0120 | 0.979 |
| 75 | 13.67 | 0.0770 | 0.1993 | 0.3951 | 0.0000 | 0.799 |
| 76 | 13.84 | 0.0802 | 0.2138 | 0.4281 | 0.0020 | 0.737 |
| 77 | 13.94 | 0.1079 | 0.2665 | 0.5256 | 0.0027 | 0.591 |
| 78 | 14.07 | 0.1102 | 0.2685 | 0.5272 | 0.0026 | 0.587 |
| 79 | 14.19 | 0.0833 | 0.2006 | 0.3919 | 0.0040 | 0.778 |
| 80 | 14.57 | 0.1075 | 0.2526 | 0.4926 | 0.0009 | 0.628 |
| 81 | 14.58 | 0.0727 | 0.1818 | 0.3582 | 0.0015 | 0.868 |
| 82 | 14.62 | 0.0738 | 0.1896 | 0.3761 | 0.0054 | 0.816 |
| 83 | 14.88 | 0.1150 | 0.2790 | 0.5472 | 0.0024 | 0.566 |
| 84 | 14.89 | 0.1022 | 0.2529 | 0.4979 | 0.0028 | 0.622 |
| 85 | 14.92 | 0.1179 | 0.2707 | 0.5255 | 0.0042 | 0.579 |
| 86 | 15.17 | 0.0845 | 0.2054 | 0.4026 | 0.0034 | 0.762 |
| 87 | 15.22 | 0.0890 | 0.2243 | 0.4427 | 0.0011 | 0.706 |
| 88 | 15.37 | 0.0757 | 0.1883 | 0.3710 | 0.0039 | 0.828 |
| 89 | 15.43 | 0.0714 | 0.1782 | 0.3507 | 0.0024 | 0.881 |
| 90 | 15.43 | 0.0997 | 0.2417 | 0.4734 | 0.0030 | 0.650 |
| 91 | 15.58 | 0.0796 | 0.1906 | 0.3725 | 0.0043 | 0.817 |
| 92 | 15.79 | 0.1262 | 0.3358 | 0.6696 | 0.0026 | 0.470 |
| 93 | 15.85 | 0.1163 | 0.2981 | 0.5908 | 0.0033 | 0.528 |
| 94 | 16.04 | 0.0939 | 0.2240 | 0.4369 | 0.0027 | 0.702 |
| 95 | 16.06 | 0.0924 | 0.2412 | 0.4780 | 0.0036 | 0.650 |
| 96 | 16.28 | 0.0993 | 0.2459 | 0.4835 | 0.0033 | 0.639 |
| 97 | 16.32 | 0.1114 | 0.2662 | 0.5196 | 0.0057 | 0.585 |
| 98 | 16.38 | 0.1250 | 0.2684 | 0.5133 | 0.0038 | 0.585 |
| 99 | 16.78 | 0.0922 | 0.2300 | 0.4512 | 0.0041 | 0.680 |
| 100 | 16.78 | 0.0947 | 0.2133 | 0.4108 | 0.0039 | 0.733 |
| 101 | 16.84 | 0.1415 | 0.2935 | 0.5571 | 0.0027 | 0.537 |
| 102 | 16.91 | 0.0869 | 0.1847 | 0.3518 | 0.0058 | 0.836 |
| 103 | 17.39 | 0.1140 | 0.2489 | 0.4763 | 0.0069 | 0.622 |
| 104 | 17.43 | 0.1459 | 0.3347 | 0.6457 | 0.0057 | 0.467 |
| 105 | 17.45 | 0.0658 | 0.1507 | 0.2900 | 0.0060 | 1.02 |
| 106 | 17.56 | 0.0929 | 0.1973 | 0.3742 | 0.0070 | 0.779 |
| 107 | 17.68 | 0.1550 | 0.3177 | 0.5993 | 0.0051 | 0.493 |
| 108 | 17.83 | 0.0949 | 0.1939 | 0.3651 | 0.0207 | 0.742 |
| 109 | 18.17 | 0.1177 | 0.2430 | 0.4585 | 0.0019 | 0.650 |
| 110 | 18.20 | 0.2369 | 0.4429 | 0.8181 | 0.0007 | 0.359 |
| 111 | 18.28 | 0.1799 | 0.3721 | 0.6999 | 0.0116 | 0.415 |
| 112 | 18.37 | 0.1174 | 0.2418 | 0.4549 | 0.0109 | 0.630 |
| 113 | 18.41 | 0.0943 | 0.1925 | 0.3614 | 0.0046 | 0.807 |
| 114 | 18.45 | 0.1183 | 0.2347 | 0.4382 | 0.0040 | 0.667 |
| 115 | 18.71 | 0.1725 | 0.3281 | 0.6081 | 0.0059 | 0.476 |
| 116 | 18.85 | 0.1197 | 0.2267 | 0.4190 | 0.0602 | 0.555 |
| 117 | 19.02 | 0.1570 | 0.3159 | 0.5901 | 0.0031 | 0.499 |
| 118 | 19.25 | 0.1116 | 0.2033 | 0.3728 | 0.0292 | 0.685 |
| 119 | 19.53 | 0.1501 | 0.3025 | 0.5649 | 0.0119 | 0.506 |
| 120 | 19.79 | 0.1464 | 0.2954 | 0.5517 | 0.0087 | 0.523 |

Over the whole mesh at 300 K, with the branches numbered by frequency and the means weighted by heat capacity:

| Branch | Mean THz | Heat capacity (kJ/(m³ K)) | Mean speed (km/s) | Mean width (THz) | Particle conductivity (mW/(m K)) |
| --- | --- | --- | --- | --- | --- |
| 1 | 0.87 | 24.4 | 1.253 | 0.0132 | 339.7 |
| 2 | 1.04 | 24.4 | 1.146 | 0.0132 | 378.7 |
| 3 | 1.24 | 24.4 | 1.030 | 0.0139 | 274.5 |
| 4 | 1.39 | 24.6 | 0.804 | 0.0143 | 104.8 |
| 5 | 1.53 | 24.5 | 0.712 | 0.0160 | 70.1 |
| 6 | 1.65 | 24.5 | 0.594 | 0.0164 | 42.3 |
| 7 | 1.78 | 24.5 | 0.580 | 0.0154 | 43.2 |
| 8 | 1.92 | 24.5 | 0.506 | 0.0184 | 39.5 |
| 9 | 2.03 | 24.4 | 0.486 | 0.0197 | 30.7 |
| 10 | 2.11 | 24.4 | 0.484 | 0.0210 | 20.9 |
| 11 | 2.22 | 24.4 | 0.416 | 0.0226 | 13.8 |
| 12 | 2.30 | 24.4 | 0.368 | 0.0232 | 10.1 |
| 13 | 2.35 | 24.4 | 0.335 | 0.0245 | 7.6 |
| 14 | 2.41 | 24.4 | 0.299 | 0.0256 | 6.2 |
| 15 | 2.47 | 24.3 | 0.291 | 0.0284 | 5.5 |
| 16 | 2.54 | 24.3 | 0.274 | 0.0278 | 4.9 |
| 17 | 2.62 | 24.3 | 0.326 | 0.0264 | 6.6 |
| 18 | 2.69 | 24.3 | 0.373 | 0.0293 | 7.8 |
| 19 | 2.83 | 24.2 | 0.559 | 0.0287 | 17.5 |
| 20 | 2.99 | 24.2 | 0.673 | 0.0298 | 24.6 |
| 21 | 3.12 | 24.2 | 0.354 | 0.0358 | 5.9 |
| 22 | 3.21 | 24.1 | 0.362 | 0.0365 | 6.9 |
| 23 | 3.36 | 24.1 | 0.417 | 0.0400 | 7.3 |
| 24 | 3.49 | 24.0 | 0.454 | 0.0440 | 8.2 |
| 25 | 3.66 | 24.0 | 0.758 | 0.0451 | 20.9 |
| 26 | 3.84 | 23.9 | 0.648 | 0.0532 | 14.0 |
| 27 | 3.95 | 23.9 | 0.558 | 0.0554 | 10.3 |
| 28 | 4.13 | 23.8 | 0.576 | 0.0638 | 12.3 |
| 29 | 4.27 | 23.7 | 0.700 | 0.0629 | 14.5 |
| 30 | 4.41 | 23.7 | 0.506 | 0.0606 | 8.3 |
| 31 | 4.65 | 23.6 | 0.646 | 0.0607 | 11.8 |
| 32 | 4.81 | 23.5 | 0.514 | 0.0807 | 6.2 |
| 33 | 4.93 | 23.4 | 0.489 | 0.0980 | 5.1 |
| 34 | 5.01 | 23.4 | 0.333 | 0.1163 | 2.9 |
| 35 | 5.06 | 23.4 | 0.381 | 0.0965 | 3.2 |
| 36 | 5.15 | 23.3 | 0.612 | 0.0853 | 9.7 |
| 37 | 5.33 | 23.2 | 1.023 | 0.0798 | 25.1 |
| 38 | 5.71 | 23.0 | 0.836 | 0.0796 | 15.4 |
| 39 | 5.91 | 22.9 | 1.003 | 0.1135 | 13.4 |
| 40 | 6.14 | 22.8 | 0.941 | 0.1152 | 14.8 |
| 41 | 6.36 | 22.6 | 0.576 | 0.1048 | 5.5 |
| 42 | 6.47 | 22.6 | 0.694 | 0.1220 | 6.1 |
| 43 | 6.68 | 22.4 | 0.658 | 0.1431 | 4.6 |
| 44 | 6.86 | 22.3 | 0.592 | 0.1351 | 3.8 |
| 45 | 7.06 | 22.2 | 0.377 | 0.1329 | 1.8 |
| 46 | 7.24 | 22.1 | 0.669 | 0.1587 | 4.7 |
| 47 | 7.43 | 21.9 | 0.800 | 0.1401 | 6.5 |
| 48 | 7.67 | 21.8 | 0.558 | 0.1268 | 4.0 |
| 49 | 7.85 | 21.7 | 0.700 | 0.1327 | 5.8 |
| 50 | 8.01 | 21.5 | 0.468 | 0.1351 | 2.3 |
| 51 | 8.23 | 21.4 | 0.472 | 0.1906 | 1.9 |
| 52 | 8.56 | 21.1 | 0.609 | 0.1712 | 3.3 |
| 53 | 8.73 | 21.0 | 0.385 | 0.2013 | 1.0 |
| 54 | 8.97 | 20.8 | 0.490 | 0.2288 | 1.3 |
| 55 | 9.33 | 20.6 | 0.407 | 0.1782 | 1.2 |
| 56 | 9.52 | 20.4 | 0.616 | 0.2079 | 2.4 |
| 57 | 9.77 | 20.2 | 0.335 | 0.2799 | 0.5 |
| 58 | 9.85 | 20.1 | 0.213 | 0.2906 | 0.2 |
| 59 | 10.01 | 20.0 | 0.444 | 0.3564 | 0.8 |
| 60 | 10.26 | 19.8 | 0.564 | 0.3412 | 1.3 |
| 61 | 10.43 | 19.7 | 0.403 | 0.3442 | 0.7 |
| 62 | 10.75 | 19.4 | 0.526 | 0.2778 | 1.2 |
| 63 | 10.97 | 19.2 | 0.288 | 0.2873 | 0.4 |
| 64 | 11.19 | 19.0 | 0.415 | 0.2853 | 0.8 |
| 65 | 11.39 | 18.8 | 0.429 | 0.3432 | 0.8 |
| 66 | 11.54 | 18.7 | 0.349 | 0.2943 | 0.5 |
| 67 | 11.82 | 18.5 | 0.391 | 0.2452 | 0.7 |
| 68 | 12.20 | 18.1 | 0.507 | 0.2792 | 1.1 |
| 69 | 12.37 | 18.0 | 0.434 | 0.2632 | 0.8 |
| 70 | 12.53 | 17.8 | 0.441 | 0.2943 | 0.8 |
| 71 | 12.68 | 17.7 | 0.351 | 0.2859 | 0.6 |
| 72 | 13.08 | 17.3 | 0.381 | 0.2918 | 0.5 |
| 73 | 13.20 | 17.2 | 0.233 | 0.1940 | 0.3 |
| 74 | 13.35 | 17.1 | 0.418 | 0.2549 | 0.7 |
| 75 | 13.75 | 16.7 | 0.339 | 0.2496 | 0.6 |
| 76 | 13.88 | 16.6 | 0.382 | 0.2637 | 0.6 |
| 77 | 14.00 | 16.5 | 0.401 | 0.2661 | 0.7 |
| 78 | 14.13 | 16.4 | 0.376 | 0.2010 | 0.8 |
| 79 | 14.32 | 16.2 | 0.566 | 0.1838 | 1.8 |
| 80 | 14.48 | 16.1 | 0.484 | 0.1899 | 1.3 |
| 81 | 14.63 | 15.9 | 0.361 | 0.2030 | 0.7 |
| 82 | 14.72 | 15.8 | 0.403 | 0.2333 | 0.7 |
| 83 | 14.82 | 15.8 | 0.389 | 0.2485 | 0.6 |
| 84 | 14.92 | 15.7 | 0.363 | 0.2723 | 0.5 |
| 85 | 15.03 | 15.6 | 0.418 | 0.2523 | 0.7 |
| 86 | 15.16 | 15.4 | 0.463 | 0.2252 | 1.0 |
| 87 | 15.29 | 15.3 | 0.493 | 0.2322 | 1.1 |
| 88 | 15.38 | 15.2 | 0.398 | 0.2274 | 0.7 |
| 89 | 15.49 | 15.1 | 0.414 | 0.2393 | 0.7 |
| 90 | 15.57 | 15.1 | 0.347 | 0.2541 | 0.5 |
| 91 | 15.69 | 15.0 | 0.470 | 0.2301 | 0.9 |
| 92 | 15.82 | 14.8 | 0.514 | 0.2611 | 1.1 |
| 93 | 15.95 | 14.7 | 0.450 | 0.2562 | 0.7 |
| 94 | 16.05 | 14.6 | 0.399 | 0.2602 | 0.6 |
| 95 | 16.16 | 14.5 | 0.474 | 0.2647 | 0.8 |
| 96 | 16.27 | 14.4 | 0.402 | 0.2704 | 0.6 |
| 97 | 16.37 | 14.3 | 0.468 | 0.2675 | 0.8 |
| 98 | 16.49 | 14.2 | 0.567 | 0.2308 | 1.4 |
| 99 | 16.67 | 14.1 | 0.577 | 0.2272 | 1.3 |
| 100 | 16.80 | 14.0 | 0.608 | 0.2372 | 1.4 |
| 101 | 16.94 | 13.8 | 0.408 | 0.2375 | 0.7 |
| 102 | 17.02 | 13.8 | 0.463 | 0.2127 | 1.0 |
| 103 | 17.25 | 13.6 | 0.542 | 0.2622 | 1.0 |
| 104 | 17.40 | 13.4 | 0.470 | 0.2697 | 0.7 |
| 105 | 17.51 | 13.3 | 0.428 | 0.2617 | 0.6 |
| 106 | 17.62 | 13.2 | 0.363 | 0.2335 | 0.5 |
| 107 | 17.74 | 13.1 | 0.303 | 0.2261 | 0.4 |
| 108 | 17.81 | 13.1 | 0.297 | 0.2230 | 0.4 |
| 109 | 17.96 | 12.9 | 0.460 | 0.2562 | 0.7 |
| 110 | 18.05 | 12.9 | 0.420 | 0.2754 | 0.5 |
| 111 | 18.24 | 12.7 | 0.265 | 0.2900 | 0.2 |
| 112 | 18.34 | 12.6 | 0.341 | 0.2717 | 0.4 |
| 113 | 18.49 | 12.5 | 0.471 | 0.2752 | 0.6 |
| 114 | 18.64 | 12.3 | 0.450 | 0.3058 | 0.5 |
| 115 | 18.78 | 12.2 | 0.306 | 0.2926 | 0.3 |
| 116 | 18.87 | 12.1 | 0.178 | 0.2960 | 0.1 |
| 117 | 19.00 | 12.0 | 0.319 | 0.3180 | 0.3 |
| 118 | 19.25 | 11.8 | 0.292 | 0.2691 | 0.3 |
| 119 | 19.42 | 11.7 | 0.435 | 0.2884 | 0.6 |
| 120 | 19.81 | 11.3 | 0.385 | 0.3218 | 0.3 |

The heat capacity comes to 2.30 MJ/(m³ K), and the last column to 1.77 W/(m K). The mean mode moves at 0.51 km/s and has a width of 0.16 THz, against a mean spacing between branches of 20.00/120 = 0.17 THz. Weighted by the particle conductivity, the median speed is 1.77 km/s, the median lifetime 14 ps and the median mean free path 24 nm.

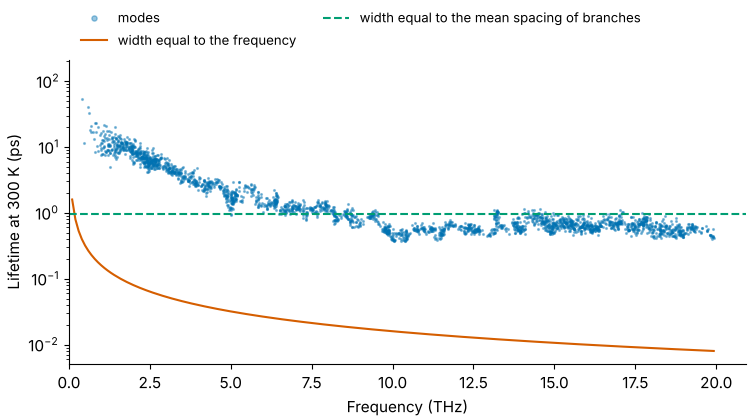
The lifetimes at 300 K of 2,500 modes of S23, picked at random from the mesh's distinct wave vectors. Modes below the dashed line overlap their neighbours, as do some above it where branches crowd. Below the solid line a mode would hardly oscillate, and none of those drawn lies there.

#### The conductivity

Conductivities are in W/(m K). x, y and z are the Cartesian axes in which the conventional cell's unit vectors are a = (1.000, 0.000, 0.000), b = (0.414, 0.910, 0.000), c = (0.224, 0.048, 0.973).

| T (K) | xx | yy | zz | yz | xz | xy | Mean as particles | Mean between branches | Mean in total | Width ÷ frequency, capped at 100%, mean by heat capacity |
| --- | --- | --- | --- | --- | --- | --- | --- | --- | --- | --- |
| 50 | 11.984 | 14.518 | 13.484 | −1.614 | −3.179 | −4.619 | 13.309 | 0.019 | 13.329 | 0.1% |
| 100 | 5.270 | 6.712 | 6.283 | −0.809 | −1.477 | −2.187 | 6.012 | 0.076 | 6.088 | 0.4% |
| 150 | 3.378 | 4.332 | 4.107 | −0.523 | −0.967 | −1.414 | 3.790 | 0.149 | 3.939 | 0.7% |
| 200 | 2.526 | 3.246 | 3.118 | −0.389 | −0.731 | −1.059 | 2.745 | 0.219 | 2.963 | 1.0% |
| 300 | 1.762 | 2.272 | 2.234 | −0.268 | −0.516 | −0.742 | 1.767 | 0.322 | 2.089 | 1.6% |
| 400 | 1.415 | 1.829 | 1.834 | −0.213 | −0.418 | −0.598 | 1.306 | 0.386 | 1.692 | 2.2% |
| 500 | 1.215 | 1.575 | 1.605 | −0.182 | −0.360 | −0.515 | 1.037 | 0.428 | 1.465 | 2.8% |
| 600 | 1.086 | 1.411 | 1.456 | −0.161 | −0.322 | −0.460 | 0.861 | 0.457 | 1.318 | 3.3% |
| 750 | 0.960 | 1.250 | 1.309 | −0.141 | −0.284 | −0.405 | 0.687 | 0.486 | 1.173 | 4.2% |
| 900 | 0.877 | 1.145 | 1.210 | −0.128 | −0.257 | −0.367 | 0.571 | 0.506 | 1.077 | 5.0% |

At 300 K the principal values are 0.969, 2.48 and 2.82, and the terms between branches give 15% of the mean. From 300 to 600 K the mean goes as T to the power −0.66, where particles with a classical heat capacity would give −1. The value at 50 K hangs on few modes, and is the least sure.

With the heat capacity C, the mean conductivity gives the diffusivity κ/C, which sets how fast a change of temperature spreads, and the effusivity √(κC), which sets how much heat a surface takes up.

| T (K) | κ (W/(m K)) | C (MJ/(m³ K)) | Diffusivity (mm²/s) | Effusivity (W √s/(m² K)) |
| --- | --- | --- | --- | --- |
| 100 | 6.09 | 1.02 | 5.99 | 2490 |
| 300 | 2.09 | 2.30 | 0.910 | 2190 |
| 600 | 1.32 | 2.76 | 0.478 | 1910 |

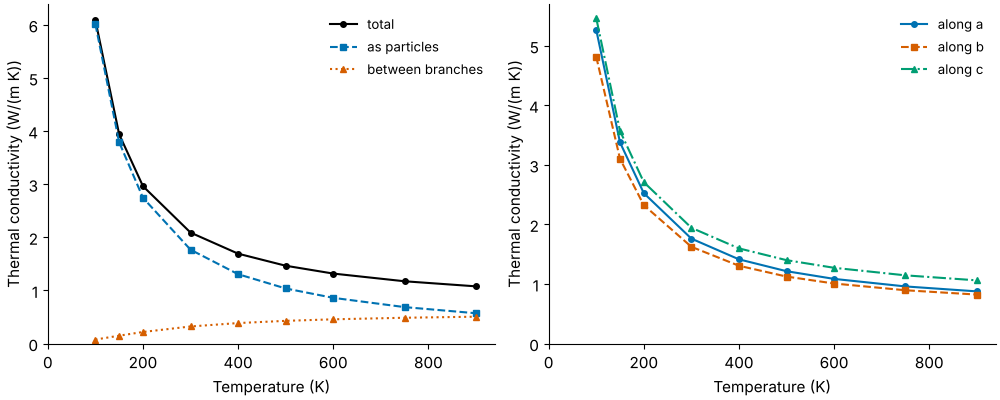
The lattice's thermal conductivity of S23, from the first run (on a mesh, with Lorentzian lines), as the mean over directions with its two parts (left), and in total along the conventional cell's axes (right).

#### Which phonons carry it

| Frequency (THz) | Particle conductivity at 300 K (mW/(m K)) |
| --- | --- |
| 0.00 to 1.00 | 686.1 |
| 1.00 to 2.00 | 615.4 |
| 2.00 to 3.00 | 137.5 |
| 3.00 to 4.00 | 80.4 |
| 4.00 to 5.00 | 61.5 |
| 5.00 to 6.00 | 66.4 |
| 6.00 to 6.99 | 38.0 |
| 6.99 to 7.99 | 23.9 |
| 7.99 to 8.99 | 8.2 |
| 8.99 to 9.99 | 5.2 |
| 9.99 to 10.99 | 4.0 |
| 10.99 to 11.99 | 2.9 |
| 11.99 to 12.99 | 3.2 |
| 12.99 to 13.99 | 3.1 |
| 13.99 to 14.99 | 7.0 |
| 14.99 to 15.99 | 7.2 |
| 15.99 to 16.99 | 7.7 |
| 16.99 to 17.99 | 5.0 |
| 17.99 to 18.98 | 3.0 |
| 18.98 to 19.98 | 1.4 |

| Mean free path up to (nm) | Share of the particle conductivity |
| --- | --- |
| 0.24 | 0.4% |
| 0.48 | 2.2% |
| 0.96 | 4.6% |
| 1.9 | 9.1% |
| 3.9 | 18.5% |
| 7.7 | 30.0% |
| 15 | 39.5% |
| 31 | 55.3% |
| 62 | 69.8% |
| 124 | 86.5% |

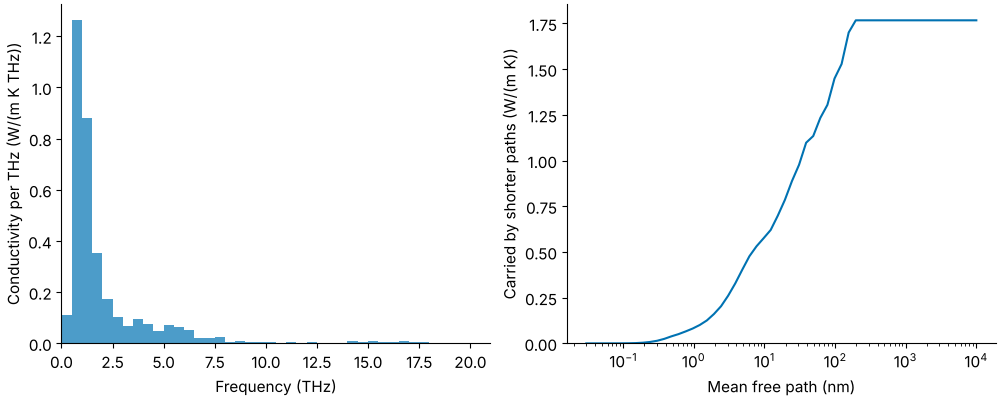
Which phonons of S23 carry the particle part of the conductivity at 300 K, by frequency (left) and accumulated over mean free path (right). Half of it comes from under 1.1 THz, and half from paths shorter than 24 nm.

Walls a distance L apart add a rate of about v/L to each mode. This is the mean conductivity with them, taking the terms between branches as unchanged, beside that of an isotopically pure crystal.

| T (K) | Large crystal | L = 10 nm | L = 30 nm | L = 100 nm | L = 1,000 nm | No isotopes |
| --- | --- | --- | --- | --- | --- | --- |
| 100 | 6.09 | 1.06 | 1.91 | 3.11 | 5.25 | 6.14 |
| 300 | 2.09 | 0.992 | 1.31 | 1.65 | 2.01 | 2.09 |
| 600 | 1.32 | 0.892 | 1.05 | 1.19 | 1.30 | 1.32 |

#### Convergence

At 300 K, as means over directions in W/(m K):

| Run | Wave vectors | Range of the constants (Å) | As particles | Between branches | Total |
| --- | --- | --- | --- | --- | --- |
| Main | 108 | 5.38 | 1.767 | 0.322 | 2.089 |
| Coarser mesh | 48 | 5.38 | 1.565 | 0.331 | 1.896 |
| Coarser mesh and shorter range | 48 | 4.41 | 1.905 | 0.327 | 2.233 |

The runs' differences give an error bar on the mean at 300 K. Where the finer mesh gives more, what a mesh misses is taken to go as its spacing.

| Source | Arithmetic | Change (W/(m K)) |
| --- | --- | --- |
| Mesh, carried on to an endless one | (2.089 − 1.896)/(∛(108/48) − 1) | 0.622 |
| Range of the constants | 2.233 − 1.896 | 0.337 |

The root of the sum of their squares is 0.707 W/(m K).

A finite mesh misses the longest sound waves, and relaxation times treat collisions that keep the crystal momentum as if they resisted the flow. Both tend to make the value too low, and leaving out four-phonon scattering and defects makes it too high.

### The polymorph's values

At 300 K the mean is 2.1 ± 0.7 W/(m K). That bar is the mean's alone, and covers the mesh and the range of the third-order constants, but those constants weren't tested against DFT for S23. It doesn't cover the harmonic supercell's size, four-phonon scattering, the shift of frequencies with temperature or defects, which may matter more.

At 300 K S23 conducts 1.76, 1.63 and 1.94 W/(m K) along its conventional axes a, b and c. Half of its particle part comes from mean free paths under 24 nm, and grains of 30 nm would bring the mean down to 1.31 W/(m K).

In S23 a shorter range for the third-order constants changes the value by 18%, so it isn't converged in that range. The potential has no spins, so magnetic order, its heat capacity and its coupling to the lattice are left out. For Ga in S23 42% of the rms force isn't harmonic at 600 K, so that element's motion is rough from there. No separate long-range electric term is added to the phonons, so the splitting of longitudinal from transverse optical modes is missing at Γ and rough near it. The values are for a perfect crystal, and assume that the phase survives at each temperature.

## Inelastic neutron scattering of polymorph S23

The phonons here are calculated in the learned interatomic potential that was used for the structure search.

A neutron that creates a phonon loses that phonon's energy, so the scattering at each momentum transfer Q maps the spectrum. For one mode of angular frequency ω and eigenvector e, the strength is |Σ b·exp(−Q·U·Q/2)·(Q·e)/√m|²·(n + 1)·ħ/(2ω). Σ runs over the primitive cell's N atoms, b is the natural element's coherent scattering length in pymatgen's table, U the atom's mean square displacement, m its mass and n the mode's occupation. The dynamical matrix is taken at Q with the atoms' positions in its phases, so e already holds the phase factor through which the atoms interfere. S(Q, E) is the sum of the strengths in an energy bin, averaged over the directions of Q, and divided by N and by the bin's width. Modes under 0.1 THz are left out.

### Polymorph S23

The phonons are the learned potential's, from a supercell of 3120 atoms. In each of 40 shells of Q, 0.25 1/Å thick, 100 vectors were drawn at random. The table gives S(Q, E) in thousandths of fm² per meV and atom, averaged over ranges of Q in 1/Å. Empty rows are skipped. Below the optical modes the scattering comes from few of the vectors, and is the least sure. Warming fills the low modes, but its thermal factor also weakens every one-phonon line, so the warm spectrum can lie under the cold one at high energies.

| Energy (meV) | 20 K, Q 0 to 2 | 20 K, Q 2 to 4 | 20 K, Q 4 to 6 | 20 K, Q 6 to 8 | 20 K, Q 8 to 10 | 300 K, Q 2 to 10 |
| --- | --- | --- | --- | --- | --- | --- |
| 0.0 to 2.2 | 1.4 | 2.9 | 8.6 | 30.9 | 68.2 | 200.3 |
| 2.2 to 4.3 | 1.9 | 19.1 | 41.7 | 85.9 | 168.7 | 395.1 |
| 4.3 to 6.5 | 2.9 | 27.9 | 78.4 | 154.9 | 223.7 | 428.9 |
| 6.5 to 8.6 | 2.3 | 25.1 | 67.6 | 130.4 | 190.8 | 283.2 |
| 8.6 to 10.8 | 2.7 | 30.8 | 73.9 | 149.9 | 210.6 | 259.3 |
| 10.8 to 12.9 | 1.6 | 16.1 | 40.4 | 85.3 | 122.7 | 130.0 |
| 12.9 to 15.1 | 1.6 | 14.4 | 35.3 | 84.4 | 108.9 | 108.5 |
| 15.1 to 17.2 | 1.0 | 12.9 | 30.4 | 65.2 | 90.6 | 81.6 |
| 17.2 to 19.4 | 0.8 | 9.5 | 23.4 | 54.2 | 73.6 | 60.5 |
| 19.4 to 21.5 | 1.8 | 17.0 | 42.5 | 95.7 | 123.4 | 95.5 |
| 21.5 to 23.7 | 0.4 | 4.2 | 10.0 | 22.9 | 32.3 | 23.2 |
| 23.7 to 25.8 | 0.6 | 7.0 | 16.9 | 34.5 | 46.8 | 32.8 |
| 25.8 to 28.0 | 0.9 | 10.6 | 24.9 | 52.0 | 71.4 | 45.7 |
| 28.0 to 30.1 | 0.9 | 9.4 | 23.8 | 45.4 | 63.7 | 38.6 |
| 30.1 to 32.3 | 0.9 | 8.2 | 18.9 | 38.0 | 56.1 | 31.8 |
| 32.3 to 34.4 | 0.9 | 7.7 | 18.3 | 34.9 | 50.9 | 28.7 |
| 34.4 to 36.6 | 0.7 | 6.3 | 16.3 | 29.5 | 45.6 | 23.8 |
| 36.6 to 38.7 | 0.7 | 5.6 | 12.8 | 25.5 | 36.3 | 19.0 |
| 38.7 to 40.9 | 1.1 | 11.0 | 26.6 | 50.5 | 74.4 | 38.3 |
| 40.9 to 43.0 | 0.8 | 8.8 | 21.8 | 36.0 | 56.9 | 28.9 |
| 43.0 to 45.2 | 0.6 | 5.8 | 14.6 | 26.9 | 42.1 | 20.4 |
| 45.2 to 47.3 | 1.1 | 8.3 | 23.1 | 39.8 | 60.3 | 29.5 |
| 47.3 to 49.5 | 0.7 | 6.2 | 17.8 | 30.7 | 41.5 | 21.6 |
| 49.5 to 51.6 | 0.9 | 6.8 | 16.7 | 31.2 | 44.3 | 21.9 |
| 51.6 to 53.8 | 0.8 | 5.8 | 14.7 | 24.3 | 39.9 | 18.6 |
| 53.8 to 55.9 | 0.8 | 7.3 | 19.9 | 33.1 | 57.4 | 26.3 |
| 55.9 to 58.1 | 0.9 | 7.3 | 20.2 | 34.1 | 53.8 | 25.3 |
| 58.1 to 60.2 | 1.1 | 8.0 | 20.6 | 34.5 | 59.1 | 26.6 |
| 60.2 to 62.4 | 2.0 | 11.8 | 30.7 | 54.5 | 84.9 | 39.3 |
| 62.4 to 64.5 | 1.8 | 11.4 | 31.2 | 52.5 | 86.9 | 38.6 |
| 64.5 to 66.7 | 1.6 | 9.6 | 23.9 | 45.2 | 70.9 | 31.4 |
| 66.7 to 68.8 | 1.7 | 8.9 | 23.6 | 42.6 | 65.7 | 29.5 |
| 68.8 to 71.0 | 1.6 | 7.6 | 21.5 | 38.9 | 60.5 | 26.7 |
| 71.0 to 73.1 | 1.8 | 7.9 | 21.2 | 37.0 | 54.7 | 25.2 |
| 73.1 to 75.3 | 1.9 | 8.7 | 24.3 | 39.9 | 61.9 | 27.9 |
| 75.3 to 77.4 | 1.5 | 7.6 | 20.1 | 34.9 | 54.4 | 23.8 |
| 77.4 to 79.6 | 1.2 | 6.3 | 17.1 | 30.4 | 45.8 | 20.4 |
| 79.6 to 81.7 | 0.6 | 3.5 | 9.9 | 16.3 | 25.6 | 11.4 |
| 81.7 to 83.9 | 0.3 | 1.2 | 3.6 | 5.7 | 8.6 | 3.9 |

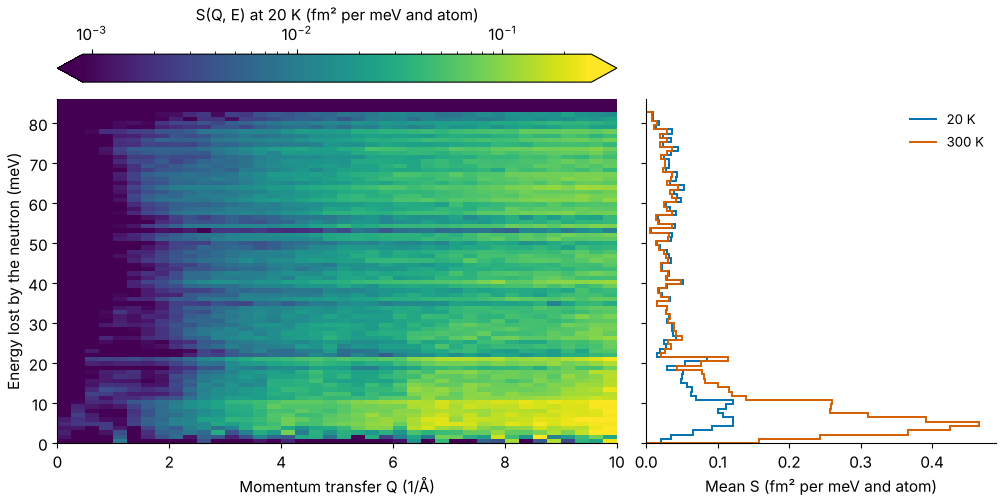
The coherent one-phonon scattering by a powder of S23 at 20 K (left, on a logarithmic scale), and its mean over Q from 2 to 10 1/Å at two temperatures (right). The speckle comes from sampling 100 vectors in each shell of Q.

These are the peaks of the mean spectrum at 20 K. A peak is a bin, 1.08 meV wide, that stands over three combined standard errors above the dip between it and any higher one. The search starts after the first bin that lies wholly above 0.1 THz, and at most the ten highest are listed.

| Energy (meV) | THz | S (fm² per meV and atom) | Standard error of S over ten batches of directions |
| --- | --- | --- | --- |
| 5.9 | 1.43 | 0.1215 | ±0.0033 |
| 10.2 | 2.47 | 0.1217 | ±0.0015 |
| 21.0 | 5.07 | 0.0848 | ±0.0014 |
| 26.3 | 6.37 | 0.0420 | ±0.0012 |
| 40.3 | 9.75 | 0.0516 | ±0.0015 |
| 57.5 | 13.91 | 0.0418 | ±0.0005 |
| 60.8 | 14.69 | 0.0486 | ±0.0017 |
| 64.0 | 15.47 | 0.0523 | ±0.0008 |
| 67.2 | 16.25 | 0.0429 | ±0.0004 |
| 73.7 | 17.81 | 0.0438 | ±0.0009 |

### Limits

As a test, six supercells were drawn from the harmonic phonons' own distribution of displacements, with zero-point motion. This is the rms force that the harmonic constants miss in them, as a share of the whole, at the first of 100, 300 and 600 K where it passes 40%. The test's supercell is smaller than the phonons', and has harmonic constants of its own. A large share need not shift an element's mean frequency much.

| T (K) | All atoms of S23 | O | Ga | Ir | Pb |
| --- | --- | --- | --- | --- | --- |
| 600 | 29% | 29% | 42% | 23% | 34% |

The bars cover the sampling alone. Incoherent scattering, absorption, scattering by several phonons and the modes' widths are left out, as is which Q and E an instrument can reach. For Ga in S23 42% of the rms force isn't harmonic at 600 K, so that element's motion is rough from there. No separate long-range electric term is added to the phonons, so the splitting of longitudinal from transverse optical modes is missing at Γ and rough near it. Neutrons are strongly absorbed by natural Ir, and that absorption is left out. The potential has no spins, and magnetic scattering is left out.

## Powder patterns and thermal motion of polymorph S23

DFT here is VASP in r²SCAN+rVV10.

The phonons here are calculated in the learned interatomic potential that was used for the structure search.

A powder pattern is how a laboratory would recognise the phase. The lines' places follow from the cell by Bragg's law, λ = 2d sin θ, and their strengths from the structure factor F = Σ f·exp(−2π² g·U·g)·exp(2πi g·r), summed over the atoms. Here g is the reciprocal vector of length 1/d, r an atom's place, U its tensor of mean square displacements, and f its scattering strength. For X-rays f starts at the atomic number and falls with sin θ/λ, and for neutrons it's a fixed length, which doesn't grow with the atomic number. Both come from standard tables for neutral, natural atoms. The wavelength is set to λ = 1.5406 Å (copper Kα₁) throughout.

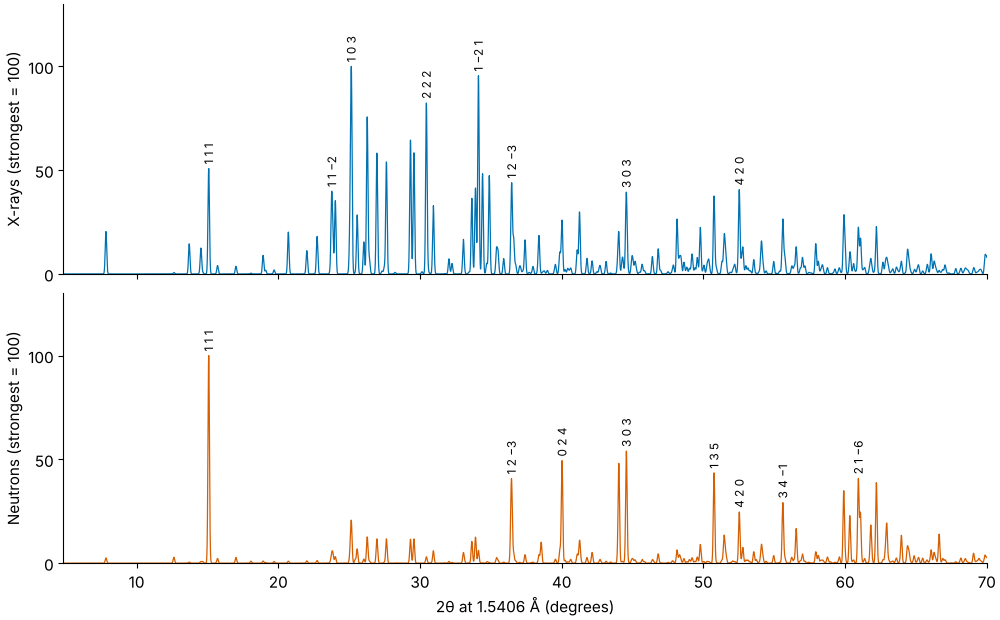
The calculated powder pattern of S23, for X-rays (top) and neutrons (bottom). Lines are given a full width of 0.12°, and some strong peaks are labelled, in the conventional cell of S23, by the reflection that adds the most at their top.

### Polymorph S23

DFT's static cell, in P-1, has a = 7.161, b = 7.643 and c = 11.493 Å, with α = 82.6°, β = 77.7° and γ = 66.2°. The thermal strain comes from the learned potential's phonons in twelve strained cells. To first order it is the elastic compliance times Σ E·γ/V, where E is a mode's energy with its zero-point part, γ its Grüneisen tensor and V the volume. At 300 K that gives −0.05%, 0.06% and 0.59% along a, b and c. The cell then has a = 7.157, b = 7.648 and c = 11.560 Å, with α = 82.4°, β = 77.5° and γ = 66.4°, which is 0.7% larger in volume. The fractional coordinates are left as DFT's.

#### Thermal motion

An atom of mass m has U = Σ E·e·e*/(m·ω²), averaged over the mesh's wave vectors and summed over the branches, where E is a mode's energy with its zero-point part and e the atom's part of its eigenvector. These come from the learned potential's harmonic phonons, on a mesh of 10×8×6. A finite mesh misses a little of the longest waves' motion. At 300 K the distinct sites have the following, in Å², with B = 8π²U for the mean.

| Element and Wyckoff letter | x | y | z | Least U | Middle | Greatest | Mean U | B |
| --- | --- | --- | --- | --- | --- | --- | --- | --- |
| O i | 0.3158 | 0.6858 | 0.6363 | 0.0054 | 0.0068 | 0.0137 | 0.0086 | 0.68 |
| O i | 0.3815 | 0.2984 | 0.6198 | 0.0060 | 0.0069 | 0.0118 | 0.0083 | 0.65 |
| O i | 0.3066 | 0.0016 | 0.0289 | 0.0059 | 0.0064 | 0.0087 | 0.0070 | 0.55 |
| O i | 0.9668 | 0.6606 | 0.6810 | 0.0057 | 0.0062 | 0.0081 | 0.0067 | 0.53 |
| O i | 0.8120 | 0.3181 | 0.5741 | 0.0060 | 0.0067 | 0.0138 | 0.0088 | 0.70 |
| O i | 0.4466 | 0.0047 | 0.2190 | 0.0053 | 0.0071 | 0.0092 | 0.0072 | 0.57 |
| O i | 0.0804 | 0.9972 | 0.2788 | 0.0054 | 0.0061 | 0.0080 | 0.0065 | 0.51 |
| O i | 0.6874 | 0.6663 | 0.9405 | 0.0064 | 0.0065 | 0.0144 | 0.0091 | 0.72 |
| O i | 0.5134 | 0.3532 | 0.8059 | 0.0056 | 0.0064 | 0.0087 | 0.0069 | 0.54 |
| O i | 0.2212 | 0.9999 | 0.4733 | 0.0058 | 0.0064 | 0.0092 | 0.0071 | 0.56 |
| O i | 0.0969 | 0.6789 | 0.8705 | 0.0052 | 0.0067 | 0.0151 | 0.0090 | 0.71 |
| O i | 0.1621 | 0.2944 | 0.8471 | 0.0067 | 0.0068 | 0.0106 | 0.0080 | 0.63 |
| Ga i | 0.3449 | 0.8162 | 0.3274 | 0.0043 | 0.0051 | 0.0085 | 0.0060 | 0.47 |
| Ga i | 0.5762 | 0.8285 | 0.0768 | 0.0045 | 0.0049 | 0.0087 | 0.0060 | 0.48 |
| Ir i | 0.1790 | 0.1763 | 0.1668 | 0.0032 | 0.0038 | 0.0073 | 0.0048 | 0.38 |
| Ir i | 0.2400 | 0.4975 | 0.7451 | 0.0030 | 0.0043 | 0.0071 | 0.0048 | 0.38 |
| Ir i | 0.9386 | 0.1523 | 0.4298 | 0.0034 | 0.0037 | 0.0059 | 0.0043 | 0.34 |
| Pb i | 0.8149 | 0.3411 | 0.9412 | 0.0076 | 0.0087 | 0.0091 | 0.0084 | 0.67 |
| Pb i | 0.7478 | 0.9438 | 0.2895 | 0.0073 | 0.0089 | 0.0158 | 0.0107 | 0.84 |
| Pb i | 0.6724 | 0.6360 | 0.5772 | 0.0067 | 0.0079 | 0.0089 | 0.0078 | 0.62 |

| T (K) | Mean U of O | Mean U of Ga | Mean U of Ir | Mean U of Pb |
| --- | --- | --- | --- | --- |
| 0 | 0.0029 | 0.0014 | 0.0007 | 0.0012 |
| 100 | 0.0040 | 0.0024 | 0.0017 | 0.0032 |
| 200 | 0.0057 | 0.0042 | 0.0031 | 0.0060 |
| 300 | 0.0078 | 0.0060 | 0.0046 | 0.0090 |
| 400 | 0.0099 | 0.0079 | 0.0061 | 0.0119 |
| 600 | 0.0144 | 0.0117 | 0.0092 | 0.0179 |
| 900 | 0.0212 | 0.0175 | 0.0137 | 0.0268 |

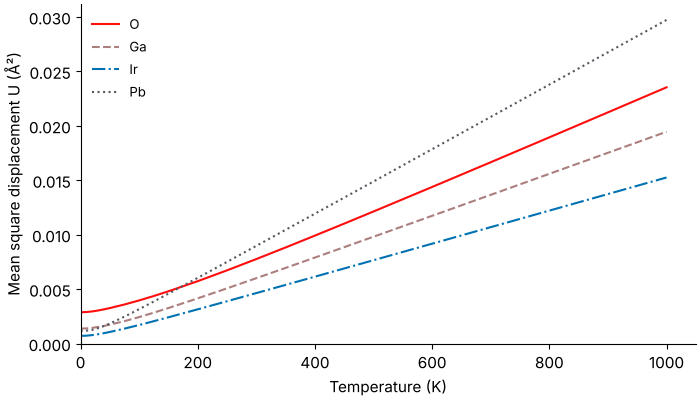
The harmonic mean square displacement along one direction in S23, averaged over directions and over each element's atoms. What remains at 0 K is zero-point motion.

#### The strongest X-ray line, worked through

For 1 −2 1, d = 2.6253 Å, so 2θ = 34.13° and sin θ/λ = 0.1905 per Å. Each element's sum is over its atoms in the calculated cell of 40, and holds their phases and thermal factors.

| Element | f (electrons) | Sum, real part | Imaginary part |
| --- | --- | --- | --- |
| O | 5.78 | −13.561 | 0.000 |
| Ga | 25.26 | 3.883 | 0.000 |
| Ir | 65.89 | 5.780 | 0.000 |
| Pb | 70.26 | 4.831 | 0.000 |

Adding f times each sum gives |F| = 739.9 electrons. The line's strength is |F|² times the number of equivalent reflections, 2, times the Lorentz and polarisation factor (1 + cos²2θ)/(sin²θ·cos θ) = 20.5. Neutrons have the same form without the factor 1 + cos²2θ.

#### Lines

From 2θ = 3.1° to 70°, 258 distinct reflections reach 1% of the strongest for X-rays or for neutrons. These are the 150 strongest. Reflections that overlap are listed apart.

| h k l | d (Å) | 2θ (°) | Equivalents | X-ray F (electrons) | X-ray strength (strongest = 100) | Neutron F (fm) | Neutron strength (strongest = 100) |
| --- | --- | --- | --- | --- | --- | --- | --- |
| 0 0 1 | 11.2705 | 7.84 | 2 | 75.1 | 21.4 | 8.6 | 2.5 |
| 1 0 0 | 6.4515 | 13.71 | 2 | 111.4 | 15.2 | 6.8 | 0.5 |
| 1 0 1 | 6.0945 | 14.52 | 2 | 53.9 | 3.2 | 7.5 | 0.6 |
| 0 1 1 | 6.0853 | 14.54 | 2 | 96.3 | 10.1 | 4.4 | 0.2 |
| 1 1 1 | 5.8664 | 15.09 | 2 | 229.6 | 53.2 | 104.2 | 100.0 |
| 0 0 2 | 5.6353 | 15.71 | 2 | 67.6 | 4.2 | 16.3 | 2.3 |
| 1 0 −1 | 5.2077 | 17.01 | 2 | 70.2 | 3.9 | 19.5 | 2.8 |
| 1 0 2 | 4.6847 | 18.93 | 2 | 121.7 | 9.4 | 13.1 | 1.0 |
| 0 1 −2 | 4.2856 | 20.71 | 2 | 200.3 | 21.1 | 13.9 | 1.0 |
| 1 −1 0 | 4.0347 | 22.01 | 2 | 159.3 | 11.8 | 15.7 | 1.1 |
| 1 0 −2 | 3.9083 | 22.73 | 2 | 191.1 | 15.8 | 16.5 | 1.1 |
| 1 −1 1 | 3.9043 | 22.76 | 2 | 88.4 | 3.4 | 5.6 | 0.1 |
| 1 1 −2 | 3.7417 | 23.76 | 2 | 272.8 | 29.4 | 27.7 | 2.9 |
| 1 2 0 | 3.7357 | 23.80 | 2 | 173.0 | 11.8 | 22.2 | 1.9 |
| 1 2 1 | 3.7266 | 23.86 | 2 | 168.4 | 11.1 | 31.0 | 3.6 |
| −1 1 1 | 3.7011 | 24.03 | 2 | 309.1 | 36.9 | 29.0 | 3.1 |
| 2 1 1 | 3.5542 | 25.03 | 2 | 156.9 | 8.7 | 15.7 | 0.9 |
| 1 1 3 | 3.5458 | 25.09 | 2 | 278.8 | 27.4 | 44.6 | 6.8 |
| 1 0 3 | 3.5366 | 25.16 | 2 | 509.5 | 91.0 | 71.2 | 17.3 |
| 2 1 0 | 3.4813 | 25.57 | 2 | 296.5 | 29.8 | 45.5 | 6.8 |
| 1 −1 2 | 3.4195 | 26.04 | 2 | 222.6 | 16.2 | 24.8 | 2.0 |
| 1 2 −1 | 3.3892 | 26.27 | 2 | 487.4 | 76.0 | 62.9 | 12.4 |
| 0 1 3 | 3.3819 | 26.33 | 2 | 110.3 | 3.9 | 12.2 | 0.5 |
| 1 2 2 | 3.3691 | 26.43 | 2 | 153.1 | 7.4 | 16.9 | 0.9 |
| 2 1 2 | 3.3049 | 26.96 | 2 | 445.8 | 60.2 | 62.0 | 11.5 |
| 0 1 −3 | 3.2430 | 27.48 | 2 | 103.7 | 3.1 | 11.6 | 0.4 |
| 2 0 0 | 3.2258 | 27.63 | 2 | 443.2 | 56.5 | 64.2 | 11.7 |
| 2 0 2 | 3.0473 | 29.28 | 2 | 119.6 | 3.6 | 11.0 | 0.3 |
| 0 2 2 | 3.0426 | 29.33 | 2 | 506.9 | 65.1 | 66.8 | 11.3 |
| 2 2 0 | 3.0187 | 29.57 | 2 | 383.8 | 36.7 | 58.0 | 8.4 |
| 1 0 −3 | 3.0178 | 29.58 | 2 | 315.2 | 24.7 | 36.2 | 3.3 |
| 2 2 2 | 2.9332 | 30.45 | 2 | 606.6 | 86.0 | 35.9 | 3.1 |
| 1 2 3 | 2.8875 | 30.94 | 2 | 389.6 | 34.3 | 50.4 | 5.8 |
| 1 1 4 | 2.7908 | 32.05 | 2 | 190.8 | 7.6 | 19.5 | 0.8 |
| 1 0 4 | 2.7726 | 32.26 | 2 | 149.8 | 4.6 | 8.1 | 0.1 |
| 2 1 −2 | 2.7071 | 33.06 | 2 | 297.8 | 17.3 | 49.6 | 5.0 |
| 0 1 4 | 2.6606 | 33.66 | 2 | 450.3 | 38.2 | 72.9 | 10.4 |
| −1 1 3 | 2.6409 | 33.92 | 2 | 479.8 | 42.6 | 80.5 | 12.5 |
| 1 −2 1 | 2.6253 | 34.13 | 2 | 739.9 | 100.0 | 56.3 | 6.1 |
| 2 0 −2 | 2.6038 | 34.42 | 2 | 531.0 | 50.6 | 8.7 | 0.1 |
| −1 2 1 | 2.5824 | 34.71 | 2 | 170.5 | 5.1 | 15.1 | 0.4 |
| 0 1 −4 | 2.5695 | 34.89 | 2 | 533.6 | 49.6 | 12.5 | 0.3 |
| 1 3 1 | 2.5337 | 35.40 | 2 | 269.8 | 12.3 | 37.6 | 2.5 |
| 1 3 0 | 2.5262 | 35.51 | 2 | 254.6 | 10.9 | 26.8 | 1.3 |
| 0 2 −3 | 2.4990 | 35.91 | 2 | 218.0 | 7.8 | 16.6 | 0.5 |
| 2 −1 2 | 2.4645 | 36.43 | 2 | 270.5 | 11.6 | 109.8 | 20.5 |
| 1 2 −3 | 2.4612 | 36.48 | 2 | 490.2 | 37.9 | 122.7 | 25.5 |
| 2 2 −2 | 2.4527 | 36.61 | 2 | 278.2 | 12.1 | 45.0 | 3.4 |
| 1 −2 2 | 2.4523 | 36.61 | 2 | 178.8 | 5.0 | 26.5 | 1.2 |
| 1 2 4 | 2.4433 | 36.76 | 2 | 164.4 | 4.2 | 24.9 | 1.0 |
| 1 0 −4 | 2.4262 | 37.02 | 2 | 140.9 | 3.0 | 15.6 | 0.4 |
| 1 3 −1 | 2.4017 | 37.41 | 2 | 337.6 | 17.0 | 50.2 | 4.1 |
| 1 1 −4 | 2.3676 | 37.97 | 2 | 161.6 | 3.8 | 16.7 | 0.4 |
| 2 3 2 | 2.3458 | 38.34 | 2 | 151.6 | 3.3 | 10.2 | 0.2 |
| 2 0 4 | 2.3424 | 38.40 | 2 | 353.9 | 17.7 | 50.6 | 3.9 |
| 0 3 0 | 2.3334 | 38.55 | 2 | 38.5 | 0.2 | 81.0 | 10.1 |
| 1 1 5 | 2.2763 | 39.56 | 2 | 180.5 | 4.3 | 35.9 | 1.9 |
| 3 2 0 | 2.2595 | 39.87 | 2 | 249.0 | 8.0 | 29.6 | 1.3 |
| 1 0 5 | 2.2590 | 39.87 | 2 | 130.5 | 2.2 | 58.7 | 5.0 |
| 0 2 4 | 2.2508 | 40.03 | 2 | 447.6 | 25.8 | 185.0 | 49.0 |
| 0 3 2 | 2.1953 | 41.08 | 2 | 278.6 | 9.4 | 43.9 | 2.6 |
| 3 1 3 | 2.1932 | 41.12 | 2 | 156.4 | 3.0 | 37.6 | 1.9 |
| 3 0 1 | 2.1865 | 41.26 | 2 | 505.9 | 30.8 | 83.2 | 9.4 |
| 3 2 3 | 2.1602 | 41.78 | 2 | 259.8 | 7.9 | 45.4 | 2.7 |
| 0 2 −4 | 2.1428 | 42.14 | 2 | 160.2 | 2.9 | 32.5 | 1.4 |
| 0 1 −5 | 2.1148 | 42.72 | 2 | 166.7 | 3.1 | 32.0 | 1.3 |
| 1 2 −4 | 2.0956 | 43.13 | 2 | 241.1 | 6.3 | 27.1 | 0.9 |
| 3 3 1 | 2.0583 | 43.95 | 2 | 225.7 | 5.3 | 35.6 | 1.5 |
| 2 3 −2 | 2.0549 | 44.03 | 2 | 432.9 | 19.5 | 198.3 | 47.6 |
| 3 0 −1 | 2.0454 | 44.25 | 2 | 203.6 | 4.3 | 23.2 | 0.6 |
| 1 −1 5 | 2.0423 | 44.32 | 2 | 247.8 | 6.3 | 18.9 | 0.4 |
| 2 −1 4 | 2.0338 | 44.51 | 2 | 270.8 | 7.4 | 32.7 | 1.3 |
| 3 0 3 | 2.0315 | 44.57 | 2 | 594.7 | 35.8 | 211.6 | 53.0 |
| 2 0 5 | 2.0279 | 44.65 | 2 | 196.1 | 3.9 | 21.8 | 0.6 |
| 2 −2 1 | 2.0154 | 44.94 | 2 | 244.4 | 5.9 | 32.5 | 1.2 |
| 3 3 0 | 2.0125 | 45.01 | 2 | 193.1 | 3.7 | 32.8 | 1.3 |
| 2 3 4 | 2.0055 | 45.18 | 2 | 242.3 | 5.8 | 36.1 | 1.5 |
| 1 3 −3 | 1.9844 | 45.68 | 2 | 214.2 | 4.4 | 38.8 | 1.7 |
| 3 3 3 | 1.9555 | 46.40 | 2 | 301.0 | 8.4 | 35.5 | 1.4 |
| 0 3 −3 | 1.9390 | 46.82 | 2 | 345.8 | 10.8 | 56.5 | 3.5 |
| 1 0 6 | 1.8980 | 47.89 | 2 | 217.1 | 4.0 | 20.5 | 0.4 |
| 1 4 1 | 1.8887 | 48.14 | 2 | 569.6 | 27.5 | 77.9 | 6.3 |
| 3 −1 1 | 1.8836 | 48.28 | 2 | 236.9 | 4.7 | 42.6 | 1.9 |
| 3 0 4 | 1.8815 | 48.34 | 2 | 237.1 | 4.7 | 50.2 | 2.6 |
| 0 0 6 | 1.8784 | 48.42 | 2 | 293.1 | 7.2 | 34.1 | 1.2 |
| 2 2 −4 | 1.8709 | 48.63 | 2 | 264.1 | 5.8 | 46.4 | 2.2 |
| −2 2 2 | 1.8505 | 49.20 | 2 | 320.6 | 8.3 | 45.6 | 2.1 |
| 0 1 6 | 1.8375 | 49.57 | 2 | 322.2 | 8.2 | 54.5 | 2.9 |
| 2 1 6 | 1.8301 | 49.78 | 2 | 538.7 | 22.8 | 95.8 | 9.0 |
| 3 1 5 | 1.8213 | 50.04 | 2 | 232.1 | 4.2 | 26.7 | 0.7 |
| 2 −1 5 | 1.8139 | 50.26 | 2 | 247.4 | 4.7 | 28.9 | 0.8 |
| 3 1 −3 | 1.8104 | 50.36 | 2 | 254.5 | 5.0 | 18.3 | 0.3 |
| −3 1 1 | 1.7985 | 50.72 | 2 | 196.9 | 2.9 | 18.3 | 0.3 |
| 1 3 5 | 1.7975 | 50.75 | 2 | 605.5 | 27.6 | 206.0 | 40.3 |
| 2 4 −1 | 1.7973 | 50.75 | 2 | 311.4 | 7.3 | 48.1 | 2.2 |
| 3 3 −2 | 1.7792 | 51.31 | 2 | 274.0 | 5.5 | 31.5 | 0.9 |
| 3 −1 3 | 1.7746 | 51.45 | 2 | 403.0 | 11.8 | 106.8 | 10.6 |
| 2 2 6 | 1.7729 | 51.51 | 2 | 386.2 | 10.9 | 66.0 | 4.0 |
| 3 2 −3 | 1.7701 | 51.59 | 2 | 309.3 | 6.9 | 62.5 | 3.6 |
| 0 4 1 | 1.7427 | 52.47 | 2 | 260.2 | 4.7 | 25.2 | 0.6 |
| 4 2 0 | 1.7406 | 52.53 | 2 | 735.2 | 37.6 | 163.3 | 23.9 |
| 3 0 −3 | 1.7359 | 52.69 | 2 | 297.8 | 6.1 | 31.4 | 0.9 |
| −1 3 3 | 1.7329 | 52.78 | 2 | 416.9 | 12.0 | 90.0 | 7.2 |
| 2 1 −5 | 1.7266 | 52.99 | 2 | 244.8 | 4.1 | 40.9 | 1.5 |
| 2 −2 4 | 1.7098 | 53.56 | 2 | 329.0 | 7.2 | 79.5 | 5.5 |
| 0 4 2 | 1.6956 | 54.04 | 2 | 225.0 | 3.3 | 39.5 | 1.3 |
| −1 2 5 | 1.6937 | 54.10 | 2 | 452.5 | 13.3 | 92.8 | 7.4 |
| 0 2 6 | 1.6909 | 54.20 | 2 | 255.6 | 4.2 | 54.9 | 2.6 |
| 2 3 −4 | 1.6694 | 54.96 | 2 | 312.2 | 6.1 | 63.7 | 3.4 |
| 4 1 −1 | 1.6532 | 55.54 | 2 | 218.9 | 2.9 | 22.3 | 0.4 |
| 3 4 −1 | 1.6514 | 55.61 | 2 | 626.7 | 24.0 | 186.2 | 28.4 |
| 0 4 −2 | 1.6480 | 55.73 | 2 | 358.3 | 7.8 | 51.8 | 2.2 |
| 3 1 −4 | 1.6299 | 56.41 | 2 | 239.1 | 3.4 | 36.0 | 1.0 |
| 4 1 4 | 1.6263 | 56.54 | 2 | 448.4 | 11.8 | 133.8 | 14.3 |
| 2 3 6 | 1.6253 | 56.58 | 2 | 196.9 | 2.3 | 61.1 | 3.0 |
| 2 −3 1 | 1.6148 | 56.98 | 2 | 233.8 | 3.2 | 25.8 | 0.5 |
| 1 4 −3 | 1.6145 | 56.99 | 2 | 288.0 | 4.8 | 69.5 | 3.8 |
| 0 0 7 | 1.6101 | 57.17 | 2 | 258.3 | 3.8 | 33.9 | 0.9 |
| 4 3 4 | 1.5908 | 57.92 | 2 | 451.9 | 11.4 | 64.9 | 3.2 |
| 1 3 −5 | 1.5861 | 58.11 | 2 | 313.5 | 5.4 | 67.5 | 3.5 |
| 2 −2 5 | 1.5703 | 58.75 | 2 | 241.5 | 3.1 | 60.1 | 2.7 |
| 3 −1 5 | 1.5501 | 59.60 | 2 | 237.8 | 3.0 | 63.6 | 3.0 |
| −3 2 1 | 1.5429 | 59.90 | 2 | 657.1 | 22.3 | 214.4 | 33.5 |
| 4 4 2 | 1.5422 | 59.93 | 2 | 330.4 | 5.6 | 35.2 | 0.9 |
| 1 −1 7 | 1.5407 | 60.00 | 2 | 440.0 | 10.0 | 64.1 | 3.0 |
| −2 3 2 | 1.5330 | 60.33 | 2 | 401.6 | 8.2 | 176.5 | 22.5 |
| −1 4 1 | 1.5316 | 60.39 | 2 | 299.6 | 4.6 | 35.1 | 0.9 |
| 1 4 5 | 1.5268 | 60.60 | 2 | 319.9 | 5.2 | 44.8 | 1.4 |
| 2 1 −6 | 1.5192 | 60.93 | 2 | 658.2 | 21.6 | 232.2 | 38.3 |
| 2 5 2 | 1.5160 | 61.08 | 2 | 427.2 | 9.0 | 170.7 | 20.7 |
| 3 4 5 | 1.5154 | 61.10 | 2 | 419.6 | 8.7 | 66.0 | 3.1 |
| 1 0 −7 | 1.4997 | 61.81 | 2 | 362.6 | 6.3 | 160.5 | 17.9 |
| 1 −3 5 | 1.4911 | 62.21 | 2 | 674.9 | 21.7 | 231.1 | 36.8 |
| 4 0 −2 | 1.4814 | 62.66 | 2 | 350.5 | 5.7 | 40.4 | 1.1 |
| 3 2 7 | 1.4755 | 62.94 | 2 | 373.6 | 6.5 | 163.0 | 18.0 |
| 0 4 −4 | 1.4542 | 63.97 | 2 | 253.3 | 2.9 | 128.2 | 10.9 |
| 3 5 3 | 1.4458 | 64.39 | 2 | 390.0 | 6.7 | 90.4 | 5.4 |
| 4 2 6 | 1.4452 | 64.42 | 2 | 333.9 | 4.9 | 61.1 | 2.4 |
| 2 4 6 | 1.4438 | 64.49 | 2 | 318.5 | 4.5 | 61.9 | 2.5 |
| 2 −2 6 | 1.4363 | 64.86 | 2 | 108.1 | 0.5 | 69.1 | 3.1 |
| −1 4 3 | 1.4300 | 65.19 | 2 | 293.5 | 3.7 | 61.5 | 2.4 |
| 3 0 7 | 1.4178 | 65.82 | 2 | 269.0 | 3.0 | 21.4 | 0.3 |
| 5 2 3 | 1.4130 | 66.07 | 2 | 420.7 | 7.4 | 99.4 | 6.3 |
| 0 0 8 | 1.4088 | 66.29 | 2 | 329.1 | 4.5 | 69.7 | 3.1 |
| 5 3 1 | 1.4023 | 66.64 | 2 | 167.9 | 1.2 | 141.9 | 12.6 |
| 0 1 8 | 1.3948 | 67.05 | 2 | 274.5 | 3.0 | 37.6 | 0.9 |
| −4 1 2 | 1.3589 | 69.06 | 2 | 248.1 | 2.3 | 87.3 | 4.5 |
| −3 1 5 | 1.3451 | 69.87 | 2 | 480.7 | 8.6 | 75.4 | 3.3 |
| 1 5 −3 | 1.3434 | 69.98 | 2 | 361.4 | 4.8 | 39.0 | 0.9 |
| 0 5 −2 | 1.3430 | 70.00 | 2 | 304.0 | 3.4 | 53.5 | 1.7 |

### Limits

As a test, six supercells were drawn from the harmonic phonons' own distribution of displacements, with zero-point motion. This is the rms force that the harmonic constants miss in them, as a share of the whole, at the first of 100, 300 and 600 K where it passes 40%. The test's supercell is smaller than the phonons', and has harmonic constants of its own. A large share need not shift an element's mean frequency much.

| T (K) | All atoms of S23 | O | Ga | Ir | Pb |
| --- | --- | --- | --- | --- | --- |
| 600 | 29% | 29% | 42% | 23% | 34% |

Texture, absorption, anomalous scattering and diffuse scattering are left out. The neutron pattern is the nuclei's alone, with no magnetic lines. Neutrons are strongly absorbed by natural Ir, and that absorption is left out. For Ga in S23 42% of the rms force isn't harmonic at 600 K, so that element's motion is rough from there. No separate long-range electric term is added to the phonons, so the splitting of longitudinal from transverse optical modes is missing at Γ and rough near it.

## Local structure and the atoms' vibrations of polymorph S23

The phonons here are calculated in the learned interatomic potential that was used for the structure search.

Total scattering and X-ray absorption fine structure see distances between atoms, blurred by vibration. Neighbours tend to move together, so the blur is less than their separate motions would give. For two atoms joined by the unit vector d, the mean square relative displacement is σ² = d·U₁·d + d·U₂·d − 2⟨(d·u₁)(d·u₂)⟩, where U is an atom's own mean square displacement and the last term is summed over all the phonons with their phases.

### Polymorph S23

The phonons are the learned potential's, from a supercell of 3120 atoms and a mesh of 10×8×6 wave vectors. Distances are those of its static structure, with no thermal expansion.

#### Near contacts

Each row is a set of contacts that symmetry makes equal, in the first shell of its two elements. Two elements are listed if their shortest distance is within 1.25 times the larger of their nearest-neighbour distances. A shell ends at the widest gap in their distances that begins within 1.35 times the shortest. σ² is in Å². The last column is the share of the two atoms' separate motion at 300 K that their moving together removes.

| Pair | Length (Å) | In the primitive cell | σ² at 20 K | σ² at 100 K | σ² at 200 K | σ² at 300 K | σ² at 450 K | σ² at 600 K | Correlation |
| --- | --- | --- | --- | --- | --- | --- | --- | --- | --- |
| Ga–O | 1.905 | 2 | 0.0026 | 0.0026 | 0.0028 | 0.0033 | 0.0042 | 0.0052 | 75% |
| Ga–O | 1.937 | 2 | 0.0028 | 0.0028 | 0.0032 | 0.0037 | 0.0048 | 0.0061 | 71% |
| Ga–O | 1.948 | 2 | 0.0028 | 0.0029 | 0.0032 | 0.0038 | 0.0050 | 0.0062 | 69% |
| Ga–O | 1.968 | 2 | 0.0030 | 0.0030 | 0.0034 | 0.0041 | 0.0054 | 0.0068 | 67% |
| Ga–O | 1.975 | 2 | 0.0029 | 0.0030 | 0.0035 | 0.0043 | 0.0056 | 0.0071 | 61% |
| Ga–O | 1.982 | 2 | 0.0031 | 0.0032 | 0.0037 | 0.0046 | 0.0061 | 0.0077 | 63% |
| Ga–O | 1.983 | 2 | 0.0031 | 0.0032 | 0.0037 | 0.0045 | 0.0060 | 0.0076 | 64% |
| Ga–O | 1.998 | 2 | 0.0033 | 0.0034 | 0.0040 | 0.0049 | 0.0066 | 0.0084 | 63% |
| Ga–O | 2.029 | 2 | 0.0036 | 0.0038 | 0.0047 | 0.0060 | 0.0081 | 0.0105 | 56% |
| Ga–O | 2.073 | 2 | 0.0040 | 0.0043 | 0.0055 | 0.0072 | 0.0100 | 0.0129 | 49% |
| Ga–O | 2.074 | 2 | 0.0041 | 0.0045 | 0.0058 | 0.0075 | 0.0105 | 0.0136 | 50% |
| Ga–O | 2.131 | 2 | 0.0045 | 0.0049 | 0.0064 | 0.0085 | 0.0119 | 0.0154 | 44% |
| Ir–O | 1.947 | 2 | 0.0020 | 0.0020 | 0.0021 | 0.0024 | 0.0029 | 0.0036 | 78% |
| Ir–O | 1.949 | 2 | 0.0020 | 0.0020 | 0.0022 | 0.0024 | 0.0030 | 0.0036 | 77% |
| Ir–O | 1.962 | 2 | 0.0020 | 0.0020 | 0.0021 | 0.0024 | 0.0030 | 0.0036 | 80% |
| Ir–O | 1.987 | 2 | 0.0022 | 0.0022 | 0.0023 | 0.0027 | 0.0034 | 0.0041 | 78% |
| Ir–O | 1.994 | 2 | 0.0021 | 0.0021 | 0.0023 | 0.0026 | 0.0032 | 0.0039 | 74% |
| Ir–O | 1.997 | 2 | 0.0020 | 0.0020 | 0.0022 | 0.0025 | 0.0031 | 0.0038 | 74% |
| Ir–O | 1.998 | 2 | 0.0021 | 0.0021 | 0.0022 | 0.0025 | 0.0031 | 0.0038 | 77% |
| Ir–O | 2.010 | 2 | 0.0021 | 0.0021 | 0.0022 | 0.0025 | 0.0031 | 0.0038 | 77% |
| Ir–O | 2.011 | 2 | 0.0022 | 0.0022 | 0.0024 | 0.0027 | 0.0034 | 0.0043 | 78% |
| Ir–O | 2.016 | 2 | 0.0022 | 0.0022 | 0.0023 | 0.0027 | 0.0033 | 0.0041 | 73% |
| Ir–O | 2.017 | 2 | 0.0021 | 0.0022 | 0.0023 | 0.0026 | 0.0033 | 0.0040 | 76% |
| Ir–O | 2.021 | 2 | 0.0022 | 0.0022 | 0.0024 | 0.0027 | 0.0034 | 0.0043 | 74% |
| Ir–O | 2.023 | 2 | 0.0023 | 0.0023 | 0.0024 | 0.0028 | 0.0035 | 0.0044 | 75% |
| Ir–O | 2.032 | 2 | 0.0021 | 0.0021 | 0.0023 | 0.0026 | 0.0032 | 0.0039 | 76% |
| Ir–O | 2.032 | 2 | 0.0022 | 0.0022 | 0.0023 | 0.0026 | 0.0032 | 0.0040 | 75% |
| Ir–O | 2.055 | 2 | 0.0022 | 0.0023 | 0.0024 | 0.0028 | 0.0035 | 0.0043 | 74% |
| Ir–O | 2.073 | 2 | 0.0023 | 0.0023 | 0.0025 | 0.0029 | 0.0037 | 0.0046 | 71% |
| Ir–O | 2.094 | 2 | 0.0025 | 0.0025 | 0.0028 | 0.0033 | 0.0043 | 0.0054 | 70% |
| Pb–O | 2.199 | 2 | 0.0024 | 0.0026 | 0.0032 | 0.0039 | 0.0052 | 0.0066 | 71% |
| Pb–O | 2.232 | 2 | 0.0026 | 0.0029 | 0.0036 | 0.0046 | 0.0063 | 0.0080 | 67% |
| Pb–O | 2.290 | 2 | 0.0026 | 0.0031 | 0.0041 | 0.0054 | 0.0074 | 0.0096 | 64% |
| Pb–O | 2.305 | 2 | 0.0028 | 0.0033 | 0.0042 | 0.0055 | 0.0075 | 0.0097 | 64% |
| Pb–O | 2.314 | 2 | 0.0028 | 0.0035 | 0.0048 | 0.0063 | 0.0087 | 0.0113 | 60% |
| Pb–O | 2.330 | 2 | 0.0034 | 0.0038 | 0.0048 | 0.0063 | 0.0087 | 0.0113 | 65% |
| Pb–O | 2.342 | 2 | 0.0029 | 0.0035 | 0.0047 | 0.0062 | 0.0086 | 0.0111 | 57% |
| Pb–O | 2.357 | 2 | 0.0031 | 0.0037 | 0.0050 | 0.0065 | 0.0091 | 0.0118 | 58% |
| Pb–O | 2.399 | 2 | 0.0037 | 0.0042 | 0.0056 | 0.0074 | 0.0105 | 0.0136 | 68% |
| Pb–O | 2.580 | 2 | 0.0033 | 0.0043 | 0.0062 | 0.0084 | 0.0119 | 0.0155 | 43% |

Where a shell is narrow, a measurement sees its thermal σ² and the static variance of its lengths added together. By kind, and split at any gap of over 0.2 Å, these are:

| Pair | Contacts in the primitive cell | Mean length (Å) | Static variance (Å²) | Thermal σ² at 20 K (Å²) | At 300 K | Range of lengths (Å) | Range of σ² at 300 K |
| --- | --- | --- | --- | --- | --- | --- | --- |
| Ga–O | 24 | 2.000 | 0.0039 | 0.0033 | 0.0052 | 1.905 to 2.131 | 0.0033 to 0.0085 |
| Ir–O | 36 | 2.012 | 0.0014 | 0.0022 | 0.0026 | 1.947 to 2.094 | 0.0024 to 0.0033 |
| Pb–O | 20 | 2.335 | 0.0097 | 0.0030 | 0.0060 | 2.199 to 2.580 | 0.0039 to 0.0084 |

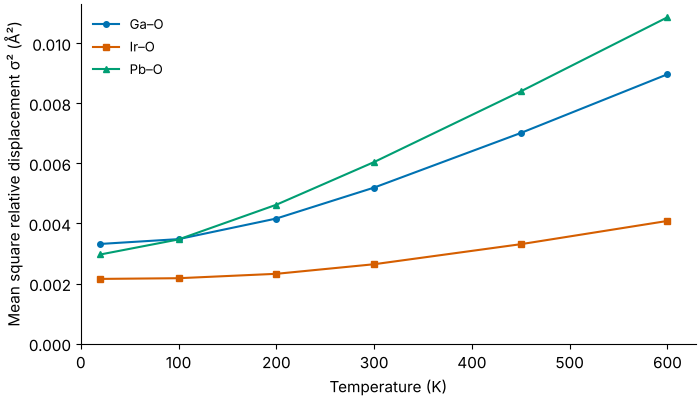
The mean σ² of each kind of near contact in S23. A stiff bond has a small value that rises slowly.

#### Pair distribution

Every pair within 13.5 Å adds a Gaussian of variance σ² at its distance. With ρᵢⱼ(r) the pairs of two elements per Å and per atom, each counted from both of its atoms, ρ the atoms per Å³ and w an element's weight, G(r) = Σ wᵢ·wⱼ·ρᵢⱼ(r)/(⟨w⟩²·r) − 4πr·ρ. Here ρ = 1/13.996. For X-rays w is taken as the atomic number, and for neutrons it is the natural element's scattering length in pymatgen's table. At 300 K, in 1/Å²:

| r (Å) | X-rays | neutrons |
| --- | --- | --- |
| 1.20 | −1.08 | −1.08 |
| 1.30 | −1.17 | −1.17 |
| 1.40 | −1.26 | −1.26 |
| 1.50 | −1.35 | −1.35 |
| 1.60 | −1.44 | −1.44 |
| 1.70 | −1.53 | −1.53 |
| 1.80 | −1.57 | −1.46 |
| 1.90 | −0.49 | 1.25 |
| 2.00 | 2.28 | 6.95 |
| 2.10 | −0.30 | 1.51 |
| 2.20 | −1.21 | −0.59 |
| 2.30 | −1.02 | −0.36 |
| 2.40 | −1.50 | −1.06 |
| 2.50 | −1.90 | −1.40 |
| 2.60 | −1.09 | −0.31 |
| 2.70 | −1.99 | −0.54 |
| 2.80 | −2.09 | −0.59 |
| 2.90 | −1.29 | 0.24 |
| 3.00 | 1.28 | 1.83 |
| 3.10 | 3.59 | 1.82 |
| 3.20 | −0.30 | −0.92 |
| 3.30 | −0.64 | −1.31 |
| 3.40 | −0.70 | −1.23 |
| 3.50 | −0.80 | −0.53 |
| 3.60 | 0.62 | 0.83 |
| 3.70 | 3.77 | 1.72 |
| 3.80 | 5.85 | 1.80 |
| 3.90 | 2.71 | 0.53 |
| 4.00 | 0.26 | −0.58 |
| 4.10 | −0.30 | −1.49 |
| 4.20 | −0.41 | −2.03 |
| 4.30 | −1.14 | −2.30 |
| 4.40 | −1.86 | −2.41 |
| 4.50 | −1.65 | −1.58 |
| 4.60 | −0.44 | 0.58 |
| 4.70 | 0.36 | 2.22 |
| 4.80 | 0.46 | 2.64 |
| 4.90 | −0.20 | 1.80 |
| 5.00 | −0.35 | 1.08 |
| 5.10 | −0.41 | 0.57 |
| 5.20 | 0.17 | 0.41 |
| 5.30 | 0.61 | 0.15 |
| 5.40 | −1.01 | −1.17 |
| 5.50 | −1.08 | −1.66 |
| 5.60 | −0.44 | −1.46 |
| 5.70 | 0.02 | −1.42 |
| 5.80 | −0.11 | −1.61 |
| 5.90 | −0.38 | −1.32 |
| 6.00 | −0.17 | −0.48 |
| 6.10 | 0.53 | 0.57 |
| 6.20 | 0.42 | 1.02 |
| 6.30 | 0.89 | 1.44 |
| 6.40 | 0.91 | 1.51 |
| 6.50 | 0.31 | 0.96 |
| 6.60 | −0.33 | 0.27 |
| 6.70 | −1.16 | −0.40 |
| 6.80 | −1.88 | −1.08 |
| 6.90 | −2.00 | −1.21 |
| 7.00 | −1.37 | −0.85 |
| 7.10 | 0.18 | 0.20 |
| 7.20 | 1.25 | 0.77 |
| 7.30 | 0.54 | 0.35 |
| 7.40 | −0.54 | 0.02 |
| 7.50 | −0.20 | 0.60 |
| 7.60 | 1.12 | 1.72 |
| 7.70 | 0.79 | 1.65 |
| 7.80 | 0.25 | 0.94 |
| 7.90 | 0.90 | 0.54 |
| 8.00 | 3.01 | 0.96 |

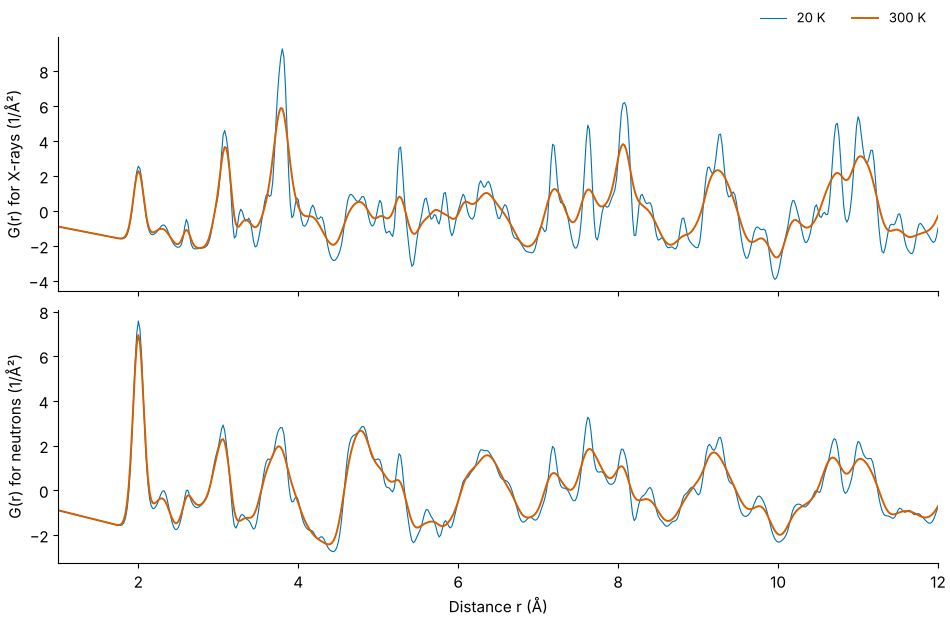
The reduced pair distribution function of S23 at 20 and 300 K, weighted for X-rays and for neutrons. The peaks' widths come from harmonic vibration alone, with no instrument's blur.

#### Kinetic energies and isotopes

An atom's kinetic energy K is half of its share of every mode's energy, and its mean force constant is its mass times its mean square angular frequency. K exceeds the classical 3kT/2 by an amount that, when hot, goes as the force constant over the mass, so among one element's sites the stiffest draws the heavy isotopes most. Modes too soft to count elsewhere are given their classical energy here. For a nominal isotope one unit heavier than the element's mean mass m, whether or not it has one, ln β = (K/kT − 3/2)/(m + 1), to first order in the mass. For the first site below at 300 K that is (54.472/25.852 − 1.5)/(16.00 + 1) = 35.71×10⁻³. Between two phases at equilibrium the difference of their 1000 ln β is the vibrational part of the fractionation, per thousand. In the heaviest elements the nucleus's size matters more.

| Element | Atoms | Nearest neighbour (Å) | K at 20 K (meV) | K at 300 K | K at 600 K | Force constant (N/m) | 1000 ln β at 300 K | At 600 K |
| --- | --- | --- | --- | --- | --- | --- | --- | --- |
| O | 2 | 1.962 | 42.390 | 54.472 | 86.032 | 221 | 35.71 | 9.64 |
| O | 2 | 1.998 | 40.387 | 52.565 | 84.892 | 190 | 31.37 | 8.35 |
| O | 2 | 1.968 | 44.004 | 54.904 | 86.209 | 225 | 36.70 | 9.85 |
| O | 2 | 2.021 | 44.736 | 55.111 | 86.290 | 227 | 37.17 | 9.94 |
| O | 2 | 1.905 | 41.918 | 54.208 | 85.886 | 217 | 35.11 | 9.48 |
| O | 2 | 1.997 | 42.232 | 54.048 | 85.783 | 215 | 34.75 | 9.36 |
| O | 2 | 1.975 | 47.171 | 56.932 | 87.358 | 256 | 41.31 | 11.15 |
| O | 2 | 1.937 | 39.929 | 52.908 | 85.146 | 198 | 32.15 | 8.64 |
| O | 2 | 1.948 | 43.616 | 54.615 | 86.039 | 221 | 36.04 | 9.65 |
| O | 2 | 2.016 | 42.800 | 54.383 | 85.962 | 219 | 35.51 | 9.56 |
| O | 2 | 1.947 | 43.191 | 55.106 | 86.408 | 231 | 37.15 | 10.07 |
| O | 2 | 2.011 | 39.197 | 51.841 | 84.490 | 180 | 29.72 | 7.89 |
| Ga | 2 | 1.905 | 21.496 | 43.372 | 79.932 | 266 | 2.51 | 0.65 |
| Ga | 2 | 1.937 | 21.215 | 43.225 | 79.851 | 257 | 2.43 | 0.63 |
| Ir | 2 | 1.949 | 18.444 | 42.874 | 79.705 | 667 | 0.82 | 0.22 |
| Ir | 2 | 1.947 | 18.448 | 42.856 | 79.694 | 663 | 0.82 | 0.21 |
| Ir | 2 | 1.994 | 18.683 | 42.877 | 79.703 | 666 | 0.82 | 0.21 |
| Pb | 2 | 2.232 | 7.989 | 39.452 | 77.898 | 113 | 0.13 | 0.03 |
| Pb | 2 | 2.290 | 7.792 | 39.449 | 77.896 | 112 | 0.12 | 0.03 |
| Pb | 2 | 2.199 | 8.476 | 39.550 | 77.949 | 130 | 0.14 | 0.04 |

### Limits

As a test, six supercells were drawn from the harmonic phonons' own distribution of displacements, with zero-point motion. This is the rms force that the harmonic constants miss in them, as a share of the whole, at the first of 100, 300 and 600 K where it passes 40%. The test's supercell is smaller than the phonons', and has harmonic constants of its own. A large share need not shift an element's mean frequency much.

| T (K) | All atoms of S23 | O | Ga | Ir | Pb |
| --- | --- | --- | --- | --- | --- |
| 600 | 29% | 29% | 42% | 23% | 34% |

The motion is harmonic, so the peaks are symmetric. These values have no error bar of their own. The potential has no spins, so magnetic order, its heat capacity and its coupling to the lattice are left out. For Ga in S23 42% of the rms force isn't harmonic at 600 K, so that element's motion is rough from there. No separate long-range electric term is added to the phonons, so the splitting of longitudinal from transverse optical modes is missing at Γ and rough near it. Neutrons are strongly absorbed by natural Ir, and that absorption is left out.

## Optical properties of Ga2Ir3Pb3O12 in polymorph S23

It is one ordered structure, in space group P-1.

#### Set-up

The cell has 40 atoms, and these vectors in Å, which fix the axes x, y and z and all fractional coordinates: a₁ = (7.1609, -0.0362, -0.0331); a₂ = (3.1164, 6.9785, -0.0162); a₃ = (2.5123, 0.5332, 11.2024). The ground state is that of r²SCAN+rVV10 in VASP, at 600 eV on a 4×4×2 mesh, with 394 valence electrons. No Hubbard U is added. The spins are in the lowest collinear order that our DFT code's r²SCAN+U found for a cell of 40 atoms, with opposed sublattices. Another method may put another order lower.

```
       N       E                     dE             d eps       ncg     rms          rms(c)
DAV:   1     0.103551530434E+05    0.10355E+05   -0.19069E+05 22896   0.288E+03
DAV:   2     0.212769508613E+04   -0.82275E+04   -0.77609E+04 23480   0.119E+03
DAV:   3    -0.463941150778E+03   -0.25916E+04   -0.24452E+04 23564   0.664E+02
DAV:   4    -0.102396746355E+04   -0.56003E+03   -0.53022E+03 33476   0.357E+02
DAV:   5    -0.108092092506E+04   -0.56953E+02   -0.53054E+02 34376   0.113E+02
DAV:   6    -0.108633001124E+04   -0.54091E+01   -0.50456E+01 35560   0.298E+01    0.151E+02
DAV:   7    -0.879789705339E+03    0.20654E+03   -0.15127E+02 31352   0.450E+01    0.116E+02
DAV:   8    -0.880534196897E+03   -0.74449E+00   -0.54090E+01 35328   0.285E+01    0.821E+01
DAV:   9    -0.881579003316E+03   -0.10448E+01   -0.88853E+00 36104   0.122E+01    0.565E+01
DAV:  10    -0.881160958395E+03    0.41804E+00   -0.38805E+00 32824   0.111E+01    0.124E+01
DAV:  11    -0.881504330626E+03   -0.34337E+00   -0.13761E+00 33312   0.652E+00    0.775E+00
DAV:  12    -0.881566473538E+03   -0.62143E-01   -0.38370E-01 34608   0.251E+00    0.332E+00
DAV:  13    -0.881593021313E+03   -0.26548E-01   -0.88139E-02 34128   0.113E+00    0.217E+00
DAV:  14    -0.881604807394E+03   -0.11786E-01   -0.42771E-02 34360   0.652E-01    0.127E+00
DAV:  15    -0.881606456171E+03   -0.16488E-02   -0.10273E-02 33032   0.468E-01    0.106E+00
DAV:  16    -0.881606805332E+03   -0.34916E-03   -0.62058E-03 33216   0.257E-01    0.706E-01
DAV:  17    -0.881604603198E+03    0.22021E-02   -0.53330E-03 33800   0.280E-01    0.496E-01
DAV:  18    -0.881605954626E+03   -0.13514E-02   -0.51314E-03 25936   0.223E-01    0.370E-01
DAV:  19    -0.881605928310E+03    0.26316E-04   -0.54083E-04 29984   0.743E-02    0.362E-01
DAV:  20    -0.881605929420E+03   -0.11097E-05   -0.85805E-05 21048   0.294E-02
   1 F= -.88160593E+03 E0= -.88160593E+03  d E =-.742673E-14  mag=    -0.0000
```

Its density was then held while many empty bands were found on other meshes. ε₂ is the sum of the squared dipoles of all the vertical transitions at each energy, broadened by Gaussians of 0.1 eV, since tetrahedra need too much memory in so large a cell. This treats electrons and holes as independent, so it has no excitons, no local fields and no transitions that need a phonon. These are the optical run's main settings.

```
ENCUT = 600
NBANDS = 363
ISMEAR = 0
SIGMA = 0.1
ISPIN = 2
METAGGA = R2SCAN
LUSE_VDW = True
BPARAM = 11.95
CPARAM = 0.0093
ICHARG = 11
LOPTICS = True
OMEGAMAX = 120
NEDOS = 12001
CSHIFT = 1e-06
```

#### Convergence

On the 2×2×1 mesh VASP's real part begins with the static tensor:

```
  frequency dependent      REAL DIELECTRIC FUNCTION (independent particle, no local field effects) density-density
     E(ev)        X           Y           Z
    0.000000   10.485295   13.403994   13.176723
```

On the 3×3×2 mesh VASP's real part begins with the static tensor:

```
  frequency dependent      REAL DIELECTRIC FUNCTION (independent particle, no local field effects) density-density
     E(ev)        X           Y           Z
    0.000000    8.740488   11.866863   10.529880
```

| Mesh | Distinct points | Bands | Complete to (eV) | Least direct gap (eV) | ε₁(0) along x | Along y | Along z | Mean |
| --- | --- | --- | --- | --- | --- | --- | --- | --- |
| 2×2×1 | 4 | 368 | 23.45 | 0.373 | 10.377 | 13.206 | 12.915 | 12.166 |
| 3×3×2 | 10 | 368 | 23.5 | 0.465 | 8.687 | 11.764 | 10.468 | 10.306 |

A run is complete up to its top band's lowest level, measured from the valence top. VASP rounds the number of bands up to suit its processors, so two meshes can have unlike numbers. The finer mesh is the one used from here on. As a check, the static limit was also summed directly from the dipoles at the mesh's points, as ε = 1 + (8π e²/V) Σ w r²/ΔE, where r² is the squared dipole as a mean over x, y and z, with e² = 14.400 eV Å, V = 561.67 Å³ and w each point's weight with its spins. That gives 10.304, against 10.379 from VASP. Up to 21 eV, where both runs are complete, this sum is 12.009 on the coarser mesh and 10.128 on the finer. The table shows how this sum and the oscillator strengths build up with the transitions' energy.

| Up to (eV) | ε₁(0) so far | Electrons' worth of strength |
| --- | --- | --- |
| 1 | 4.225 | 0.68 |
| 2 | 5.353 | 1.44 |
| 3 | 5.984 | 3.15 |
| 4 | 6.512 | 5.74 |
| 5 | 7.086 | 10.57 |
| 6 | 7.724 | 18.48 |
| 7 | 8.386 | 29.87 |
| 8 | 8.856 | 40.49 |
| 10 | 9.266 | 53.67 |
| 12 | 9.518 | 66.10 |
| 14 | 9.726 | 80.37 |
| 16 | 9.886 | 94.95 |
| 18 | 10.006 | 109.07 |
| 20 | 10.092 | 121.65 |
| 22 | 10.159 | 133.54 |
| 24 | 10.206 | 143.80 |
| 26 | 10.232 | 150.28 |
| 28 | 10.247 | 154.60 |
| 30 | 10.256 | 157.80 |
| all | 10.304 | 191.66 |

A complete set of bands would give about the cell's 394 electrons, so 202 are missing, all in transitions above 23.5 eV. One electron's strength at the energy ΔE adds (4π e² ħ²/mV)/ΔE² = 2.45 eV²/ΔE² to the static permittivity. So the permittivity here is too low, by up to about 202 × 2.45/23.5² = 0.90, and by less as far as those transitions lie higher. With frozen cores the strengths can add up to more than the electrons, so that is no strict bound.

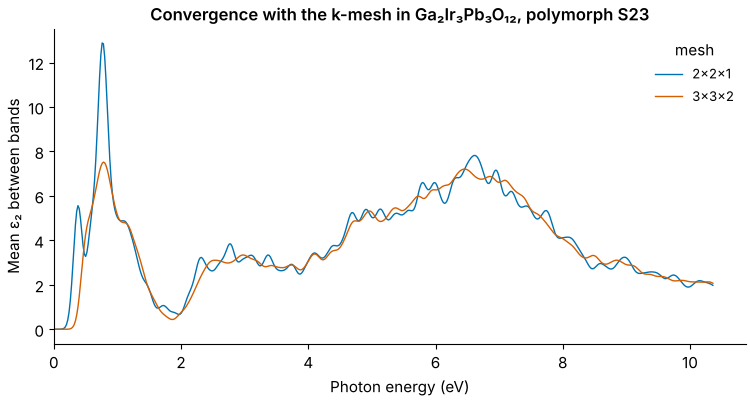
The mean ε₂ of transitions between bands on each k-mesh, as calculated, with no shift and no further smoothing.

#### The gap

The band edges were sought on the finer mesh and in a further run at the held density, at Γ and at the band edges' own points. These are VASP's levels in eV round the gap, where the edges and the least direct gap lie. The two spins have the same levels, so either stands for both.

```
 spin component 1
 k-point     2 :       0.5000    0.0000    0.0000
  band No.  band energies     occupation
    196       4.6063      1.00000
    197       4.7728      1.00000
    198       5.1456      0.00000
    199       5.3893      0.00000
 spin component 1
 k-point     3 :       0.5000    0.5000    0.5000
  band No.  band energies     occupation
    196       4.4864      1.00000
    197       4.5625      1.00000
    198       5.1232      0.00000
    199       5.2139      0.00000
```

So r²SCAN+rVV10 has the valence top at (0.5, 0, 0) and the conduction bottom at (0.5, 0.5, 0.5), and its gap is 5.1232 − 4.7728 = 0.350 eV. The least direct gap is 0.373 eV, at (0.5, 0, 0).

A semilocal functional tends to make gaps too narrow, so the levels were calculated again in the hybrid HSE06. A gap needs fewer k-points than a spectrum does. It was run at 500 eV on a 2×2×2 mesh, with the band edges' own points added at no weight where the mesh lacks them. r²SCAN was run first with the same settings and no rVV10, to give the starting orbitals and a gap to compare with.

```
 spin component 1
 k-point     2 :       0.5000    0.0000    0.0000
  band No.  band energies     occupation
    196       4.6268      1.00000
    197       4.7933      1.00000
    198       5.1670      0.00000
    199       5.4153      0.00000
 spin component 1
 k-point     8 :       0.5000    0.5000    0.5000
  band No.  band energies     occupation
    196       4.5074      1.00000
    197       4.5832      1.00000
    198       5.1536      0.00000
    199       5.2354      0.00000
```

Its gap is 5.1536 − 4.7933 = 0.360 eV, and its least direct gap among these few points 0.374 eV. The hybrid then took these settings and cycles.

```
ENCUT = 500
NELMIN = 16
NBANDS = 216
AMIX = 0.25
ISPIN = 2
GGA = PE
LHFCALC = True
HFSCREEN = 0.20787
PRECFOCK = Fast
IMIX = 1
BMIX = 0.76
```

```
       N       E                     dE             d eps       ncg     rms          rms(c)
DAV:   1    -0.311208908542E+03   -0.31121E+03   -0.19929E+01 11616   0.377E+01    0.183E+01
DAV:   2    -0.311206462310E+03    0.24462E-02   -0.15481E+00 12192   0.827E+00    0.150E+01
DAV:   3    -0.311074136472E+03    0.13233E+00   -0.34486E-01 11520   0.509E+00    0.122E+01
DAV:   4    -0.311033326578E+03    0.40810E-01   -0.11621E-01 11416   0.271E+00    0.955E+00
DAV:   5    -0.311018764965E+03    0.14562E-01   -0.29682E-02  9528   0.141E+00    0.724E+00
DAV:   6    -0.311013094302E+03    0.56707E-02   -0.93412E-03  6480   0.779E-01    0.545E+00
DAV:   7    -0.311010878896E+03    0.22154E-02   -0.40865E-03  6144   0.476E-01    0.410E+00
DAV:   8    -0.311010010201E+03    0.86870E-03   -0.17558E-03  4736   0.323E-01    0.308E+00
DAV:   9    -0.311009655373E+03    0.35483E-03   -0.10248E-03  4240   0.254E-01    0.231E+00
DAV:  10    -0.311009543949E+03    0.11142E-03   -0.90676E-04  4192   0.205E-01    0.174E+00
DAV:  11    -0.311009538923E+03    0.50263E-05   -0.77101E-04  4112   0.187E-01    0.131E+00
DAV:  12    -0.311009565399E+03   -0.26476E-04   -0.58434E-04  4000   0.174E-01    0.992E-01
DAV:  13    -0.311009601054E+03   -0.35654E-04   -0.45941E-04  3952   0.154E-01    0.749E-01
DAV:  14    -0.311009635902E+03   -0.34849E-04   -0.36144E-04  3920   0.133E-01    0.566E-01
DAV:  15    -0.311009665697E+03   -0.29795E-04   -0.28191E-04  3856   0.121E-01    0.428E-01
DAV:  16    -0.311009690349E+03   -0.24652E-04   -0.22644E-04  3840   0.104E-01
   1 F= -.31100969E+03 E0= -.31100969E+03  d E =-.286089E-23  mag=     0.0000
```

These are its levels at every point that was run, in spin 1.

```
 spin component 1
 k-point     1 :       0.0000    0.0000    0.0000
  band No.  band energies     occupation
    196       3.7766      1.00000
    197       3.8411      1.00000
    198       5.4918      0.00000
    199       5.8205      0.00000
 k-point     2 :       0.5000    0.0000    0.0000
  band No.  band energies     occupation
    196       3.8680      1.00000
    197       4.0339      1.00000
    198       5.2824      0.00000
    199       5.8187      0.00000
 k-point     3 :       0.0000    0.5000    0.0000
  band No.  band energies     occupation
    196       3.7969      1.00000
    197       3.8590      1.00000
    198       5.5084      0.00000
    199       5.5821      0.00000
 k-point     4 :       0.5000    0.5000    0.0000
  band No.  band energies     occupation
    196       3.6941      1.00000
    197       3.7889      1.00000
    198       5.3389      0.00000
    199       5.5875      0.00000
 k-point     5 :       0.0000    0.0000    0.5000
  band No.  band energies     occupation
    196       3.7138      1.00000
    197       3.9902      1.00000
    198       5.4881      0.00000
    199       5.8864      0.00000
 k-point     6 :       0.5000    0.0000    0.5000
  band No.  band energies     occupation
    196       3.8303      1.00000
    197       3.9819      1.00000
    198       5.2949      0.00000
    199       5.8162      0.00000
 k-point     7 :       0.0000    0.5000    0.5000
  band No.  band energies     occupation
    196       3.6958      1.00000
    197       3.9716      1.00000
    198       5.5102      0.00000
    199       5.5865      0.00000
 k-point     8 :       0.5000    0.5000    0.5000
  band No.  band energies     occupation
    196       3.6789      1.00000
    197       3.7834      1.00000
    198       5.3358      0.00000
    199       5.5655      0.00000
```

The valence top lies at (0.5, 0, 0) and the conduction bottom at (0.5, 0, 0), so the gap is 5.2824 − 4.0339 = 1.248 eV. Among these points the least direct gap is 1.248 eV, at (0.5, 0, 0). At the same settings the hybrid thus changes the gap by +0.888 eV. Those settings, with no rVV10, a lower cutoff and fewer points, take the gap from r²SCAN+rVV10's 0.350 to 0.360 eV, which no error bar here covers. Against the gap of the spectrum's own bands, HSE06's lies 1.2485 − 0.3504 = 0.8981 eV higher. Moving all their empty levels up by that puts their least direct gap at 0.373 + 0.898 = 1.27 eV.

For an error bar both were run again on a 2×2×1 mesh. First r²SCAN, then HSE06:

```
 spin component 1
 k-point     2 :       0.5000    0.0000    0.0000
  band No.  band energies     occupation
    196       4.6247      1.00000
    197       4.7957      1.00000
    198       5.1648      0.00000
    199       5.4156      0.00000
 spin component 1
 k-point     5 :       0.5000    0.5000    0.5000
  band No.  band energies     occupation
    196       4.5086      1.00000
    197       4.5848      1.00000
    198       5.1514      0.00000
    199       5.2329      0.00000
```

```
 spin component 1
 k-point     2 :       0.5000    0.0000    0.0000
  band No.  band energies     occupation
    196       3.8647      1.00000
    197       4.0321      1.00000
    198       5.2827      0.00000
    199       5.8175      0.00000
```

Here the gaps are 5.1514 − 4.7957 = 0.356 eV and 5.2827 − 4.0321 = 1.251 eV, so the hybrid's change is +0.895 eV. HSE06's gaps on the two meshes differ by |1.2485 − 1.2506| = 0.0021 eV.

Heavy atoms' orbitals make up part of the band edges, so r²SCAN was also run with spinors and spin–orbit coupling, self-consistently on a 2×2×1 mesh with the band edges' own points added, and with the spins along z. Without the coupling it gave edges that are already printed above. These are the edges with it, where each level holds one electron.

```
 k-point     2 :       0.5000    0.0000    0.0000
  band No.  band energies     occupation
    391       4.6663      1.00000
    392       4.6669      1.00000
    393       4.8001      1.00000
    394       4.8003      1.00000
    395       5.1241      0.00000
    396       5.1245      0.00000
    397       5.3550      0.00000
    398       5.3566      0.00000
 k-point     5 :       0.5000    0.5000    0.5000
  band No.  band energies     occupation
    391       4.4928      1.00000
    392       4.4932      1.00000
    393       4.6060      1.00000
    394       4.6067      1.00000
    395       5.0703      0.00000
    396       5.0715      0.00000
    397       5.2079      0.00000
    398       5.2084      0.00000
```

The gap goes from 5.1514 − 4.7957 = 0.356 eV to 5.0703 − 4.8003 = 0.270 eV, a change of -0.086 eV. Added to HSE06's gap, that gives 1.16 eV. The spectrum below leaves the coupling out.

#### Which transitions are allowed

A transition's oscillator strength along an axis is f = ΔE |r|² / (ħ²/2m), with r the dipole between its two states, read from VASP's file WAVEDER. It is added up over degenerate levels, for one spin. ħ²/2m is 3.810 eV Å². Here and below, physical constants are CODATA's. V1 is the highest filled band and C1 the lowest empty one. Here a transition counts as allowed if f reaches 0.05 along some axis, as forbidden if it stays under 0.001, and as weak in between. These are the lowest at the points of the further run, among those from at most the 11 highest filled bands to at most the 7 lowest empty ones, with r²SCAN+rVV10's own energies.

At (0.333, 0, 0.5):

| ΔE (eV) | From | To | r² along x, y, z (Å²) | f along x | f along y | f along z | Kind |
| --- | --- | --- | --- | --- | --- | --- | --- |
| 0.465 | V1 (Ir d 54% and O p 33%) | C1 (Ir d 66% and O p 28%) | 0.5396, 0.1073, 0.8342 | 0.0658 | 0.0131 | 0.1018 | allowed |
| 0.628 | V2 (Ir d 59% and O p 32%) | C1 (Ir d 66% and O p 28%) | 0.0765, 0.1426, 0.1891 | 0.0126 | 0.0235 | 0.0312 | weak |
| 0.660 | V3 (Ir d 59% and O p 32%) | C1 (Ir d 66% and O p 28%) | 0.0478, 0.3954, 0.0793 | 0.0083 | 0.0685 | 0.0137 | allowed |
| 0.665 | V1 (Ir d 54% and O p 33%) | C2 (Ir d 66% and O p 28%) | 0.0005, 0.0359, 0.0388 | 0.0001 | 0.0063 | 0.0068 | weak |
| 0.781 | V4 (Ir d 65% and O p 28%) | C1 (Ir d 66% and O p 28%) | 0.1100, 0.2231, 0.1613 | 0.0226 | 0.0457 | 0.0331 | weak |
| 0.829 | V2 (Ir d 59% and O p 32%) | C2 (Ir d 66% and O p 28%) | 0.5004, 0.0731, 0.1849 | 0.1088 | 0.0159 | 0.0402 | allowed |
| 0.841 | V5 (Ir d 68% and O p 25%) | C1 (Ir d 66% and O p 28%) | 0.1272, 0.0871, 0.0634 | 0.0281 | 0.0192 | 0.0140 | weak |
| 0.860 | V3 (Ir d 59% and O p 32%) | C2 (Ir d 66% and O p 28%) | 0.2806, 0.0646, 0.7477 | 0.0633 | 0.0146 | 0.1688 | allowed |
| 0.870 | V1 (Ir d 54% and O p 33%) | C3 (Ir d 60% and O p 34%) | 0.0495, 0.0062, 0.0646 | 0.0113 | 0.0014 | 0.0147 | weak |
| 0.942 | V6 (Ir d 65% and O p 29%) | C1 (Ir d 66% and O p 28%) | 0.0081, 0.0087, 0.0129 | 0.0020 | 0.0022 | 0.0032 | weak |

At (0.5, 0, 0):

| ΔE (eV) | From | To | r² along x, y, z (Å²) | f along x | f along y | f along z | Kind |
| --- | --- | --- | --- | --- | --- | --- | --- |
| 0.373 | V1 (Ir d 53% and O p 35%) | C1 (Ir d 69% and O p 26%) | 1.2715, 0.2979, 4.1996 | 0.1244 | 0.0291 | 0.4109 | allowed |
| 0.539 | V2 (Ir d 57% and O p 35%) | C1 (Ir d 69% and O p 26%) | 0.0030, 0.1881, 0.0007 | 0.0004 | 0.0266 | 0.0001 | weak |
| 0.617 | V1 (Ir d 53% and O p 35%) | C2 (Ir d 66% and O p 28%) | 0.0016, 0.0000, 0.0458 | 0.0003 | 0.0000 | 0.0074 | weak |
| 0.618 | V3 (Ir d 61% and O p 31%) | C1 (Ir d 69% and O p 26%) | 0.0778, 0.0138, 0.0986 | 0.0126 | 0.0022 | 0.0160 | weak |
| 0.730 | V4 (Ir d 66% and O p 26%) | C1 (Ir d 69% and O p 26%) | 0.6111, 0.0660, 0.1573 | 0.1171 | 0.0126 | 0.0301 | allowed |
| 0.761 | V5 (Ir d 66% and O p 26%) | C1 (Ir d 69% and O p 26%) | 0.0070, 0.1351, 0.0689 | 0.0014 | 0.0270 | 0.0138 | weak |
| 0.783 | V2 (Ir d 57% and O p 35%) | C2 (Ir d 66% and O p 28%) | 1.1538, 0.0277, 0.0415 | 0.2371 | 0.0057 | 0.0085 | allowed |
| 0.801 | V1 (Ir d 53% and O p 35%) | C3 (Ir d 61% and O p 34%) | 0.0274, 0.0014, 0.0144 | 0.0057 | 0.0003 | 0.0030 | weak |
| 0.861 | V3 (Ir d 61% and O p 31%) | C2 (Ir d 66% and O p 28%) | 0.0979, 0.1446, 0.0276 | 0.0221 | 0.0327 | 0.0062 | weak |
| 0.868 | V6 (Ir d 65% and O p 29%) | C1 (Ir d 69% and O p 26%) | 0.0005, 0.0804, 0.0163 | 0.0001 | 0.0183 | 0.0037 | weak |

At (0.5, 0.5, 0.5):

| ΔE (eV) | From | To | r² along x, y, z (Å²) | f along x | f along y | f along z | Kind |
| --- | --- | --- | --- | --- | --- | --- | --- |
| 0.561 | V1 (Ir d 56% and O p 32%) | C1 (Ir d 70% and O p 23%) | 0.0309, 0.5863, 0.0531 | 0.0046 | 0.0863 | 0.0078 | allowed |
| 0.637 | V2 (Ir d 63% and O p 30%) | C1 (Ir d 70% and O p 23%) | 0.0195, 0.0280, 0.0215 | 0.0033 | 0.0047 | 0.0036 | weak |
| 0.651 | V1 (Ir d 56% and O p 32%) | C2 (Ir d 67% and O p 27%) | 0.0577, 0.0730, 0.0077 | 0.0099 | 0.0125 | 0.0013 | weak |
| 0.707 | V3 (Ir d 55% and O p 35%) | C1 (Ir d 70% and O p 23%) | 0.0231, 2.8039, 0.0229 | 0.0043 | 0.5199 | 0.0043 | allowed |
| 0.728 | V2 (Ir d 63% and O p 30%) | C2 (Ir d 67% and O p 27%) | 0.1683, 0.1131, 0.0131 | 0.0321 | 0.0216 | 0.0025 | weak |
| 0.734 | V4 (Ir d 59% and O p 33%) | C1 (Ir d 70% and O p 23%) | 0.0464, 0.0014, 0.0348 | 0.0089 | 0.0003 | 0.0067 | weak |
| 0.797 | V3 (Ir d 55% and O p 35%) | C2 (Ir d 67% and O p 27%) | 0.1786, 0.5964, 0.0015 | 0.0374 | 0.1248 | 0.0003 | allowed |
| 0.801 | V5 (Ir d 65% and O p 25%) | C1 (Ir d 70% and O p 23%) | 0.0033, 0.0710, 0.0078 | 0.0007 | 0.0149 | 0.0016 | weak |
| 0.825 | V4 (Ir d 59% and O p 33%) | C2 (Ir d 67% and O p 27%) | 0.2089, 0.0000, 0.0043 | 0.0452 | 0.0000 | 0.0009 | weak |
| 0.843 | V1 (Ir d 56% and O p 32%) | C3 (Ir d 67% and O p 29%) | 0.0008, 0.0058, 0.0320 | 0.0002 | 0.0013 | 0.0071 | weak |

At Γ:

| ΔE (eV) | From | To | r² along x, y, z (Å²) | f along x | f along y | f along z | Kind |
| --- | --- | --- | --- | --- | --- | --- | --- |
| 0.743 | V1 (Ir d 59% and O p 31%) | C1 (Ir d 63% and O p 30%) | 0.1214, 0.0197, 0.0727 | 0.0237 | 0.0039 | 0.0142 | weak |
| 0.762 | V1 (Ir d 59% and O p 31%) | C2 (Ir d 64% and O p 27%) | 0.6044, 0.2360, 0.2328 | 0.1209 | 0.0472 | 0.0466 | allowed |
| 0.837 | V2 (Ir d 60% and O p 29%) | C1 (Ir d 63% and O p 30%) | 0.0381, 0.5776, 0.0265 | 0.0084 | 0.1269 | 0.0058 | allowed |
| 0.856 | V2 (Ir d 60% and O p 29%) | C2 (Ir d 64% and O p 27%) | 0.2647, 0.0144, 0.0992 | 0.0595 | 0.0032 | 0.0223 | allowed |
| 0.932 | V3 (Ir d 61% and O p 28%) | C1 (Ir d 63% and O p 30%) | 0.0012, 0.2422, 0.0323 | 0.0003 | 0.0592 | 0.0079 | allowed |
| 0.951 | V3 (Ir d 61% and O p 28%) | C2 (Ir d 64% and O p 27%) | 0.0030, 0.1523, 0.0084 | 0.0008 | 0.0380 | 0.0021 | weak |
| 0.980 | V4 (Ir d 64% and O p 27%) | C1 (Ir d 63% and O p 30%) | 0.0421, 0.0427, 0.0276 | 0.0108 | 0.0110 | 0.0071 | weak |
| 0.999 | V4 (Ir d 64% and O p 27%) | C2 (Ir d 64% and O p 27%) | 0.0323, 0.0021, 0.0128 | 0.0085 | 0.0006 | 0.0034 | weak |
| 1.061 | V5 (Ir d 60% and O p 33%) | C1 (Ir d 63% and O p 30%) | 0.0075, 0.1497, 0.0146 | 0.0021 | 0.0417 | 0.0041 | weak |
| 1.070 | V1 (Ir d 59% and O p 31%) | C3 (Ir d 58% and O p 36%) | 0.0003, 0.0128, 0.0156 | 0.0001 | 0.0036 | 0.0044 | weak |

The lowest transition, at (0.5, 0, 0), goes from Ir d 53% and O p 35% to Ir d 69% and O p 26%. It is allowed, with f = 0.411 along z.

#### The spectrum

These are rows of VASP's imaginary part, every 0.1 eV and then every 0.5, on the 3×3×2 mesh, from just under the gap, before any shift.

```
  frequency dependent IMAGINARY DIELECTRIC FUNCTION (independent particle, no local field effects) density-density
     E(ev)      X         Y         Z
    0.100000    0.021115    0.041126    0.006714
    0.200000    0.016017    0.021110    0.009363
    0.300000    0.070908    0.070142    0.183571
    0.400000    0.824972    1.203556    2.406820
    0.500000    1.911629    4.777960    5.964615
    0.600000    2.462184    7.197103    6.700640
    0.700000    3.936174    8.842637    7.865702
    0.800000    5.512445    9.785227    7.379373
    0.900000    5.046483    8.436465    5.949431
    1.000000    4.215796    6.481176    4.529851
    1.100000    3.882760    6.451143    4.035097
    1.200000    3.513138    6.578112    3.382763
    1.300000    2.981936    5.590760    2.326265
    1.400000    2.348037    4.037509    1.631468
    1.500000    1.585352    2.474158    1.202062
    1.600000    1.021231    1.610138    0.981525
    1.700000    0.598934    1.101400    0.528658
    1.800000    0.485377    0.711159    0.332616
    1.900000    0.418245    0.547373    0.415240
    2.000000    0.635631    0.834508    0.777884
    2.100000    1.037600    1.140422    1.192521
    2.200000    1.620450    1.842572    1.549466
    2.300000    2.470810    2.794353    1.675650
    2.400000    2.837941    3.608969    1.997772
    2.500000    2.950000    3.910815    2.363350
    2.600000    2.806561    3.925157    2.572299
    2.700000    2.553656    3.556965    2.983979
    2.800000    2.555036    3.279093    3.229982
    2.900000    2.787681    3.670278    3.266314
    3.000000    3.136435    3.620232    3.233354
    3.100000    3.132354    3.344485    3.098096
    3.200000    2.810487    3.401991    2.933541
    3.300000    2.601560    3.244897    2.642896
    3.400000    2.547291    3.146794    2.885200
    3.500000    2.524094    2.921735    2.963885
    3.600000    2.644033    2.875128    2.819698
    3.700000    2.876154    2.903968    2.844345
    3.800000    2.784006    2.921093    2.728391
    3.900000    2.465579    2.847729    2.742691
    4.000000    2.952083    3.304183    2.989938
    4.100000    3.494595    3.953801    2.764183
    4.200000    3.321237    3.624095    2.482151
    4.300000    3.529366    3.352353    2.905057
    4.400000    3.963484    3.331525    3.328259
    4.500000    3.970320    3.467534    3.629017
    4.600000    4.267013    4.060140    4.371800
    4.700000    4.745482    4.882551    4.896969
    4.800000    4.643272    5.315813    4.716739
    4.900000    4.990542    5.747702    4.852436
    5.000000    5.543747    5.397747    4.703400
    5.100000    4.842610    4.987718    4.784375
    5.200000    4.520047    5.212710    5.129366
    5.300000    4.912394    5.743729    5.336883
    5.400000    5.004047    5.758076    5.549525
    5.500000    4.689086    5.569621    5.819546
    5.600000    4.947005    5.723443    6.124742
    5.700000    5.015927    6.347229    6.517238
    5.800000    4.844799    6.577172    6.295153
    5.900000    4.987241    6.816244    6.511877
    6.000000    5.196503    6.911203    6.701574
    6.100000    5.481386    7.296850    6.489083
    6.200000    5.750815    7.239170    6.512445
    6.300000    6.226879    7.430346    6.788599
    6.400000    6.595185    7.826290    7.048574
    6.500000    6.461264    7.668203    7.370292
    6.600000    6.593646    7.232610    6.993523
    6.700000    6.520481    7.173836    6.570966
    6.800000    6.501734    7.328759    6.518954
    6.900000    6.418244    7.371487    6.757937
    7.000000    6.146340    7.063581    6.651919
    7.100000    6.399809    7.100857    6.491732
    7.200000    6.177996    6.728112    6.223476
    7.300000    6.239019    6.091432    6.093429
    7.400000    6.234315    5.657626    5.810412
    7.500000    5.961483    5.163710    5.071575
    7.600000    5.729478    5.185337    4.642687
    7.700000    5.181347    4.914727    4.628857
    7.800000    4.815362    4.358099    4.492594
    7.900000    4.700768    3.802734    4.190265
    8.000000    4.365959    3.848454    4.021775
    8.100000    4.200190    3.747647    3.659308
    8.200000    4.016091    3.489284    3.228823
    8.300000    3.503704    3.244711    3.086242
    8.400000    3.359466    3.099466    3.244135
    8.500000    3.462037    3.206580    3.221078
    8.600000    3.306660    3.009991    2.816454
    8.700000    3.166303    2.974887    2.706294
    8.800000    3.509217    3.060771    2.660953
    8.900000    3.400468    3.006051    2.799493
    9.000000    3.039309    2.890482    2.781489
    9.100000    2.952565    2.873611    2.785980
    9.200000    2.701807    2.599103    2.652034
    9.300000    2.601259    2.460793    2.363570
    9.400000    2.637440    2.472377    2.251657
    9.500000    2.583996    2.293070    2.257500
    9.600000    2.560367    2.150340    2.337046
    9.700000    2.344408    2.080815    2.231396
    9.800000    2.263558    2.120570    2.197649
    9.900000    2.284333    2.095803    2.207007
   10.000000    2.294095    2.004777    2.096638
   10.100000    2.307392    1.973087    2.101874
   10.200000    2.242744    1.978215    2.129949
   10.300000    2.136527    2.028549    2.236405
   10.500000    1.960049    1.876335    2.009986
   11.000000    2.166703    2.187401    2.498065
   11.500000    2.192343    2.013833    2.616831
   12.000000    2.268089    2.135622    2.261362
   12.500000    2.129287    2.255627    2.366710
   13.000000    2.022594    2.005017    2.115697
   13.500000    2.092105    1.914031    2.024368
   14.000000    2.133439    1.938305    1.965186
   14.500000    1.994803    1.810785    1.940711
   15.000000    1.814306    1.806891    1.903081
   15.500000    1.766762    1.907649    1.886000
   16.000000    1.577285    1.764764    1.908809
   16.500000    1.582888    1.784504    1.741857
   17.000000    1.532915    1.577394    1.614209
   17.500000    1.524990    1.547554    1.555125
   18.000000    1.386425    1.432084    1.336542
   18.500000    1.284883    1.281242    1.243619
   19.000000    1.270792    1.314275    1.313478
   19.500000    1.189790    1.344213    1.381850
   20.000000    1.198164    1.132194    1.364063
   20.500000    1.077427    1.195614    1.201475
   21.000000    1.011659    1.135227    1.146752
   21.500000    0.939233    0.986422    1.098036
   22.000000    1.007532    1.010366    1.011602
   22.500000    0.887127    0.882348    0.912989
   23.000000    0.903608    0.945721    0.829639
   23.500000    0.838344    0.794188    0.807426
```

Every transition under 30 eV was moved up by the 0.898 eV that brings the gap to HSE06's, with its dipole kept, and ε₁ was found again. That takes the mean static permittivity from 10.31 to 7.32, with principal values from 5.92 to 8.82.

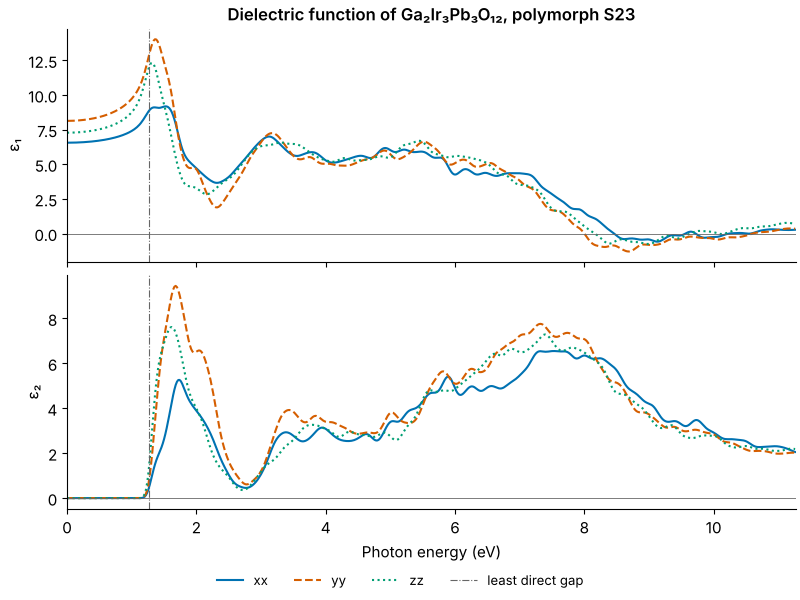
The real (top) and imaginary (bottom) diagonal parts of the dielectric tensor from independent transitions in r²SCAN+rVV10, moved up by 0.90 eV to HSE06's gap, smoothed by 0.05 eV.

The table gives the tensor that results, in the axes above, each value as a mean over 0.02 eV. The complex index is n + ik = √ε, the absorption coefficient is α = 4πk/λ, and the reflectance face on is |(√ε − 1)/(√ε + 1)|². In the table n, k and α are those of the mean of the tensor's diagonal, and R is the mean over its three principal polarisations.

| Energy (eV) | ε₁ xx | ε₁ yy | ε₁ zz | ε₁ xy | ε₁ xz | ε₁ yz | ε₂ xx | ε₂ yy | ε₂ zz | ε₂ xy | ε₂ xz | ε₂ yz | n | k | α (1/µm) | R (%) |
| --- | --- | --- | --- | --- | --- | --- | --- | --- | --- | --- | --- | --- | --- | --- | --- | --- |
| 0.0 | 6.56 | 8.13 | 7.28 | -0.39 | -0.53 | -1.02 | 0.00 | 0.00 | 0.00 | 0.00 | 0.00 | 0.00 | 2.706 | 0.000 | 0.00 | 21.0 |
| 0.3 | 6.61 | 8.23 | 7.36 | -0.39 | -0.55 | -1.06 | 0.00 | 0.00 | 0.00 | 0.00 | 0.00 | 0.00 | 2.720 | 0.000 | 0.00 | 21.2 |
| 0.4 | 6.65 | 8.30 | 7.43 | -0.40 | -0.56 | -1.09 | 0.00 | 0.00 | 0.00 | 0.00 | 0.00 | 0.00 | 2.731 | 0.000 | 0.00 | 21.3 |
| 0.5 | 6.71 | 8.41 | 7.52 | -0.40 | -0.58 | -1.12 | 0.00 | 0.00 | 0.00 | 0.00 | 0.00 | 0.00 | 2.747 | 0.000 | 0.00 | 21.5 |
| 0.6 | 6.78 | 8.55 | 7.64 | -0.40 | -0.61 | -1.18 | 0.00 | 0.00 | 0.00 | 0.00 | 0.00 | 0.00 | 2.767 | 0.000 | 0.00 | 21.8 |
| 0.7 | 6.88 | 8.73 | 7.80 | -0.41 | -0.64 | -1.25 | 0.00 | 0.00 | 0.00 | 0.00 | 0.00 | 0.00 | 2.793 | 0.000 | 0.00 | 22.1 |
| 0.8 | 7.00 | 8.96 | 8.02 | -0.41 | -0.69 | -1.34 | 0.00 | 0.00 | 0.00 | 0.00 | 0.00 | 0.00 | 2.827 | 0.000 | 0.00 | 22.5 |
| 0.9 | 7.17 | 9.27 | 8.31 | -0.41 | -0.77 | -1.48 | 0.00 | 0.00 | 0.00 | 0.00 | 0.00 | 0.00 | 2.872 | 0.000 | 0.00 | 23.1 |
| 1.0 | 7.39 | 9.70 | 8.73 | -0.39 | -0.87 | -1.67 | 0.00 | 0.00 | 0.00 | 0.00 | 0.00 | 0.00 | 2.934 | 0.000 | 0.00 | 23.8 |
| 1.1 | 7.73 | 10.35 | 9.40 | -0.35 | -1.07 | -2.00 | 0.00 | 0.00 | 0.00 | 0.00 | 0.00 | 0.00 | 3.026 | 0.000 | 0.00 | 24.9 |
| 1.2 | 8.34 | 11.50 | 10.77 | -0.18 | -1.53 | -2.73 | 0.00 | 0.00 | 0.00 | 0.00 | 0.00 | 0.00 | 3.195 | 0.000 | 0.00 | 26.7 |
| 1.3 | 9.17 | 13.64 | 12.78 | 0.08 | -2.09 | -3.90 | 0.87 | 1.26 | 2.48 | 0.68 | -1.18 | -1.46 | 3.452 | 0.223 | 2.93 | 29.5 |
| 1.4 | 9.01 | 14.23 | 11.32 | -1.07 | -0.69 | -2.63 | 1.91 | 4.94 | 6.03 | 1.58 | -2.39 | -3.86 | 3.451 | 0.622 | 8.83 | 31.2 |
| 1.5 | 9.22 | 12.29 | 9.36 | -2.51 | 0.47 | -0.76 | 2.51 | 7.18 | 6.85 | 0.57 | -1.42 | -3.51 | 3.314 | 0.832 | 12.65 | 31.3 |
| 1.6 | 9.11 | 10.75 | 7.32 | -2.41 | 0.18 | -0.26 | 3.96 | 8.88 | 7.81 | -1.10 | -0.54 | -3.47 | 3.197 | 1.077 | 17.46 | 31.5 |
| 1.7 | 7.61 | 7.40 | 5.02 | -1.10 | -0.46 | 1.11 | 5.46 | 9.69 | 7.28 | -1.71 | -0.75 | -3.28 | 2.890 | 1.293 | 22.29 | 31.1 |
| 1.8 | 5.69 | 5.25 | 3.53 | -0.43 | -0.07 | 1.90 | 4.96 | 8.26 | 5.86 | -1.01 | -1.24 | -1.99 | 2.530 | 1.256 | 22.92 | 28.6 |
| 1.9 | 5.15 | 4.57 | 3.42 | -1.04 | 0.21 | 1.62 | 4.26 | 6.58 | 4.53 | -0.60 | -1.02 | -0.83 | 2.358 | 1.086 | 20.91 | 25.1 |
| 2.0 | 4.71 | 4.88 | 3.30 | -1.44 | 0.40 | 1.05 | 3.89 | 6.51 | 4.00 | -1.59 | -1.00 | -0.33 | 2.317 | 1.036 | 21.00 | 23.3 |
| 2.1 | 4.26 | 3.53 | 2.90 | -0.47 | 0.59 | 0.54 | 3.52 | 6.54 | 3.39 | -2.44 | -0.70 | -0.20 | 2.155 | 1.039 | 22.12 | 21.7 |
| 2.2 | 3.88 | 2.49 | 2.81 | 0.64 | 0.58 | 0.20 | 3.00 | 5.57 | 2.33 | -2.26 | -0.55 | -0.32 | 1.976 | 0.919 | 20.50 | 19.5 |
| 2.3 | 3.60 | 1.73 | 3.25 | 1.44 | 0.62 | 0.13 | 2.31 | 4.02 | 1.63 | -1.50 | -0.31 | -0.57 | 1.839 | 0.721 | 16.82 | 17.5 |
| 2.4 | 3.76 | 2.17 | 3.68 | 1.39 | 0.49 | 0.24 | 1.57 | 2.46 | 1.23 | -0.55 | -0.14 | -0.61 | 1.851 | 0.473 | 11.52 | 13.6 |
| 2.5 | 4.05 | 2.89 | 3.93 | 1.04 | 0.36 | 0.36 | 1.02 | 1.60 | 0.96 | -0.18 | -0.07 | -0.56 | 1.928 | 0.310 | 7.86 | 11.6 |
| 2.6 | 4.59 | 3.63 | 4.35 | 0.81 | 0.28 | 0.37 | 0.60 | 1.10 | 0.52 | -0.01 | -0.04 | -0.37 | 2.054 | 0.180 | 4.75 | 12.3 |
| 2.7 | 5.11 | 4.30 | 4.98 | 0.67 | 0.17 | 0.25 | 0.49 | 0.71 | 0.33 | 0.01 | -0.02 | -0.23 | 2.193 | 0.116 | 3.16 | 14.0 |
| 2.8 | 5.66 | 5.23 | 5.64 | 0.69 | 0.09 | 0.05 | 0.43 | 0.56 | 0.43 | 0.13 | -0.13 | -0.21 | 2.350 | 0.101 | 2.87 | 16.3 |
| 2.9 | 6.23 | 5.94 | 6.09 | 0.57 | 0.22 | 0.01 | 0.63 | 0.84 | 0.79 | 0.31 | -0.20 | -0.31 | 2.472 | 0.153 | 4.50 | 18.1 |
| 3.0 | 6.72 | 6.61 | 6.34 | 0.53 | 0.23 | -0.02 | 1.04 | 1.14 | 1.19 | 0.35 | -0.09 | -0.25 | 2.569 | 0.218 | 6.64 | 19.6 |
| 3.1 | 7.05 | 7.19 | 6.36 | 0.53 | 0.21 | -0.20 | 1.66 | 1.87 | 1.53 | 0.66 | -0.09 | -0.23 | 2.640 | 0.319 | 10.04 | 20.9 |
| 3.2 | 6.90 | 7.29 | 6.46 | 0.15 | 0.27 | -0.36 | 2.48 | 2.81 | 1.68 | 0.91 | -0.04 | -0.41 | 2.659 | 0.436 | 14.15 | 21.7 |
| 3.3 | 6.43 | 6.87 | 6.61 | -0.15 | 0.21 | -0.35 | 2.85 | 3.63 | 2.04 | 0.94 | 0.12 | -0.63 | 2.632 | 0.540 | 18.06 | 22.1 |
| 3.4 | 5.94 | 6.17 | 6.48 | -0.65 | -0.01 | -0.30 | 2.96 | 3.94 | 2.39 | 0.95 | 0.06 | -0.76 | 2.562 | 0.604 | 20.83 | 21.8 |
| 3.5 | 5.61 | 5.57 | 6.48 | -1.02 | 0.08 | -0.16 | 2.79 | 3.89 | 2.56 | 0.45 | -0.13 | -0.95 | 2.503 | 0.616 | 21.84 | 21.2 |
| 3.6 | 5.60 | 5.30 | 6.38 | -0.91 | 0.28 | -0.01 | 2.52 | 3.49 | 2.97 | 0.03 | -0.04 | -0.96 | 2.475 | 0.604 | 22.05 | 20.5 |
| 3.7 | 5.82 | 5.50 | 6.05 | -0.78 | 0.26 | 0.07 | 2.54 | 3.30 | 3.25 | -0.23 | 0.20 | -1.04 | 2.482 | 0.610 | 22.89 | 20.6 |
| 3.8 | 5.91 | 5.51 | 5.70 | -0.42 | 0.08 | 0.32 | 2.79 | 3.68 | 3.27 | -0.35 | 0.35 | -1.20 | 2.477 | 0.655 | 25.22 | 21.1 |
| 3.9 | 5.69 | 5.04 | 5.43 | -0.23 | -0.18 | 0.72 | 3.15 | 3.62 | 3.22 | -0.07 | 0.24 | -0.99 | 2.421 | 0.687 | 27.17 | 20.9 |
| 4.0 | 5.24 | 5.05 | 5.30 | -0.44 | -0.17 | 0.72 | 3.11 | 3.35 | 3.07 | 0.10 | 0.02 | -0.69 | 2.376 | 0.669 | 27.14 | 20.1 |
| 4.1 | 5.09 | 5.01 | 5.14 | -0.57 | 0.02 | 0.70 | 2.83 | 3.41 | 2.94 | -0.02 | -0.01 | -0.56 | 2.347 | 0.652 | 27.10 | 19.5 |
| 4.2 | 5.16 | 4.89 | 5.30 | -0.59 | 0.04 | 0.64 | 2.61 | 3.24 | 2.65 | -0.06 | 0.21 | -0.48 | 2.342 | 0.604 | 25.73 | 19.0 |
| 4.3 | 5.31 | 4.89 | 5.51 | -0.70 | -0.17 | 0.71 | 2.54 | 3.15 | 2.90 | -0.16 | 0.27 | -0.47 | 2.367 | 0.605 | 26.36 | 19.2 |
| 4.4 | 5.46 | 4.95 | 5.28 | -0.62 | -0.27 | 0.76 | 2.54 | 2.92 | 2.97 | -0.34 | 0.15 | -0.27 | 2.363 | 0.594 | 26.50 | 19.0 |
| 4.5 | 5.61 | 5.16 | 5.26 | -0.52 | -0.23 | 0.62 | 2.64 | 2.85 | 2.82 | -0.27 | 0.12 | -0.14 | 2.384 | 0.581 | 26.52 | 19.1 |
| 4.6 | 5.60 | 5.34 | 5.33 | -0.74 | -0.34 | 0.58 | 2.88 | 2.91 | 2.82 | -0.34 | 0.17 | -0.18 | 2.404 | 0.597 | 27.85 | 19.5 |
| 4.7 | 5.36 | 5.39 | 5.35 | -0.53 | -0.47 | 0.56 | 2.77 | 2.92 | 2.72 | -0.65 | 0.04 | 0.00 | 2.390 | 0.586 | 27.92 | 19.2 |
| 4.8 | 5.77 | 5.72 | 5.59 | -0.36 | -0.50 | 0.31 | 2.46 | 2.87 | 2.75 | -0.44 | -0.12 | -0.04 | 2.449 | 0.550 | 26.75 | 19.7 |
| 4.9 | 6.26 | 6.08 | 5.55 | -0.60 | -0.43 | 0.28 | 2.93 | 3.32 | 2.97 | -0.44 | -0.29 | -0.25 | 2.517 | 0.611 | 30.34 | 20.9 |
| 5.0 | 6.02 | 5.75 | 5.42 | -0.46 | -0.30 | 0.48 | 3.49 | 3.91 | 2.76 | -0.84 | -0.32 | -0.34 | 2.488 | 0.680 | 34.48 | 21.2 |
| 5.1 | 5.82 | 5.28 | 5.90 | -0.09 | -0.30 | 0.62 | 3.35 | 3.63 | 2.49 | -0.66 | -0.31 | -0.25 | 2.465 | 0.640 | 33.09 | 20.7 |
| 5.2 | 6.13 | 5.51 | 6.42 | -0.13 | -0.23 | 0.67 | 3.58 | 3.36 | 2.93 | -0.44 | -0.52 | -0.04 | 2.539 | 0.648 | 34.16 | 21.6 |
| 5.3 | 5.91 | 5.79 | 6.44 | -0.28 | 0.00 | 0.54 | 3.96 | 3.32 | 3.34 | -0.29 | -0.45 | -0.01 | 2.555 | 0.693 | 37.21 | 22.1 |
| 5.4 | 5.87 | 6.30 | 6.68 | -0.57 | 0.08 | 0.65 | 3.98 | 3.46 | 3.64 | -0.42 | -0.52 | 0.02 | 2.605 | 0.708 | 38.77 | 22.8 |
| 5.5 | 5.95 | 6.70 | 6.69 | -0.62 | 0.47 | 0.64 | 4.28 | 4.11 | 4.41 | -0.77 | -0.35 | 0.26 | 2.662 | 0.801 | 44.65 | 24.1 |
| 5.6 | 5.68 | 6.49 | 6.05 | -0.36 | 0.40 | 0.42 | 4.72 | 4.90 | 4.89 | -1.08 | 0.15 | 0.31 | 2.630 | 0.919 | 52.17 | 24.9 |
| 5.7 | 5.40 | 6.15 | 5.71 | 0.04 | 0.10 | 0.45 | 4.63 | 5.29 | 4.68 | -1.14 | 0.23 | 0.33 | 2.578 | 0.944 | 54.53 | 24.6 |
| 5.8 | 5.58 | 5.59 | 5.65 | 0.40 | -0.01 | 0.26 | 4.99 | 5.74 | 4.83 | -0.83 | 0.31 | 0.51 | 2.573 | 1.008 | 59.26 | 25.4 |
| 5.9 | 4.78 | 4.90 | 5.45 | 0.31 | -0.29 | 0.00 | 5.60 | 5.43 | 4.74 | -0.49 | 0.24 | 0.40 | 2.483 | 1.059 | 63.32 | 25.2 |
| 6.0 | 4.09 | 5.07 | 5.64 | 0.14 | -0.28 | 0.00 | 4.82 | 5.01 | 4.83 | -0.41 | 0.09 | 0.27 | 2.437 | 1.003 | 60.99 | 24.0 |
| 6.1 | 4.61 | 5.36 | 5.57 | 0.08 | -0.33 | -0.11 | 4.51 | 5.21 | 5.10 | -0.44 | 0.12 | 0.29 | 2.483 | 0.995 | 61.50 | 24.3 |
| 6.2 | 4.67 | 5.28 | 5.51 | 0.09 | -0.43 | -0.24 | 4.92 | 5.73 | 5.32 | -0.43 | 0.09 | 0.08 | 2.506 | 1.062 | 66.75 | 25.3 |
| 6.3 | 4.24 | 4.77 | 5.39 | 0.02 | -0.65 | -0.10 | 5.00 | 5.74 | 5.57 | -0.34 | -0.01 | -0.08 | 2.455 | 1.107 | 70.68 | 25.4 |
| 6.4 | 4.31 | 4.86 | 5.29 | -0.17 | -0.62 | -0.12 | 4.68 | 5.56 | 5.81 | -0.48 | -0.39 | -0.09 | 2.452 | 1.092 | 70.83 | 25.1 |
| 6.5 | 4.41 | 5.06 | 5.09 | -0.01 | -0.40 | 0.07 | 4.96 | 5.73 | 6.17 | -0.75 | -0.40 | -0.24 | 2.478 | 1.134 | 74.73 | 25.8 |
| 6.6 | 4.15 | 5.08 | 4.63 | 0.32 | -0.39 | 0.11 | 5.00 | 6.36 | 6.50 | -0.61 | -0.47 | 0.05 | 2.465 | 1.208 | 80.79 | 26.7 |
| 6.7 | 4.20 | 4.60 | 4.22 | 0.23 | -0.30 | -0.23 | 4.83 | 6.57 | 6.27 | -0.24 | -0.44 | -0.08 | 2.414 | 1.220 | 82.84 | 26.4 |
| 6.8 | 4.38 | 4.43 | 4.28 | -0.16 | -0.37 | 0.00 | 5.02 | 6.85 | 6.53 | -0.24 | -0.55 | -0.58 | 2.439 | 1.258 | 86.68 | 27.1 |
| 6.9 | 4.34 | 4.10 | 3.69 | -0.26 | -0.13 | 0.52 | 5.21 | 6.92 | 6.68 | -0.57 | -0.65 | -0.39 | 2.398 | 1.307 | 91.42 | 27.6 |
| 7.0 | 4.37 | 3.86 | 3.51 | -0.25 | -0.12 | 0.53 | 5.46 | 7.30 | 6.47 | -0.74 | -0.48 | 0.01 | 2.390 | 1.341 | 95.15 | 28.0 |
| 7.1 | 4.29 | 3.38 | 3.50 | -0.14 | -0.15 | 0.37 | 5.73 | 7.25 | 6.52 | -1.10 | -0.59 | 0.08 | 2.368 | 1.372 | 98.77 | 28.3 |
| 7.2 | 4.21 | 3.27 | 3.32 | 0.29 | -0.12 | 0.42 | 6.24 | 7.47 | 6.78 | -1.27 | -0.60 | 0.24 | 2.379 | 1.436 | 104.77 | 29.3 |
| 7.3 | 3.53 | 2.68 | 3.11 | 0.67 | -0.07 | 0.10 | 6.60 | 7.82 | 7.05 | -1.15 | -0.77 | 0.34 | 2.336 | 1.532 | 113.34 | 30.6 |
| 7.4 | 3.16 | 1.95 | 2.38 | 0.99 | 0.19 | 0.06 | 6.49 | 7.65 | 7.38 | -0.99 | -0.82 | 0.19 | 2.246 | 1.597 | 119.76 | 31.4 |
| 7.5 | 2.85 | 1.63 | 1.73 | 1.27 | 0.36 | 0.00 | 6.56 | 7.21 | 6.99 | -0.46 | -0.67 | 0.23 | 2.156 | 1.606 | 122.05 | 31.6 |
| 7.6 | 2.50 | 1.65 | 1.58 | 0.90 | 0.43 | -0.12 | 6.52 | 7.17 | 6.58 | 0.03 | -0.61 | 0.10 | 2.113 | 1.598 | 123.11 | 31.2 |
| 7.7 | 2.22 | 1.34 | 1.63 | 0.54 | 0.60 | -0.08 | 6.56 | 7.36 | 6.55 | -0.04 | -0.43 | 0.00 | 2.095 | 1.629 | 127.15 | 31.6 |
| 7.8 | 1.75 | 0.77 | 1.31 | 0.52 | 0.50 | -0.02 | 6.37 | 7.33 | 6.75 | -0.28 | -0.23 | -0.08 | 2.026 | 1.682 | 133.00 | 32.5 |
| 7.9 | 1.82 | 0.47 | 0.89 | 0.74 | 0.54 | 0.08 | 6.14 | 7.06 | 6.63 | -0.14 | -0.13 | -0.09 | 1.969 | 1.678 | 134.38 | 32.5 |
| 8.0 | 1.51 | 0.04 | 0.52 | 0.53 | 0.30 | 0.18 | 6.44 | 7.14 | 6.50 | -0.01 | 0.14 | -0.01 | 1.926 | 1.738 | 140.90 | 33.7 |
| 8.1 | 1.18 | -0.70 | 0.19 | 0.53 | -0.01 | 0.15 | 6.18 | 6.73 | 6.25 | -0.13 | -0.02 | 0.12 | 1.819 | 1.756 | 144.13 | 34.2 |
| 8.2 | 1.02 | -0.89 | -0.11 | 0.64 | -0.12 | 0.05 | 6.23 | 6.05 | 6.07 | -0.03 | -0.33 | 0.24 | 1.749 | 1.747 | 145.21 | 34.5 |
| 8.3 | 0.56 | -1.01 | -0.55 | 0.52 | 0.23 | -0.27 | 6.21 | 5.64 | 5.79 | 0.13 | -0.69 | 0.18 | 1.667 | 1.764 | 148.36 | 35.0 |
| 8.4 | 0.22 | -0.87 | -0.81 | 0.42 | 0.68 | -0.20 | 5.94 | 5.17 | 5.05 | 0.07 | -0.41 | -0.21 | 1.568 | 1.717 | 146.17 | 34.5 |
| 8.5 | -0.17 | -0.89 | -0.47 | 0.40 | 0.67 | 0.01 | 5.74 | 5.18 | 4.64 | 0.08 | 0.05 | -0.10 | 1.533 | 1.691 | 145.66 | 34.2 |
| 8.6 | -0.45 | -1.20 | -0.40 | 0.39 | 0.30 | -0.08 | 5.19 | 4.90 | 4.64 | 0.06 | 0.18 | -0.11 | 1.462 | 1.679 | 146.37 | 34.4 |
| 8.7 | -0.34 | -1.36 | -0.59 | 0.36 | 0.11 | -0.04 | 4.81 | 4.35 | 4.48 | 0.09 | 0.00 | -0.19 | 1.387 | 1.639 | 144.54 | 34.1 |
| 8.8 | -0.39 | -1.03 | -0.60 | 0.31 | 0.24 | -0.01 | 4.67 | 3.81 | 4.18 | 0.07 | -0.23 | -0.24 | 1.342 | 1.573 | 140.34 | 32.8 |
| 8.9 | -0.47 | -0.76 | -0.70 | 0.32 | 0.46 | 0.11 | 4.36 | 3.84 | 4.03 | -0.02 | -0.08 | -0.34 | 1.320 | 1.544 | 139.28 | 32.1 |
| 9.0 | -0.38 | -0.83 | -0.78 | 0.45 | 0.42 | 0.33 | 4.21 | 3.75 | 3.65 | 0.05 | 0.15 | -0.28 | 1.277 | 1.514 | 138.14 | 32.0 |
| 9.1 | -0.62 | -0.83 | -0.63 | 0.33 | 0.19 | 0.39 | 4.02 | 3.50 | 3.24 | 0.20 | 0.24 | -0.04 | 1.216 | 1.474 | 135.97 | 31.6 |
| 9.2 | -0.51 | -0.74 | -0.26 | 0.23 | 0.08 | 0.25 | 3.49 | 3.23 | 3.08 | 0.07 | 0.10 | 0.04 | 1.184 | 1.379 | 128.61 | 29.1 |
| 9.3 | -0.18 | -0.42 | -0.10 | 0.37 | 0.07 | 0.25 | 3.37 | 3.10 | 3.24 | -0.01 | 0.07 | 0.01 | 1.227 | 1.319 | 124.33 | 27.0 |
| 9.4 | -0.10 | -0.43 | -0.36 | 0.43 | 0.10 | 0.28 | 3.47 | 3.22 | 3.23 | 0.17 | -0.04 | 0.07 | 1.229 | 1.344 | 128.07 | 27.9 |
| 9.5 | -0.19 | -0.43 | -0.32 | 0.27 | 0.16 | 0.23 | 3.28 | 3.00 | 2.80 | 0.19 | 0.02 | 0.18 | 1.168 | 1.294 | 124.64 | 27.1 |
| 9.6 | 0.12 | -0.22 | -0.07 | 0.34 | 0.10 | 0.11 | 3.16 | 2.96 | 2.69 | 0.08 | 0.02 | 0.17 | 1.201 | 1.224 | 119.09 | 24.5 |
| 9.7 | 0.12 | -0.22 | 0.13 | 0.43 | 0.15 | 0.10 | 3.52 | 3.07 | 2.66 | 0.24 | -0.01 | 0.12 | 1.242 | 1.239 | 121.85 | 24.7 |
| 9.8 | -0.30 | -0.33 | 0.21 | 0.30 | 0.16 | 0.12 | 3.40 | 2.99 | 2.79 | 0.36 | 0.07 | 0.13 | 1.209 | 1.266 | 125.75 | 25.7 |
| 9.9 | -0.29 | -0.30 | 0.14 | 0.20 | 0.08 | 0.07 | 3.05 | 2.89 | 2.78 | 0.35 | 0.10 | 0.17 | 1.175 | 1.237 | 124.17 | 25.2 |
| 10.0 | -0.26 | -0.39 | 0.13 | 0.11 | 0.04 | 0.04 | 2.94 | 2.87 | 2.79 | 0.30 | 0.10 | 0.13 | 1.162 | 1.234 | 125.08 | 25.2 |
| 10.1 | -0.22 | -0.46 | -0.07 | 0.14 | -0.06 | 0.05 | 2.70 | 2.60 | 2.66 | 0.25 | 0.07 | 0.16 | 1.099 | 1.207 | 123.57 | 25.3 |
| 10.2 | -0.02 | -0.26 | 0.02 | 0.13 | -0.10 | -0.03 | 2.61 | 2.48 | 2.36 | 0.29 | -0.07 | 0.15 | 1.094 | 1.133 | 117.18 | 23.0 |
| 10.3 | 0.02 | -0.29 | 0.20 | 0.13 | 0.01 | -0.06 | 2.63 | 2.46 | 2.26 | 0.30 | -0.18 | 0.11 | 1.102 | 1.112 | 116.07 | 22.1 |
| 10.4 | 0.05 | -0.26 | 0.38 | 0.08 | 0.11 | -0.06 | 2.58 | 2.29 | 2.26 | 0.40 | -0.14 | 0.04 | 1.104 | 1.076 | 113.43 | 21.2 |
| 10.5 | 0.00 | -0.17 | 0.39 | -0.11 | 0.16 | 0.02 | 2.56 | 2.15 | 2.35 | 0.39 | -0.09 | 0.04 | 1.102 | 1.068 | 113.68 | 20.8 |
| 10.6 | 0.00 | 0.01 | 0.36 | -0.16 | 0.14 | -0.01 | 2.34 | 2.08 | 2.23 | 0.22 | -0.04 | 0.08 | 1.082 | 1.024 | 110.01 | 19.6 |
| 10.7 | 0.20 | 0.09 | 0.50 | -0.10 | 0.13 | 0.00 | 2.26 | 2.11 | 2.18 | 0.18 | -0.05 | 0.07 | 1.110 | 0.984 | 106.68 | 18.1 |
| 10.8 | 0.26 | 0.12 | 0.50 | -0.09 | 0.16 | -0.06 | 2.28 | 2.10 | 2.20 | 0.20 | -0.03 | 0.11 | 1.120 | 0.980 | 107.27 | 17.9 |
| 10.9 | 0.32 | 0.15 | 0.57 | -0.16 | 0.15 | -0.11 | 2.31 | 2.01 | 2.10 | 0.19 | 0.01 | 0.03 | 1.120 | 0.954 | 105.40 | 17.2 |
| 11.0 | 0.28 | 0.27 | 0.68 | -0.15 | 0.12 | -0.06 | 2.31 | 1.97 | 2.10 | 0.12 | 0.02 | -0.02 | 1.135 | 0.937 | 104.45 | 16.6 |
| 11.1 | 0.26 | 0.35 | 0.78 | -0.16 | 0.12 | -0.03 | 2.24 | 1.99 | 2.13 | 0.15 | 0.03 | -0.02 | 1.147 | 0.924 | 103.99 | 16.2 |
| 11.2 | 0.25 | 0.37 | 0.75 | -0.25 | 0.10 | 0.00 | 2.13 | 2.03 | 2.23 | 0.09 | 0.06 | 0.00 | 1.148 | 0.928 | 105.38 | 16.5 |
| 11.5 | 0.66 | 0.51 | 1.09 | -0.11 | 0.00 | -0.06 | 2.14 | 1.90 | 2.22 | -0.06 | 0.05 | -0.04 | 1.219 | 0.856 | 99.74 | 14.1 |
| 12.0 | 0.59 | 0.63 | 1.00 | -0.08 | 0.05 | 0.05 | 2.11 | 2.10 | 2.61 | -0.10 | -0.04 | -0.02 | 1.252 | 0.908 | 110.43 | 15.2 |
| 12.5 | 0.52 | 0.76 | 0.53 | 0.04 | 0.01 | 0.04 | 2.08 | 2.09 | 2.69 | -0.10 | -0.04 | -0.02 | 1.218 | 0.938 | 118.85 | 15.9 |
| 13.0 | 0.56 | 0.73 | 0.50 | 0.11 | 0.22 | -0.06 | 2.12 | 2.18 | 2.29 | -0.09 | 0.07 | -0.03 | 1.198 | 0.917 | 120.78 | 15.7 |
| 13.5 | 0.77 | 0.58 | 0.29 | 0.07 | 0.09 | -0.09 | 2.13 | 2.12 | 2.25 | -0.06 | -0.03 | -0.01 | 1.180 | 0.919 | 125.81 | 15.8 |
| 14.0 | 0.69 | 0.53 | 0.49 | 0.14 | 0.08 | 0.00 | 2.14 | 2.08 | 2.10 | 0.03 | -0.01 | -0.03 | 1.172 | 0.897 | 127.35 | 15.2 |
| 14.5 | 0.62 | 0.54 | 0.43 | 0.13 | 0.04 | 0.05 | 2.11 | 1.97 | 2.01 | 0.08 | 0.15 | -0.01 | 1.146 | 0.886 | 130.27 | 15.0 |
| 15.0 | 0.34 | 0.39 | 0.43 | 0.05 | -0.08 | -0.05 | 2.02 | 2.02 | 1.99 | 0.05 | 0.04 | -0.07 | 1.103 | 0.910 | 138.40 | 16.0 |
| 15.5 | 0.32 | 0.51 | 0.44 | 0.01 | -0.12 | -0.08 | 2.02 | 1.78 | 1.98 | 0.07 | 0.04 | 0.00 | 1.094 | 0.881 | 138.33 | 15.2 |
| 16.0 | 0.21 | 0.43 | 0.34 | -0.01 | -0.05 | -0.02 | 1.72 | 1.81 | 1.84 | -0.02 | 0.02 | -0.04 | 1.035 | 0.865 | 140.20 | 15.4 |
| 16.5 | 0.25 | 0.30 | 0.26 | -0.03 | -0.02 | -0.03 | 1.77 | 1.88 | 1.89 | -0.01 | -0.01 | -0.09 | 1.034 | 0.893 | 149.26 | 16.2 |
| 17.0 | 0.32 | 0.33 | 0.06 | -0.07 | 0.05 | 0.07 | 1.72 | 1.81 | 1.81 | -0.06 | -0.03 | -0.03 | 1.009 | 0.882 | 151.95 | 16.3 |
| 17.5 | 0.23 | 0.10 | 0.12 | -0.03 | 0.06 | -0.03 | 1.61 | 1.77 | 1.69 | -0.07 | -0.03 | 0.00 | 0.962 | 0.879 | 155.96 | 16.8 |
| 18.0 | 0.21 | 0.16 | 0.13 | 0.08 | 0.04 | 0.09 | 1.57 | 1.62 | 1.70 | -0.06 | -0.05 | 0.03 | 0.949 | 0.858 | 156.51 | 16.3 |
| 18.5 | 0.09 | 0.00 | -0.04 | 0.01 | -0.05 | 0.01 | 1.50 | 1.54 | 1.46 | -0.07 | 0.00 | -0.02 | 0.872 | 0.861 | 161.37 | 17.9 |
| 19.0 | 0.09 | 0.04 | 0.14 | 0.06 | -0.02 | -0.06 | 1.35 | 1.40 | 1.30 | -0.04 | -0.02 | -0.06 | 0.850 | 0.795 | 153.18 | 16.2 |
| 19.5 | 0.13 | 0.04 | 0.23 | 0.07 | -0.03 | 0.03 | 1.28 | 1.21 | 1.28 | -0.06 | -0.02 | -0.03 | 0.836 | 0.753 | 148.79 | 15.1 |
| 20.0 | 0.08 | 0.10 | 0.24 | 0.08 | 0.00 | -0.01 | 1.23 | 1.28 | 1.35 | -0.05 | -0.05 | -0.13 | 0.848 | 0.760 | 154.03 | 15.2 |
| 20.5 | 0.09 | 0.03 | 0.09 | 0.06 | 0.07 | 0.11 | 1.15 | 1.32 | 1.37 | -0.11 | -0.09 | -0.04 | 0.822 | 0.779 | 161.87 | 16.2 |
| 21.0 | 0.10 | 0.12 | 0.01 | 0.15 | 0.03 | 0.05 | 1.18 | 1.15 | 1.35 | -0.12 | -0.02 | -0.01 | 0.809 | 0.758 | 161.43 | 15.9 |
| 21.5 | 0.09 | 0.03 | -0.01 | 0.10 | 0.06 | 0.10 | 1.10 | 1.16 | 1.15 | -0.06 | -0.06 | 0.01 | 0.766 | 0.741 | 161.54 | 16.5 |
| 22.0 | 0.07 | -0.01 | 0.02 | 0.14 | 0.05 | 0.04 | 1.02 | 1.12 | 1.18 | 0.01 | 0.02 | 0.00 | 0.754 | 0.736 | 164.11 | 16.8 |
| 22.5 | 0.12 | 0.03 | -0.06 | 0.11 | 0.07 | 0.04 | 0.92 | 0.99 | 1.06 | 0.01 | -0.02 | 0.04 | 0.713 | 0.694 | 158.35 | 16.7 |
| 23.0 | 0.07 | 0.00 | -0.05 | 0.10 | 0.05 | 0.05 | 1.00 | 1.03 | 1.02 | 0.06 | 0.03 | 0.05 | 0.715 | 0.711 | 165.82 | 17.3 |
| 23.5 | 0.07 | -0.04 | -0.09 | 0.05 | 0.06 | -0.01 | 0.90 | 0.88 | 0.89 | 0.08 | 0.05 | 0.05 | 0.659 | 0.675 | 160.69 | 18.1 |
| 24.0 | 0.00 | -0.15 | -0.08 | 0.06 | 0.05 | 0.01 | 0.87 | 0.84 | 0.82 | 0.05 | 0.06 | 0.02 | 0.622 | 0.678 | 164.89 | 19.8 |

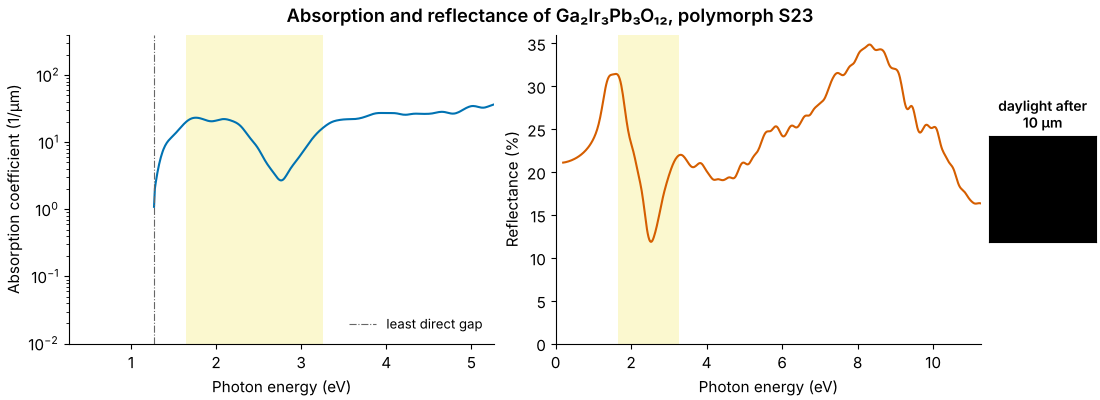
The absorption coefficient of the mean permittivity (left), and the reflectance face on as a mean over polarisations, smoothed by 0.05 eV (middle), moved up by 0.90 eV to HSE06's gap. Yellow marks the visible range. The square is the colour of daylight after 10 µm of the crystal, with no loss to reflection.

Daylight that has passed 10 µm of the crystal has the CIELAB coordinates L* 0, a* 0, b* 0, which is black. With no shift it has L* 0, a* 0, b* 0, which is black. Daylight and the eye are the CIE's standards, D65 and the observer of 1931.

These are the most prominent peaks of the mean ε₂ between bands below 11 eV, after smoothing by 0.1 eV. The shares are those of the transitions within 0.25 eV of each, by the shells on which they start and end.

| Energy (eV) | ε₂ | Largest shares |
| --- | --- | --- |
| 1.68 | 6.82 | Ir d → Ir d 40%, O p → Ir d 21% and Ir d → O p 16% |
| 7.36 | 7.07 | O p → Ir d 29%, O p → O p 18% and O p → Pb p 14% |

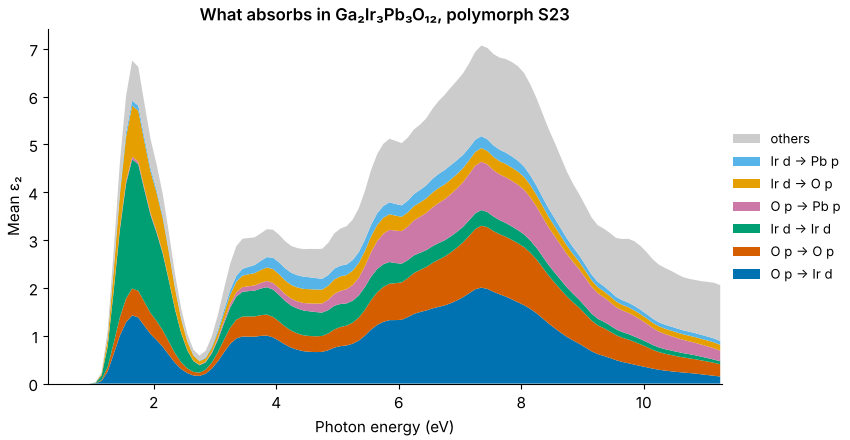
The mean ε₂, moved up by 0.90 eV to HSE06's gap, smoothed by 0.1 eV and split by the shells on which its transitions start and end. The shares are those at the coarser mesh's points, by the states' weights in the atoms' spheres.

#### Energy loss and films

A fast electron loses energy in proportion to −Im(1/ε), which peaks at a plasmon, where ε₁ passes through zero. A peak at which ε₁ stays far from zero comes from transitions between bands, and the main plasmon can lie above the range shown. Local fields, which are left out, move such peaks, and transitions above 30 eV count here only by their static part. The curve is highest near the end of its range, and isn't reliable there, since local fields can damp such a rise strongly and the calculated bands are running out.

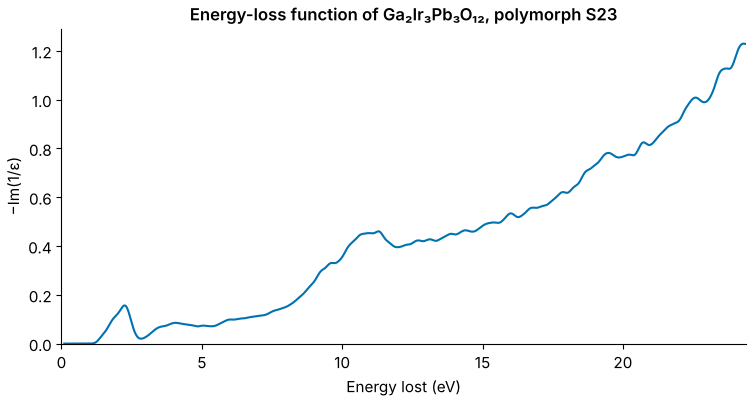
The loss function of the mean permittivity, as fast electrons would see it at small angles, moved up by 0.90 eV to HSE06's gap, smoothed by 0.1 eV.

| Peak (eV) | −Im(1/ε) | ε₁ there | ε₂ there |
| --- | --- | --- | --- |
| 2.24 | 0.16 | 2.94 | 3.27 |

A free-standing film of thickness d passes the share |(1 − r²) e^(iδ) / (1 − r² e^(2iδ))|² of the light, with r = (√ε − 1)/(√ε + 1) and δ = 2π √ε d/λ. The table gives it in %, for the mean permittivity.

| Wavelength (nm) | 50 nm | 200 nm | 1000 nm |
| --- | --- | --- | --- |
| 193 | 1.9 | 0.0 | 0.0 |
| 248 | 12.7 | 0.1 | 0.0 |
| 355 | 22.7 | 0.9 | 0.0 |
| 405 | 36.6 | 10.8 | 0.0 |
| 486 | 50.2 | 23.1 | 0.2 |
| 589 | 21.8 | 0.9 | 0.0 |
| 656 | 20.5 | 1.0 | 0.0 |
| 1064 | 44.5 | 65.4 | 76.3 |
| 1550 | 69.0 | 53.7 | 45.0 |
| 2500 | 86.0 | 42.2 | 67.7 |

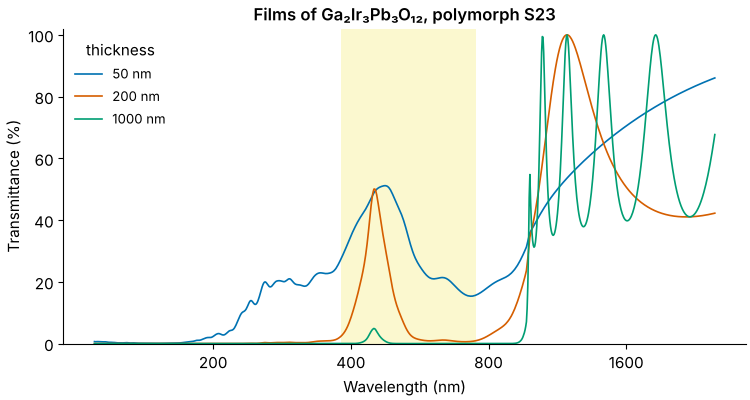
The transmittance of free-standing films of fine grains, with their interference fringes, moved up by 0.90 eV to HSE06's gap. Yellow marks the visible range.

#### Refractive index

Under the gap the principal indices are the roots of the tensor's eigenvalues, and the birefringence is the greatest less the least. The lattice's part, which lowers the index in the infrared, is left out.

| Wavelength (nm) | Least | Middle | Greatest | Mean | Birefringence |
| --- | --- | --- | --- | --- | --- |
| 1064 | 2.626 | 3.040 | 3.622 | 3.096 | 0.995 |
| 1550 | 2.497 | 2.799 | 3.149 | 2.815 | 0.652 |
| 2500 | 2.455 | 2.726 | 3.028 | 2.736 | 0.573 |
| 5000 | 2.438 | 2.698 | 2.983 | 2.706 | 0.545 |

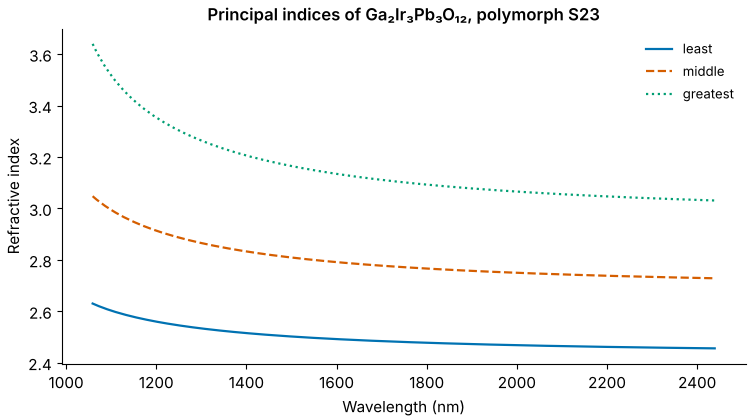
The three principal refractive indices where the crystal doesn't absorb by direct transitions, moved up by 0.90 eV to HSE06's gap. The lattice's part is left out.

Up to 0.95 eV the mean permittivity fits Sellmeier's form n² = 5.1876 + 2.1367 λ²/(λ² − 0.57436), with λ in µm, and misses by 8.7e-04 as a root mean square. From it come the group index, n − λ dn/dλ, and the dispersion of the group velocity, λ³/(2πc²) d²n/dλ². The lattice's part, which turns the dispersion negative in the infrared, is left out.

| Wavelength (nm) | Index | Group index | Dispersion (fs²/mm) |
| --- | --- | --- | --- |
| 1550 | 2.828 | 3.140 | 3551 |
| 2500 | 2.746 | 2.833 | 1295 |

#### As a solar absorber

A film of thickness d with a mirror behind it absorbs the share 1 − exp(−2αd) of each energy in the standard spectrum AM1.5G (ASTM G173, 1000 W/m²), which gives its short-circuit current J. Its dark current is taken as the emission of a perfect absorber with its gap of 1.2485 eV, without spin–orbit coupling, at 300 K: J₀ = 2πq (kT)³ (x² + 2x + 2) exp(−x)/(h³c²) = 7.06e-16 mA/cm², with q the electron's charge and x the gap over kT. So a weak edge lowers the current, and isn't allowed to raise the open-circuit voltage, V = kT ln(J/J₀ + 1)/q. The efficiency is the greatest power on the diode's curve, J × V × the fill factor, over the sunlight's. All the sunlight above the gap would give 37.7 mA/cm² and 33.0%, which is Shockley and Queisser's limit. Defects, reflection and transport are left out.

| Thickness (nm) | J (mA/cm²) | Share of the light above the gap (%) | V (V) | Fill factor | Efficiency (%) |
| --- | --- | --- | --- | --- | --- |
| 50 | 26.16 | 69 | 0.986 | 0.881 | 22.7 |
| 100 | 32.07 | 85 | 0.992 | 0.881 | 28.0 |
| 200 | 35.05 | 93 | 0.994 | 0.882 | 30.7 |
| 500 | 36.46 | 97 | 0.995 | 0.882 | 32.0 |
| 1000 | 36.69 | 97 | 0.995 | 0.882 | 32.2 |
| 2000 | 36.72 | 98 | 0.995 | 0.882 | 32.2 |
| 5000 | 36.72 | 98 | 0.995 | 0.882 | 32.2 |

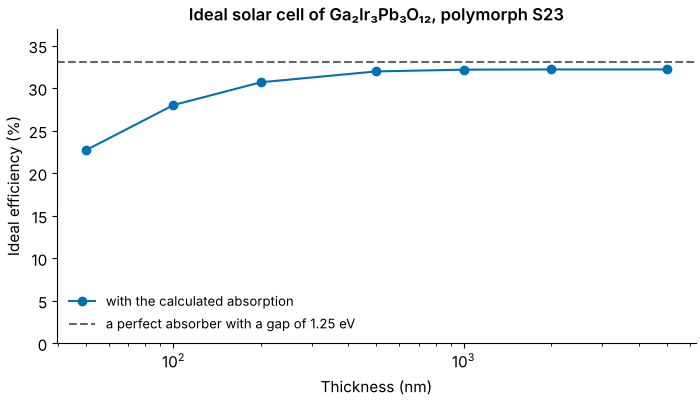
An ideal solar cell's efficiency against the film's thickness, with two passes of the light and a perfect absorber's dark current.

#### Error bars

Each value was found again from the coarser mesh's spectrum, and with the gap raised by its own error bar. Its error bar is the root of the sum of the two changes' squares. That covers the sampling of the Brillouin zone alone. The last column has each value with r²SCAN+rVV10's own gap, and so shows how much it hangs on the functional. Neither covers excitons, local fields or the lattice's motion.

|  | Finer mesh | Coarser mesh | Gap raised by its error bar | ± | With no shift |
| --- | --- | --- | --- | --- | --- |
| Mean electronic permittivity after the shift | 7.323 | 8.002 | 7.319 | 0.679 | 10.306 |
| Least principal permittivity | 5.920 | 6.408 | 5.918 | 0.488 | 7.502 |
| Greatest principal permittivity | 8.816 | 9.757 | 8.810 | 0.941 | 13.459 |
| Mean index at 1064 nm | 3.0959 | 3.5290 | 3.0918 | 0.4331 | – |
| Birefringence at 1064 nm without local fields | 0.9954 | 1.7178 | 0.9898 | 0.7225 | – |
| Energy at which absorption first reaches 1 per µm (eV) | 1.271 | 1.271 | 1.273 | 0.002 | 0.410 |
| Absorption 0.5 eV above the least direct gap (1/µm) | 23.17 | 32.33 | 23.21 | 9.16 | 10.82 |
| Absorption 1 eV above the least direct gap (1/µm) | 18.23 | 16.21 | 18.26 | 2.02 | 10.14 |
| Ideal solar efficiency of a 500 nm film (%) | 31.97 | 32.18 | 31.94 | 0.21 | 7.06 |
| Ideal solar efficiency of a 2 µm film (%) | 32.20 | 32.21 | 32.14 | 0.07 | 7.25 |
| Solar limit of a perfect absorber with the same gap (%) | 33.05 | 33.05 | 33.03 | 0.02 | 7.31 |
| Reflectance at 589 nm (%) | 21.59 | 22.18 | 21.64 | 0.59 | 21.01 |

The error bar of HSE06's gaps is the 0.0021 eV between its two meshes, and covers the mesh alone.

#### Limits

The shift rests on HSE06. Another hybrid can give another gap, which the error bars don't cover.

Local fields differ between the axes, so they can change the birefringence by far more than its error bar here. A self-consistent response to a field includes them, and this spectrum doesn't.

Gaussians at a few k-points give the absorption just above the edge as separate bumps, and what they spill under the least direct gap is cut from ε₂ but kept in ε₁. So the onset and any thin film's efficiency are rough.

Transitions within an open shell (d–d or f–f), which are weak but can set a crystal's colour, aren't described by independent electrons. Nor are the multiplets and the pull of a hole left in such a shell, so an edge that starts on one is rough.



Further known sources of error: the limited number of empty bands.

## Carrier masses and polarons of Ga2Ir3Pb3O12 (S23)

The bands are VASP's, in r²SCAN, with a Hubbard U where the polymorph has one.

The values are those of state S23, which stands for the polymorph.

### The bands

The cell, in Å, is the one relaxed in r²SCAN+rVV10, with 40 atoms. Tensors below are in its Cartesian frame, directions in square brackets are the nearest short multiples of its vectors, within 8°, and k-points are fractions of its reciprocal vectors.

```
    7.1609    -0.0362    -0.0331
    3.1164     6.9785    -0.0162
    2.5123     0.5332    11.2024
```

The density was found in r²SCAN without spin–orbit coupling, in VASP 6.6.1 (patched build r10), with plane waves to 500 eV on a 4×4×3 mesh. rVV10, which serves the forces, is left out. No Hubbard term is added. The moments were started opposed, as in the lowest of the calculated orders that fit this cell (by our DFT code's r²SCAN), and the cell ended with 0.0 μB. That state is kept at every temperature.

VASP printed these iterations, with the energy, its change and the residuals:

```
       N       E                     dE             d eps       ncg     rms          rms(c)
DAV:   1     0.936667955347E+04    0.93667E+04   -0.17598E+05 29640   0.255E+03
DAV:   2     0.168900919891E+04   -0.76777E+04   -0.71869E+04 30232   0.101E+03
DAV:   3    -0.572363484153E+03   -0.22614E+04   -0.21231E+04 29440   0.583E+02
DAV:   4    -0.105952314690E+04   -0.48716E+03   -0.46524E+03 43852   0.323E+02
DAV:   5    -0.110245837525E+04   -0.42935E+02   -0.39548E+02 44136   0.919E+01
DAV:   6    -0.110651647562E+04   -0.40581E+01   -0.37731E+01 46184   0.262E+01    0.144E+02
DAV:   7    -0.898371763652E+03    0.20814E+03   -0.12717E+02 41008   0.439E+01    0.111E+02
DAV:   8    -0.892897213190E+03    0.54746E+01   -0.75119E+01 46128   0.310E+01    0.796E+01
DAV:   9    -0.893963229681E+03   -0.10660E+01   -0.79883E+00 43536   0.123E+01    0.419E+01
DAV:  10    -0.893223522950E+03    0.73971E+00   -0.31362E+00 41872   0.985E+00    0.105E+01
DAV:  11    -0.893053899447E+03    0.16962E+00   -0.10710E+00 44504   0.493E+00    0.493E+00
DAV:  12    -0.893057227098E+03   -0.33277E-02   -0.16348E-01 43960   0.145E+00    0.283E+00
DAV:  13    -0.893054598298E+03    0.26288E-02   -0.28071E-02 42496   0.903E-01    0.231E+00
DAV:  14    -0.893057522019E+03   -0.29237E-02   -0.12424E-02 43160   0.434E-01    0.120E+00
DAV:  15    -0.893057214319E+03    0.30770E-03   -0.69683E-03 42480   0.469E-01    0.655E-01
DAV:  16    -0.893056999311E+03    0.21501E-03   -0.26970E-03 37944   0.167E-01    0.480E-01
DAV:  17    -0.893056339746E+03    0.65956E-03   -0.16264E-03 33896   0.223E-01    0.357E-01
DAV:  18    -0.893055999326E+03    0.34042E-03   -0.59633E-04 28752   0.982E-02    0.156E-01
DAV:  19    -0.893055821947E+03    0.17738E-03   -0.11972E-04 18136   0.719E-02    0.817E-02
DAV:  20    -0.893055754841E+03    0.67106E-04   -0.10151E-04 17616   0.614E-02    0.323E-02
DAV:  21    -0.893055725241E+03    0.29600E-04   -0.70196E-05 16816   0.564E-02    0.188E-02
DAV:  22    -0.893055732915E+03   -0.76735E-05   -0.48447E-05 16408   0.427E-02
   1 F= -.89305573E+03 E0= -.89305573E+03  d E =-.621078E-11  mag=    -0.0000
```

Transport needs the bands' slopes within a few kT of each edge, which a uniform mesh smooths over where a valley is narrow. So the levels were found on a 6×6×4 mesh, and its spacing was then halved, up to three times, wherever a band bends sharply near an edge. That gave 150 distinct k-points, 76 of them on the uniform mesh. 28 valence and 6 conduction levels come within 1.2 eV of the edges, and BoltzTraP2 fitted each by a Fourier series that reaches 83 Å in real space.

These are the levels in eV that VASP returned at those k-points, beginning with the nearest to either edge. V1 is the highest valence level and C1 the lowest conduction level.

| k | V3 | V2 | V1 | C1 | C2 | C3 |
| --- | --- | --- | --- | --- | --- | --- |
| (0.5, 0.5, 0.5) | 4.5102 | 4.5864 | 4.5864 | 5.1529 | 5.1529 | 5.2380 |
| (0.333, −0.083, −0.25) | 4.5967 | 4.8035 | 4.8035 | 5.2172 | 5.2172 | 5.4391 |
| (0.333, −0.167, −0.25) | 4.5824 | 4.8031 | 4.8031 | 5.2183 | 5.2183 | 5.4151 |
| (0.25, −0.167, −0.375) | 4.5720 | 4.8015 | 4.8015 | 5.2575 | 5.2575 | 5.4478 |
| (0.417, −0.083, −0.125) | 4.6164 | 4.7997 | 4.7997 | 5.1833 | 5.1833 | 5.4165 |
| (0.5, 0, 0) | 4.6288 | 4.7965 | 4.7965 | 5.1701 | 5.1701 | 5.4165 |
| (0.25, −0.25, −0.375) | 4.5453 | 4.7946 | 4.7946 | 5.2584 | 5.2584 | 5.4075 |
| (0.25, −0.167, −0.25) | 4.5789 | 4.7940 | 4.7940 | 5.2627 | 5.2627 | 5.4260 |
| (0.333, −0.167, −0.375) | 4.5705 | 4.7923 | 4.7923 | 5.2177 | 5.2177 | 5.4210 |
| (0.417, −0.083, −0.25) | 4.6080 | 4.7920 | 4.7920 | 5.1863 | 5.1863 | 5.4174 |
| (0.333, 0.5, 0.5) | 4.5546 | 4.5966 | 4.5966 | 5.1688 | 5.1688 | 5.2856 |
| (0.333, 0, −0.25) | 4.5939 | 4.7896 | 4.7896 | 5.2190 | 5.2190 | 5.4479 |
| (0.333, −0.083, −0.125) | 4.6039 | 4.7885 | 4.7885 | 5.2179 | 5.2179 | 5.4250 |
| (0.25, −0.25, −0.25) | 4.5544 | 4.7872 | 4.7872 | 5.2682 | 5.2682 | 5.3768 |
| (0.333, −0.167, −0.125) | 4.5916 | 4.7864 | 4.7864 | 5.2220 | 5.2220 | 5.3973 |
| (0.417, −0.167, −0.125) | 4.5969 | 4.7852 | 4.7852 | 5.1870 | 5.1870 | 5.3948 |
| (0.5, 0.5, 0.25) | 4.5137 | 4.6006 | 4.6006 | 5.1760 | 5.1760 | 5.2316 |
| (0.167, −0.167, 0.5) | 4.5913 | 4.7820 | 4.7820 | 5.2890 | 5.2890 | 5.4620 |
| (0.5, 0.167, 0.25) | 4.5762 | 4.7330 | 4.7330 | 5.1772 | 5.1772 | 5.3830 |
| (0.333, −0.25, −0.25) | 4.5543 | 4.7816 | 4.7816 | 5.2247 | 5.2247 | 5.3711 |
| (0.417, −0.167, −0.25) | 4.5853 | 4.7808 | 4.7808 | 5.1861 | 5.1861 | 5.3972 |
| (0.5, 0.167, 0) | 4.5965 | 4.7621 | 4.7621 | 5.1781 | 5.1781 | 5.3965 |
| (0.25, 0, −0.375) | 4.5847 | 4.7798 | 4.7798 | 5.2600 | 5.2600 | 5.4642 |
| (0.5, 0.333, 0.5) | 4.5231 | 4.6291 | 4.6291 | 5.1792 | 5.1792 | 5.2929 |
| (0.333, 0.5, 0.25) | 4.5419 | 4.5904 | 4.5904 | 5.1802 | 5.1802 | 5.2879 |
| (0.167, −0.083, 0.5) | 4.5991 | 4.7784 | 4.7784 | 5.2933 | 5.2933 | 5.4697 |
| (0.5, 0, 0.25) | 4.6174 | 4.7562 | 4.7562 | 5.1818 | 5.1818 | 5.4060 |
| (0.333, −0.25, −0.375) | 4.5403 | 4.7745 | 4.7745 | 5.2192 | 5.2192 | 5.3846 |
| (0.5, 0.167, 0.5) | 4.5633 | 4.6912 | 4.6912 | 5.1854 | 5.1854 | 5.3731 |
| (0.333, 0.5, −0.25) | 4.5805 | 4.6123 | 4.6123 | 5.1873 | 5.1873 | 5.2783 |
| (0.5, 0.167, −0.25) | 4.5885 | 4.7267 | 4.7267 | 5.1881 | 5.1881 | 5.3838 |
| (0.5, 0.333, 0.25) | 4.5321 | 4.6436 | 4.6436 | 5.1884 | 5.1884 | 5.2954 |
| (0.167, 0, 0.5) | 4.5867 | 4.7702 | 4.7702 | 5.2991 | 5.2991 | 5.4671 |
| (0.5, 0.333, −0.25) | 4.5302 | 4.6621 | 4.6621 | 5.1892 | 5.1892 | 5.3039 |
| (0.5, 0, 0.5) | 4.6051 | 4.7094 | 4.7094 | 5.1900 | 5.1900 | 5.3980 |
| (0.167, −0.333, 0.5) | 4.5232 | 4.7686 | 4.7686 | 5.2670 | 5.2670 | 5.3926 |
| (0.25, 0, 0.5) | 4.5913 | 4.7682 | 4.7682 | 5.2552 | 5.2552 | 5.4436 |
| (0.25, 0.5, 0.125) | 4.5645 | 4.5989 | 4.5989 | 5.1914 | 5.1914 | 5.3336 |
| (0.083, 0, 0.5) | 4.5595 | 4.7673 | 4.7673 | 5.3382 | 5.3382 | 5.4852 |
| (0, 0.5, 0) | 4.5997 | 4.6056 | 4.6056 | 5.1926 | 5.1926 | 5.3857 |
| (0.083, −0.083, 0.5) | 4.5895 | 4.7660 | 4.7660 | 5.3309 | 5.3309 | 5.4843 |
| (0.083, 0.5, 0) | 4.5963 | 4.6029 | 4.6029 | 5.1931 | 5.1931 | 5.3814 |
| (0, 0, 0.5) | 4.5317 | 4.7657 | 4.7657 | 5.3545 | 5.3545 | 5.4919 |
| (0.167, 0.5, 0.125) | 4.5551 | 4.6268 | 4.6268 | 5.1940 | 5.1940 | 5.3670 |
| (0.5, 0.5, 0.125) | 4.5207 | 4.6109 | 4.6109 | 5.1940 | 5.1940 | 5.2259 |
| (0.167, 0.5, 0) | 4.5906 | 4.5969 | 4.5969 | 5.1941 | 5.1941 | 5.3657 |
| (0.5, 0.417, −0.125) | 4.5236 | 4.6347 | 4.6347 | 5.1944 | 5.1944 | 5.2529 |
| (0.167, 0, −0.375) | 4.5792 | 4.7640 | 4.7640 | 5.3061 | 5.3061 | 5.4817 |
| (0.25, 0.5, 0) | 4.5812 | 4.5989 | 4.5989 | 5.1955 | 5.1955 | 5.3312 |
| (0.25, 0.5, −0.25) | 4.5793 | 4.6428 | 4.6428 | 5.1957 | 5.1957 | 5.3241 |
| (0.5, 0.333, 0) | 4.5448 | 4.6759 | 4.6759 | 5.1958 | 5.1958 | 5.3101 |
| (0.417, 0.5, −0.125) | 4.5432 | 4.6133 | 4.6133 | 5.1961 | 5.1961 | 5.2381 |
| (0.083, 0.5, 0.125) | 4.5486 | 4.6491 | 4.6491 | 5.1966 | 5.1966 | 5.3817 |
| (0.167, 0.5, 0.25) | 4.5295 | 4.6616 | 4.6616 | 5.1970 | 5.1970 | 5.3663 |
| (0.25, 0.5, −0.125) | 4.5846 | 4.6225 | 4.6225 | 5.1973 | 5.1973 | 5.3273 |
| (0, 0.5, 0.125) | 4.5512 | 4.6559 | 4.6559 | 5.1976 | 5.1976 | 5.3849 |
| (0.083, 0.5, −0.125) | 4.5617 | 4.6488 | 4.6488 | 5.1977 | 5.1977 | 5.3795 |
| (0.167, 0.5, −0.125) | 4.5754 | 4.6353 | 4.6353 | 5.1977 | 5.1977 | 5.3624 |
| (0.25, 0.083, −0.375) | 4.5706 | 4.7610 | 4.7610 | 5.2657 | 5.2657 | 5.4497 |
| (0.333, 0.5, 0) | 4.5664 | 4.6041 | 4.6041 | 5.1980 | 5.1980 | 5.2816 |
| (0.083, −0.083, 0.375) | 4.5912 | 4.7578 | 4.7578 | 5.3271 | 5.3271 | 5.4569 |
| (0, 0.083, 0.5) | 4.5523 | 4.7577 | 4.7577 | 5.3529 | 5.3529 | 5.4852 |
| (0.417, 0.5, 0) | 4.5384 | 4.6115 | 4.6115 | 5.2013 | 5.2013 | 5.2388 |
| (0.333, −0.167, 0.5) | 4.5653 | 4.7573 | 4.7573 | 5.2187 | 5.2187 | 5.4120 |
| (0.167, −0.167, −0.25) | 4.5845 | 4.7571 | 4.7571 | 5.3054 | 5.3054 | 5.4281 |
| (0.5, 0.417, 0) | 4.5300 | 4.6333 | 4.6333 | 5.2022 | 5.2022 | 5.2483 |
| (0.167, −0.083, 0.375) | 4.6050 | 4.7564 | 4.7564 | 5.2879 | 5.2879 | 5.4397 |
| (0.5, 0.5, 0) | 4.5249 | 4.6152 | 4.6152 | 5.2028 | 5.2028 | 5.2223 |
| (0.167, −0.333, −0.25) | 4.5272 | 4.7560 | 4.7560 | 5.2953 | 5.2953 | 5.3312 |
| (0.083, 0.083, 0.5) | 4.5290 | 4.7557 | 4.7557 | 5.3453 | 5.3453 | 5.4730 |
| (0.167, 0.5, −0.25) | 4.5608 | 4.6721 | 4.6721 | 5.2032 | 5.2032 | 5.3587 |
| (0.167, 0.083, −0.375) | 4.5488 | 4.7556 | 4.7556 | 5.3139 | 5.3139 | 5.4676 |
| (0, 0.083, −0.375) | 4.5579 | 4.7543 | 4.7543 | 5.3531 | 5.3531 | 5.4692 |
| (0.167, 0.083, 0.5) | 4.5586 | 4.7542 | 4.7542 | 5.3092 | 5.3092 | 5.4523 |
| (0.167, 0.5, 0.5) | 4.5168 | 4.7003 | 4.7004 | 5.2057 | 5.2057 | 5.3594 |
| (0.25, −0.417, 0.125) | 4.5689 | 4.6095 | 4.6095 | 5.2058 | 5.2058 | 5.3426 |
| (0.083, 0.083, −0.375) | 4.5218 | 4.7530 | 4.7530 | 5.3488 | 5.3488 | 5.4740 |
| (0.333, 0, 0.5) | 4.5888 | 4.7523 | 4.7523 | 5.2192 | 5.2192 | 5.4211 |
| (0.167, 0.5, −0.375) | 4.5410 | 4.6948 | 4.6948 | 5.2067 | 5.2067 | 5.3571 |
| (0.417, 0.417, −0.125) | 4.5259 | 4.6321 | 4.6321 | 5.2073 | 5.2073 | 5.2556 |
| (0.083, 0, −0.375) | 4.5491 | 4.7512 | 4.7512 | 5.3442 | 5.3442 | 5.4850 |
| (0.167, −0.417, 0.125) | 4.5675 | 4.6266 | 4.6266 | 5.2082 | 5.2082 | 5.3722 |
| (0.083, 0.5, −0.25) | 4.5357 | 4.6934 | 4.6934 | 5.2083 | 5.2083 | 5.3765 |
| (0, 0.5, 0.25) | 4.5122 | 4.7015 | 4.7015 | 5.2099 | 5.2099 | 5.3827 |
| (0.083, 0, 0.375) | 4.5657 | 4.7489 | 4.7489 | 5.3369 | 5.3369 | 5.4602 |
| (0.25, 0.083, 0.5) | 4.5777 | 4.7484 | 4.7484 | 5.2619 | 5.2619 | 5.4288 |
| (0, 0, 0.375) | 4.5360 | 4.7480 | 4.7480 | 5.3570 | 5.3570 | 5.4761 |
| (0.167, −0.417, 0) | 4.5732 | 4.6249 | 4.6249 | 5.2109 | 5.2109 | 5.3625 |
| (0.083, −0.417, 0.125) | 4.5740 | 4.6394 | 4.6394 | 5.2114 | 5.2114 | 5.3837 |
| (0.25, −0.417, 0) | 4.5591 | 4.6298 | 4.6298 | 5.2120 | 5.2120 | 5.3316 |
| (0.333, −0.167, 0) | 4.5950 | 4.7468 | 4.7468 | 5.2266 | 5.2266 | 5.3806 |
| (0.083, −0.417, 0) | 4.5819 | 4.6283 | 4.6283 | 5.2121 | 5.2121 | 5.3756 |
| (0.167, 0, 0.375) | 4.5914 | 4.7457 | 4.7457 | 5.2960 | 5.2960 | 5.4405 |
| (0.333, −0.333, 0.5) | 4.5191 | 4.7109 | 4.7109 | 5.2136 | 5.2136 | 5.3370 |
| (0.167, 0.417, −0.375) | 4.5968 | 4.6441 | 4.6441 | 5.2137 | 5.2137 | 5.3764 |
| (0.333, 0.333, 0.5) | 4.5234 | 4.6364 | 4.6364 | 5.2146 | 5.2146 | 5.3108 |
| (0.333, −0.333, 0.25) | 4.5617 | 4.6376 | 4.6376 | 5.2146 | 5.2146 | 5.3359 |
| (0, 0.417, 0) | 4.5816 | 4.6309 | 4.6309 | 5.2155 | 5.2155 | 5.3782 |
| (0, 0.417, −0.125) | 4.5872 | 4.6393 | 4.6393 | 5.2159 | 5.2159 | 5.3843 |
| (0.417, 0.417, 0) | 4.5300 | 4.6194 | 4.6194 | 5.2161 | 5.2161 | 5.2514 |
| (0, 0.5, 0.5) | 4.5014 | 4.7416 | 4.7416 | 5.2277 | 5.2277 | 5.3788 |
| (0.333, 0, 0) | 4.6025 | 4.7405 | 4.7405 | 5.2194 | 5.2194 | 5.4208 |
| (0.083, 0.5, −0.375) | 4.5195 | 4.7221 | 4.7221 | 5.2184 | 5.2184 | 5.3741 |
| (0.083, 0.417, 0) | 4.5774 | 4.6261 | 4.6261 | 5.2191 | 5.2191 | 5.3755 |
| (0.333, 0, 0.25) | 4.6065 | 4.6875 | 4.6875 | 5.2192 | 5.2192 | 5.3992 |
| (0.167, 0.417, −0.25) | 4.6047 | 4.6372 | 4.6372 | 5.2205 | 5.2205 | 5.3695 |
| (0.333, 0.167, −0.25) | 4.5577 | 4.7383 | 4.7383 | 5.2302 | 5.2302 | 5.4181 |
| (0.083, 0.417, −0.125) | 4.5979 | 4.6301 | 4.6301 | 5.2208 | 5.2208 | 5.3788 |
| (0, 0.167, 0.5) | 4.5877 | 4.7367 | 4.7367 | 5.3423 | 5.3423 | 5.4692 |
| (0.167, 0.417, 0) | 4.5751 | 4.6153 | 4.6153 | 5.2222 | 5.2222 | 5.3619 |
| (0.333, −0.333, −0.25) | 4.5296 | 4.7365 | 4.7365 | 5.2356 | 5.2356 | 5.3064 |
| (0.167, −0.417, −0.125) | 4.5352 | 4.6785 | 4.6785 | 5.2230 | 5.2230 | 5.3498 |
| (0.25, −0.417, −0.125) | 4.5438 | 4.6722 | 4.6722 | 5.2232 | 5.2232 | 5.3166 |
| (0.083, 0.417, −0.25) | 4.5890 | 4.6663 | 4.6663 | 5.2233 | 5.2233 | 5.3863 |
| (0.333, −0.167, 0.25) | 4.5954 | 4.6735 | 4.6735 | 5.2241 | 5.2241 | 5.3821 |
| (0.167, 0.417, −0.125) | 4.5952 | 4.6246 | 4.6246 | 5.2241 | 5.2241 | 5.3631 |
| (0.083, 0.417, −0.375) | 4.5733 | 4.6924 | 4.6924 | 5.2251 | 5.2251 | 5.3935 |
| (0.333, 0.167, 0.5) | 4.5610 | 4.7093 | 4.7093 | 5.2262 | 5.2262 | 5.3827 |
| (0.333, 0.167, 0.25) | 4.5613 | 4.6528 | 4.6528 | 5.2284 | 5.2284 | 5.3815 |
| (0.167, 0, −0.25) | 4.5728 | 4.7300 | 4.7300 | 5.3143 | 5.3143 | 5.4668 |
| (0.333, 0.333, 0.25) | 4.5269 | 4.5927 | 4.5927 | 5.2304 | 5.2304 | 5.3113 |
| (0.167, 0.167, 0.5) | 4.5228 | 4.7267 | 4.7267 | 5.3165 | 5.3165 | 5.4266 |
| (0.333, 0.167, 0) | 4.5617 | 4.6877 | 4.6877 | 5.2325 | 5.2325 | 5.4126 |
| (0.25, −0.417, −0.25) | 4.5313 | 4.7038 | 4.7038 | 5.2329 | 5.2329 | 5.3062 |
| (0, 0.333, 0.5) | 4.5771 | 4.7259 | 4.7259 | 5.2724 | 5.2724 | 5.4225 |
| (0.333, −0.333, 0) | 4.5481 | 4.6826 | 4.6826 | 5.2364 | 5.2364 | 5.3068 |
| (0.333, 0.333, −0.25) | 4.5215 | 4.6706 | 4.6706 | 5.2371 | 5.2371 | 5.3141 |
| (0.167, −0.417, −0.25) | 4.5160 | 4.7201 | 4.7201 | 5.2386 | 5.2386 | 5.3398 |
| (0, 0.167, −0.25) | 4.5826 | 4.7201 | 4.7201 | 5.3500 | 5.3500 | 5.4161 |
| (0.167, 0.167, −0.25) | 4.5193 | 4.7192 | 4.7192 | 5.3297 | 5.3297 | 5.4326 |
| (0.167, −0.333, 0.25) | 4.5515 | 4.6870 | 4.6870 | 5.2442 | 5.2442 | 5.3853 |
| (0.167, 0.333, 0.25) | 4.5665 | 4.5769 | 4.5769 | 5.2497 | 5.2497 | 5.3889 |
| (0.167, 0.333, 0.5) | 4.5718 | 4.6349 | 4.6349 | 5.2500 | 5.2500 | 5.3957 |
| (0.333, 0.333, 0) | 4.5345 | 4.6270 | 4.6270 | 5.2509 | 5.2509 | 5.3163 |
| (0.167, −0.167, 0.25) | 4.6122 | 4.7076 | 4.7076 | 5.2823 | 5.2823 | 5.4007 |
| (0, 0, 0.25) | 4.5427 | 4.7036 | 4.7036 | 5.3635 | 5.3635 | 5.4455 |
| (0.167, −0.333, 0) | 4.5653 | 4.6601 | 4.6601 | 5.2556 | 5.2556 | 5.3488 |
| (0.167, 0, 0.25) | 4.5937 | 4.6997 | 4.6997 | 5.2990 | 5.2990 | 5.4189 |
| (0, 0.333, 0.25) | 4.5356 | 4.6977 | 4.6977 | 5.2712 | 5.2712 | 5.3922 |
| (0, 0.333, 0) | 4.5753 | 4.6460 | 4.6460 | 5.2695 | 5.2695 | 5.3691 |
| (0, 0.333, −0.25) | 4.5989 | 4.6878 | 4.6878 | 5.2709 | 5.2709 | 5.3917 |
| (0.167, 0.333, −0.25) | 4.5713 | 4.6717 | 4.6717 | 5.2804 | 5.2804 | 5.3710 |
| (0.167, 0.333, 0) | 4.5618 | 4.6214 | 4.6214 | 5.2809 | 5.2809 | 5.3631 |
| (0.167, −0.167, 0) | 4.6013 | 4.6713 | 4.6713 | 5.3066 | 5.3066 | 5.3698 |
| (0, 0.167, 0.25) | 4.5853 | 4.6461 | 4.6461 | 5.3426 | 5.3426 | 5.4352 |
| (0.167, 0.167, 0.25) | 4.5292 | 4.6460 | 4.6460 | 5.3145 | 5.3145 | 5.4083 |
| (0.167, 0, 0) | 4.5852 | 4.6455 | 4.6455 | 5.3183 | 5.3183 | 5.4133 |
| (0, 0, 0) | 4.5427 | 4.6361 | 4.6361 | 5.3794 | 5.3794 | 5.4038 |
| (0.167, 0.167, 0) | 4.5365 | 4.6304 | 4.6304 | 5.3359 | 5.3359 | 5.4010 |
| (0, 0.167, 0) | 4.5800 | 4.6291 | 4.6291 | 5.3590 | 5.3590 | 5.3850 |

BoltzTraP2 returned 4.8058 eV for the valence band's top and 5.1530 eV for the conduction band's bottom. Their difference is a gap of 0.347 eV, against 0.206 eV in the run that relaxed the cell, which had rVV10 and other settings. The gap is left as it is, with no hybrid's correction.

A series can swing between its points, so 36 further k-points beside the edges were calculated and kept out of the fit:

| k | V1 calculated | V1 fitted | C1 calculated | C1 fitted |
| --- | --- | --- | --- | --- |
| (0.171, −0.012, 0.489) | 4.7710 | 4.7711 | 5.2950 | 5.2950 |
| (0.14, −0.009, −0.472) | 4.7706 | 4.7705 | 5.3132 | 5.3131 |
| (0.15, 0.032, 0.429) | 4.7543 | 4.7542 | 5.3094 | 5.3093 |
| (0.099, 0.059, −0.443) | 4.7621 | 4.7622 | 5.3397 | 5.3398 |
| (0.171, −0.178, 0.489) | 4.7815 | 4.7811 | 5.2856 | 5.2855 |
| (0.14, −0.175, −0.472) | 4.7777 | 4.7786 | 5.3008 | 5.3011 |
| (0.15, −0.135, 0.429) | 4.7705 | 4.7705 | 5.2941 | 5.2938 |
| (0.099, −0.108, −0.443) | 4.7609 | 4.7612 | 5.3259 | 5.3259 |
| (0.338, −0.012, −0.261) | 4.7930 | 4.7930 | 5.2164 | 5.2166 |
| (0.307, −0.009, −0.222) | 4.7832 | 4.7832 | 5.2322 | 5.2319 |
| (0.317, 0.032, −0.321) | 4.7801 | 4.7797 | 5.2278 | 5.2275 |
| (0.265, 0.059, −0.193) | 4.7436 | 4.7423 | 5.2611 | 5.2603 |
| (0.338, 0.488, 0.489) | 4.5882 | 4.5908 | 5.1666 | 5.1677 |
| (0.307, 0.491, −0.472) | 4.6056 | 4.6054 | 5.1733 | 5.1747 |
| (0.317, −0.468, 0.429) | 4.6231 | 4.6144 | 5.1788 | 5.1757 |
| (0.265, −0.441, −0.443) | 4.6906 | 4.6843 | 5.2082 | 5.2042 |
| (0.338, −0.178, −0.261) | 4.8011 | 4.8010 | 5.2163 | 5.2160 |
| (0.307, −0.175, −0.222) | 4.8001 | 4.7999 | 5.2329 | 5.2326 |
| (0.317, −0.135, −0.321) | 4.8043 | 4.8042 | 5.2250 | 5.2251 |
| (0.265, −0.108, −0.193) | 4.7820 | 4.7814 | 5.2548 | 5.2546 |
| (−0.495, −0.012, −0.011) | 4.7960 | 4.7960 | 5.1702 | 5.1701 |
| (0.474, −0.009, 0.028) | 4.7926 | 4.7926 | 5.1722 | 5.1720 |
| (0.484, 0.032, −0.071) | 4.7925 | 4.7926 | 5.1725 | 5.1725 |
| (0.432, 0.059, 0.057) | 4.7656 | 4.7656 | 5.1812 | 5.1794 |
| (−0.495, 0.155, 0.239) | 4.7424 | 4.7425 | 5.1765 | 5.1760 |
| (0.474, 0.158, 0.278) | 4.7131 | 4.7134 | 5.1802 | 5.1797 |
| (0.484, 0.199, 0.179) | 4.7231 | 4.7226 | 5.1789 | 5.1804 |
| (0.432, 0.226, 0.307) | 4.6595 | 4.6605 | 5.1914 | 5.1937 |
| (−0.495, 0.488, 0.239) | 4.6004 | 4.6006 | 5.1788 | 5.1779 |
| (0.474, 0.491, 0.278) | 4.5947 | 4.5946 | 5.1723 | 5.1724 |
| (0.484, −0.468, 0.179) | 4.6125 | 4.6121 | 5.1853 | 5.1857 |
| (0.432, −0.441, 0.307) | 4.6046 | 4.6037 | 5.1739 | 5.1709 |
| (−0.495, 0.488, 0.489) | 4.5866 | 4.5866 | 5.1534 | 5.1532 |
| (0.474, 0.491, −0.472) | 4.5872 | 4.5870 | 5.1537 | 5.1541 |
| (0.484, −0.468, 0.429) | 4.5912 | 4.5907 | 5.1572 | 5.1567 |
| (0.432, −0.441, −0.443) | 4.5955 | 4.5976 | 5.1679 | 5.1627 |

Over all the bands, weighted by how near each level is to its edge, the root mean square miss is 1.6 meV, or 6% of kT at 300 K. The series overshoots the calculated edges by 2 meV at most.

### Valleys and band edges

A valley is a minimum of a band's distance from the gap. Minima with a barrier of under 15 meV between them count as one valley, which is placed at a point of symmetry if it holds one, and its depth is that of its lowest point. These lie within 0.3 eV of their edge. Copies are those that symmetry makes, less any that are joined in that way, and more copies or bands hold more carriers at the same energy. Each band here holds one electron to a cell, since the two spins are counted apart.

| Carriers | k | Depth (eV) | Copies | Bands |
| --- | --- | --- | --- | --- |
| holes | (0.5, 0, 0) | 0.000 | 1 | 2 |
| holes | (0.5, 0, 0) | 0.177 | 1 | 2 |
| holes | (0.5, 0, 0) | 0.245 | 1 | 2 |
| holes | (0.5, 0, 0.5) | 0.285 | 1 | 2 |
| electrons | (0.5, 0.5, 0.5) | 0.000 | 1 | 2 |
| electrons | (0.5, 0.5, 0) | 0.069 | 1 | 2 |
| electrons | (0.5, 0.5, 0) | 0.265 | 1 | 2 |

The highest valence band is 0.23 eV wide among the calculated points, and the lowest conduction band 0.23 eV.

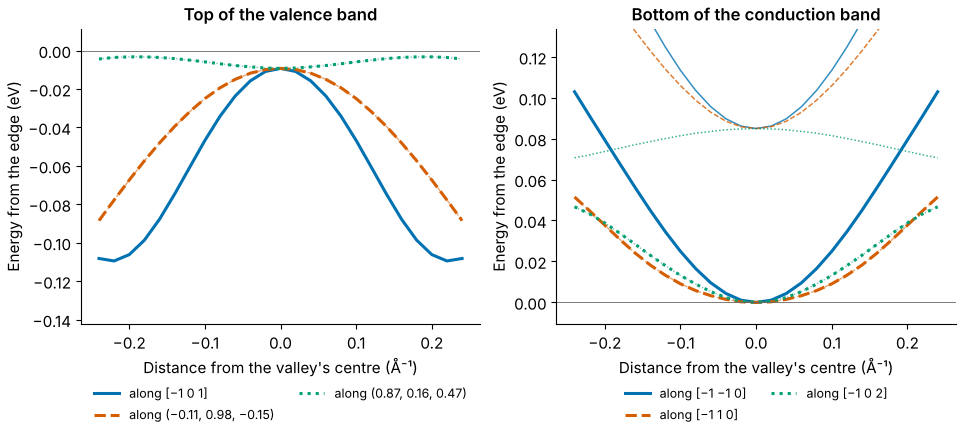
The interpolated bands of Ga2Ir3Pb3O12 (S23) near each edge, in r²SCAN, along the three principal axes of that side's conductivity. Thick lines are the band at the edge, and thin ones any of the next three that come into view. The two panels have their own scales.

The band at the holes' edge, in eV from that edge, through k = (0.5, 0, 0):

| Distance (Å⁻¹) | Along [−1 0 1] | Along (−0.11, 0.98, −0.15) | Along (0.87, 0.16, 0.47) |
| --- | --- | --- | --- |
| −0.24 | −0.1082 | −0.0885 | −0.0044 |
| −0.22 | −0.1095 | −0.0778 | −0.0036 |
| −0.20 | −0.1062 | −0.0674 | −0.0033 |
| −0.18 | −0.0987 | −0.0574 | −0.0033 |
| −0.16 | −0.0878 | −0.0481 | −0.0036 |
| −0.14 | −0.0747 | −0.0395 | −0.0042 |
| −0.12 | −0.0607 | −0.0318 | −0.0050 |
| −0.10 | −0.0468 | −0.0250 | −0.0059 |
| −0.08 | −0.0342 | −0.0194 | −0.0069 |
| −0.06 | −0.0237 | −0.0150 | −0.0078 |
| −0.04 | −0.0158 | −0.0118 | −0.0085 |
| −0.02 | −0.0109 | −0.0099 | −0.0091 |
| 0.00 | −0.0093 | −0.0093 | −0.0093 |
| 0.02 | −0.0109 | −0.0099 | −0.0091 |
| 0.04 | −0.0158 | −0.0118 | −0.0085 |
| 0.06 | −0.0237 | −0.0150 | −0.0078 |
| 0.08 | −0.0342 | −0.0194 | −0.0069 |
| 0.10 | −0.0468 | −0.0250 | −0.0059 |
| 0.12 | −0.0607 | −0.0318 | −0.0050 |
| 0.14 | −0.0747 | −0.0395 | −0.0042 |
| 0.16 | −0.0878 | −0.0481 | −0.0036 |
| 0.18 | −0.0987 | −0.0574 | −0.0033 |
| 0.20 | −0.1062 | −0.0674 | −0.0033 |
| 0.22 | −0.1095 | −0.0778 | −0.0036 |
| 0.24 | −0.1082 | −0.0885 | −0.0044 |

Its rise is its mean move away from the gap at ±0.04 Å⁻¹, and a parabola has m/mₑ = 3.81 eV Å² × k² over that rise. These masses are the fitted series' at this one point, and the next section's average over all the warm carriers.

| Along | Rise (meV) | Mass (mₑ) |
| --- | --- | --- |
| [−1 0 1] | 6.50 | 0.94 |
| (−0.11, 0.98, −0.15) | 2.50 | 2.4 |
| (0.87, 0.16, 0.47) | −0.80 | bends towards the gap |

The band at the electrons' edge, in eV from that edge, through k = (0.5, 0.5, 0.5):

| Distance (Å⁻¹) | Along [−1 −1 0] | Along [−1 1 0] | Along [−1 0 2] |
| --- | --- | --- | --- |
| −0.24 | 0.1030 | 0.0515 | 0.0467 |
| −0.22 | 0.0911 | 0.0447 | 0.0432 |
| −0.20 | 0.0794 | 0.0377 | 0.0388 |
| −0.18 | 0.0677 | 0.0307 | 0.0337 |
| −0.16 | 0.0562 | 0.0241 | 0.0284 |
| −0.14 | 0.0450 | 0.0182 | 0.0230 |
| −0.12 | 0.0345 | 0.0132 | 0.0179 |
| −0.10 | 0.0249 | 0.0090 | 0.0131 |
| −0.08 | 0.0165 | 0.0057 | 0.0089 |
| −0.06 | 0.0095 | 0.0032 | 0.0052 |
| −0.04 | 0.0043 | 0.0014 | 0.0023 |
| −0.02 | 0.0010 | 0.0002 | 0.0005 |
| 0.00 | −0.0001 | −0.0001 | −0.0001 |
| 0.02 | 0.0010 | 0.0002 | 0.0005 |
| 0.04 | 0.0043 | 0.0014 | 0.0023 |
| 0.06 | 0.0095 | 0.0032 | 0.0052 |
| 0.08 | 0.0165 | 0.0057 | 0.0089 |
| 0.10 | 0.0249 | 0.0090 | 0.0131 |
| 0.12 | 0.0345 | 0.0132 | 0.0179 |
| 0.14 | 0.0450 | 0.0182 | 0.0230 |
| 0.16 | 0.0562 | 0.0241 | 0.0284 |
| 0.18 | 0.0677 | 0.0307 | 0.0337 |
| 0.20 | 0.0794 | 0.0377 | 0.0388 |
| 0.22 | 0.0911 | 0.0447 | 0.0432 |
| 0.24 | 0.1030 | 0.0515 | 0.0467 |

Its rises and masses are found in the same way. A rise that is smaller than the fit's miss gives only a rough mass.

| Along | Rise (meV) | Mass (mₑ) |
| --- | --- | --- |
| [−1 −1 0] | 4.40 | 1.4 |
| [−1 1 0] | 1.50 | 4.1 |
| [−1 0 2] | 2.40 | 2.5 |

### Effective masses

The mass that counts for conduction averages over every valley and band that the carriers occupy. With one time τ between collisions, σ = ne²τ/m, so the calculated σ/τ and n give the tensor 1/m without any knowledge of τ.

For holes at 300 K, BoltzTraP2 returned these densities and conductivities, with σ/τ in 10¹⁶ S/(m s):

| Fermi level into the band (eV) | Holes per cm³ | xx | xy | xz | yy | yz | zz |
| --- | --- | --- | --- | --- | --- | --- | --- |
| −0.250 | 1.46×10¹⁶ | 0.0107 | −0.0018 | −0.0104 | 0.0123 | 0.0006 | 0.0236 |
| −0.230 | 3.17×10¹⁶ | 0.0231 | −0.0038 | −0.0226 | 0.0267 | 0.0012 | 0.0512 |
| −0.210 | 6.87×10¹⁶ | 0.0500 | −0.0082 | −0.0489 | 0.0579 | 0.0026 | 0.1109 |
| −0.190 | 1.49×10¹⁷ | 0.1085 | −0.0178 | −0.1061 | 0.1255 | 0.0056 | 0.2405 |
| −0.170 | 3.23×10¹⁷ | 0.2350 | −0.0386 | −0.2299 | 0.2721 | 0.0122 | 0.5211 |
| −0.150 | 6.99×10¹⁷ | 0.5090 | −0.0836 | −0.4979 | 0.5893 | 0.0265 | 1.1288 |
| −0.130 | 1.51×10¹⁸ | 1.1016 | −0.1809 | −1.0775 | 1.2757 | 0.0572 | 2.4434 |
| −0.110 | 3.27×10¹⁸ | 2.3795 | −0.3906 | −2.3274 | 2.7570 | 0.1232 | 5.2803 |
| −0.090 | 7.05×10¹⁸ | 5.1195 | −0.8390 | −5.0070 | 5.9379 | 0.2636 | 11.3716 |
| −0.070 | 1.51×10¹⁹ | 10.9217 | −1.7841 | −10.6802 | 12.6964 | 0.5554 | 24.3107 |
| −0.050 | 3.19×10¹⁹ | 22.8995 | −3.7156 | −22.3854 | 26.7475 | 1.1342 | 51.1959 |
| −0.030 | 6.59×10¹⁹ | 46.4252 | −7.4341 | −45.3450 | 54.7577 | 2.1717 | 104.7060 |

Between those rows, the 4.1×10¹⁷ holes per cm³ of a net doping of 10¹⁷ have this σ/τ, in the same unit:

```
    0.2988    -0.0491    -0.2922
   -0.0491     0.3459     0.0155
   -0.2922     0.0155     0.6625
```

Dividing by ne²/mₑ = 1.156, also in that unit, gives 1/m in 1/mₑ:

```
    0.258    -0.042    -0.253
   -0.042     0.299     0.013
   -0.253     0.013     0.573
```

Its principal masses are 1.4 along [−1 0 1], 3.3 along (−0.11, 0.98, −0.15) and 8.9 along (0.87, 0.16, 0.47). The conductivity mass of grains side by side is their harmonic mean, 2.65 mₑ. The Fermi level lies 0.164 eV from the edge, inside the gap, where one parabolic band of free electrons would hold 4.44×10¹⁶ per cm³. The density-of-states mass is therefore (4.10×10¹⁷/4.44×10¹⁶)^(2/3) = 4.40 mₑ.

With four different tenths of the k-points left out of the fit, though never the two at the edges, the conductivity mass is 2.659, 2.682, 2.647 and 2.627. Its largest change, 0.028 mₑ, is taken as the error from the sampling.

For electrons at 300 K, BoltzTraP2 returned these densities and conductivities, with σ/τ in 10¹⁶ S/(m s):

| Fermi level into the band (eV) | Electrons per cm³ | xx | xy | xz | yy | yz | zz |
| --- | --- | --- | --- | --- | --- | --- | --- |
| −0.267 | 1.21×10¹⁶ | 0.0106 | 0.0026 | −0.0002 | 0.0076 | 0.0000 | 0.0018 |
| −0.247 | 2.63×10¹⁶ | 0.0229 | 0.0057 | −0.0004 | 0.0166 | −0.0001 | 0.0040 |
| −0.227 | 5.70×10¹⁶ | 0.0496 | 0.0124 | −0.0009 | 0.0359 | −0.0002 | 0.0086 |
| −0.207 | 1.24×10¹⁷ | 0.1075 | 0.0270 | −0.0019 | 0.0778 | −0.0005 | 0.0186 |
| −0.187 | 2.68×10¹⁷ | 0.2330 | 0.0585 | −0.0041 | 0.1686 | −0.0010 | 0.0404 |
| −0.167 | 5.81×10¹⁷ | 0.5049 | 0.1267 | −0.0089 | 0.3654 | −0.0021 | 0.0875 |
| −0.147 | 1.26×10¹⁸ | 1.0937 | 0.2745 | −0.0193 | 0.7915 | −0.0046 | 0.1896 |
| −0.127 | 2.72×10¹⁸ | 2.3679 | 0.5941 | −0.0418 | 1.7136 | −0.0101 | 0.4099 |
| −0.107 | 5.89×10¹⁸ | 5.1191 | 1.2840 | −0.0907 | 3.7042 | −0.0220 | 0.8842 |
| −0.087 | 1.27×10¹⁹ | 11.0331 | 2.7654 | −0.1965 | 7.9821 | −0.0485 | 1.8962 |
| −0.067 | 2.73×10¹⁹ | 23.6255 | 5.9128 | −0.4260 | 17.0859 | −0.1087 | 4.0180 |
| −0.047 | 5.78×10¹⁹ | 49.9130 | 12.4570 | −0.9214 | 36.0757 | −0.2501 | 8.3065 |

Between those rows, the 4.1×10¹⁷ electrons per cm³ of a net doping of 10¹⁷ have this σ/τ, in the same unit:

```
    0.356671     0.089518    -0.006286
    0.089518     0.258133    -0.001506
   -0.006286    -0.001506     0.061853
```

Dividing by ne²/mₑ = 1.156, also in that unit, gives 1/m in 1/mₑ:

```
    0.30848     0.07742    -0.00544
    0.07742     0.22325    -0.00130
   -0.00544    -0.00130     0.05350
```

Its principal masses are 2.8 along [1 1 0], 5.6 along [−1 1 0] and 19 along [−1 0 2]. The conductivity mass of grains side by side is their harmonic mean, 5.13 mₑ. The Fermi level lies 0.176 eV from the edge, inside the gap, where one parabolic band of free electrons would hold 2.74×10¹⁶ per cm³. The density-of-states mass is therefore (4.10×10¹⁷/2.74×10¹⁶)^(2/3) = 6.07 mₑ.

With four different tenths of the k-points left out of the fit, though never the two at the edges, the conductivity mass is 5.111, 5.185, 5.279 and 5.141. Its largest change, 0.15 mₑ, is taken as the error from the sampling. BoltzTraP2's four fits and sums, for both carriers, took 19 s on 4 CPUs (Intel Xeon @ 2.80GHz).

Hotter carriers reach further from the edge, where a band is no longer a parabola and other valleys begin:

| Carriers | T (K) | Lightest | Middle | Heaviest | Conductivity mass | Density-of-states mass |
| --- | --- | --- | --- | --- | --- | --- |
| holes | 300 | 1.40 | 3.31 | 8.86 | 2.65 | 4.40 |
| holes | 600 | 2.37 | 4.42 | 12.3 | 4.12 | 4.45 |
| holes | 900 | 4.07 | 6.14 | 17.6 | 6.44 | 4.55 |
| electrons | 300 | 2.82 | 5.63 | 18.7 | 5.13 | 6.07 |
| electrons | 600 | 3.75 | 7.37 | over 30 | 6.98 | 5.84 |
| electrons | 900 | 4.89 | 9.71 | over 30 | 9.14 | 5.36 |

### Polarons

A carrier in a polar crystal polarises the ions round it, and drags that cloud along. The coupling comes from the gap between the electronic permittivity ε∞ and the static one ε₀, which were calculated with the infrared response:

```
    5.435    -0.222    -0.272
   -0.222     6.582    -0.569
   -0.272    -0.569     5.749
```

```
   13.965     0.860     0.622
    0.860    14.383    -0.418
    0.622    -0.418    13.233
```

For long waves along x, y and z the longitudinal modes are the zeros of ε(ω), and each contributes a part of 1/ε∞ − 1/ε₀, here divided by three for the mean over the directions. The strongest are:

| Wave along | Energy (meV) | Frequency (THz) | Part of 1/ε∞ − 1/ε₀ |
| --- | --- | --- | --- |
| z | 81.4 | 19.68 | 0.0122 |
| y | 80.9 | 19.57 | 0.0081 |
| x | 81.4 | 19.69 | 0.0052 |
| y | 83.2 | 20.13 | 0.0046 |
| x | 20.9 | 5.05 | 0.0044 |
| x | 85.3 | 20.63 | 0.0043 |
| x | 17.6 | 4.25 | 0.0042 |
| y | 14.5 | 3.51 | 0.0030 |
| x | 83.1 | 20.09 | 0.0028 |
| x | 14.8 | 3.59 | 0.0020 |
| z | 11.3 | 2.74 | 0.0019 |
| z | 5.5 | 1.32 | 0.0019 |
| z | 14.3 | 3.45 | 0.0016 |
| x | 77.8 | 18.81 | 0.0016 |
| z | 78.5 | 18.98 | 0.0015 |
| x | 19.4 | 4.69 | 0.0013 |
| x | 65.4 | 15.82 | 0.0011 |
| x | 75.3 | 18.21 | 0.0011 |
| x | 21.8 | 5.27 | 0.0011 |
| y | 67.8 | 16.39 | 0.0010 |
| y | 74.4 | 18.00 | 0.0010 |
| x | 44.8 | 10.83 | 0.0010 |
| z | 44.9 | 10.86 | 0.0009 |
| z | 69.1 | 16.71 | 0.0009 |
| y | 55.1 | 13.31 | 0.0009 |
| z | 84.7 | 20.48 | 0.0009 |
| y | 31.6 | 7.64 | 0.0008 |
| x | 70.7 | 17.09 | 0.0007 |
| z | 76.1 | 18.41 | 0.0007 |
| y | 62.1 | 15.02 | 0.0006 |

All of them add up to 0.0977. They are replaced by the one phonon that a slow carrier would absorb as often, which is 36.4 meV at 300 K.

For holes, with their conductivity mass at 300 K, Fröhlich's coupling is α = (1/ε∞ − 1/ε₀) √(m Ry/ħω) = 0.0977 × √(2.65 × 13.606/0.0364) = 3.08. Feynman's model ties the carrier by a spring to a second particle that stands for the cloud, and chooses its two frequencies v and w, in units of ω, to make the energy least. At 0 K they are 3.44 and 2.55, which binds the polaron by 117 meV. At 300 K the free energy is least for 6.35 and 4.22. The length √(ħ/mω) is 8.9 Å, so the radius is 8.9 × √(3v/(2(v² − w²))) = 5.8 Å. That is only a few atoms, so the continuum is marginal. The mass rises by a factor of about (v/w)² = 2.27, and Hellwarth and Biaggio's formula gives a mobility of 2.3 cm²/(V s).

For electrons, with their conductivity mass at 300 K, Fröhlich's coupling is α = (1/ε∞ − 1/ε₀) √(m Ry/ħω) = 0.0977 × √(5.13 × 13.606/0.0364) = 4.28. Feynman's model ties the carrier by a spring to a second particle that stands for the cloud, and chooses its two frequencies v and w, in units of ω, to make the energy least. At 0 K they are 3.75 and 2.31, which binds the polaron by 167 meV. At 300 K the free energy is least for 7.16 and 3.84. The length √(ħ/mω) is 6.4 Å, so the radius is 6.4 × √(3v/(2(v² − w²))) = 3.5 Å. That is under 5 Å, no more than a few bonds, so the continuum fails: its binding isn't to be believed, and its mass and mobility aren't given. Such a carrier is likely to trap itself on one site and move by hopping.

| Carriers | T (K) | Phonon (meV) | α | v | w | Radius (Å) | Mobility (cm²/(V s)) |
| --- | --- | --- | --- | --- | --- | --- | --- |
| holes | 300 | 36.4 | 3.08 | 6.35 | 4.22 | 5.8 | 2.3 |
| holes | 600 | 38.9 | 2.98 | 10.48 | 7.81 | 4.9 | none |
| holes | 900 | 39.2 | 2.97 | 14.92 | 11.76 | 4.4 | none |
| electrons | 300 | 36.4 | 4.28 | 7.16 | 3.84 | 3.5 | none |
| electrons | 600 | 38.9 | 4.14 | 11.34 | 7.35 | 3.0 | none |
| electrons | 900 | 39.2 | 4.12 | 15.87 | 11.22 | 2.7 | none |

The model takes one round, parabolic band, with its mass at 300 K in every row, and one phonon, and leaves out the short-range pull of the lattice, which can trap a carrier even where the radius is large.

### The undoped crystal, and its dopants

A band holds carriers as N = 2(m kT/2πħ²)^(3/2) levels at its edge would, with m the density-of-states mass above. Heat then excites nᵢ = √(N_c N_v) exp(−E_g/2kT) of each kind. The gap is 0.347 eV, as these bands have it, with no hybrid's correction, which may make nᵢ too high, and is kept at its value for atoms at rest.

| T (K) | N_c (per cm³) | N_v (per cm³) | E_g/2kT | nᵢ (per cm³) | Fermi level above the valence top (eV) |
| --- | --- | --- | --- | --- | --- |
| 300 | 3.76×10²⁰ | 2.32×10²⁰ | 6.72 | 3.57×10¹⁷ | 0.167 |
| 600 | 1.00×10²¹ | 6.66×10²⁰ | 3.36 | 2.84×10¹⁹ | 0.163 |
| 900 | 1.62×10²¹ | 1.26×10²¹ | 2.24 | 1.52×10²⁰ | 0.164 |

A singly charged acceptor that kept the band's shape would hold one of its holes as a hydrogen atom does. With the mean static permittivity of 13.86, it is bound by 13.606 eV × 2.65/13.86² = 188 meV, at a radius of 0.529 Å × 13.86/2.65 = 2.8 Å. That is under 5 Å, too small for this picture, so the real level depends on the dopant and is likely to be deep.

A singly charged donor that kept the band's shape would hold one of its electrons as a hydrogen atom does. With the mean static permittivity of 13.86, it is bound by 13.606 eV × 5.13/13.86² = 363 meV, at a radius of 0.529 Å × 13.86/5.13 = 1.4 Å. That is under 5 Å, too small for this picture, so the real level depends on the dopant and is likely to be deep.

Doping fills the band, which moves the absorption edge up once the Fermi level is inside it, and the free carriers reflect light below their plasma energy ħ√((σ/τ)/(ε_vac ε∞)), where ε_vac is the vacuum's permittivity. Carriers with a mass over 3 are left out. With a mean ε∞ of 5.92, at 300 K:

| Carriers | Per cm³ | Fermi level into the band (eV) | Mean σ/τ (10¹⁶ S/(m s)) | Plasma energy (eV) |
| --- | --- | --- | --- | --- |
| holes | 10¹⁸ | −0.138 | 1.18 | 0.00989 |
| holes | 10¹⁹ | −0.081 | 10.6 | 0.0296 |
| holes | 10²⁰ | −0.018 | 103 | 0.0923 |
| holes | 10²¹ | +0.074 | 761 | 0.251 |

### Limits

A mass's error bar is its largest change when a tenth of the k-points is left out of the fit. That covers the sampling alone, and not the functional or the model. Along (−0.11, 0.98, −0.15) and (0.87, 0.16, 0.47) the holes' mass is over 3, so their motion that way would be by hopping, and band transport's values along it aren't to be believed. Heat excites so many carriers across this gap that a net doping of 10¹⁷ means 4.1×10¹⁷ holes or 4.1×10¹⁷ electrons per cm³ at 300 K, and the masses are for those. Spin–orbit coupling is left out of S23, though heavy elements make up much of a band edge in the run that relaxed the cell, so that side's mass is uncertain. Any open shell's filling is the one in which the run settled, and wasn't compared with others. No Boltzmann mobility is given. Moments that heat has disordered would scatter the carriers and change their bands, which this calculation leaves out. Whether the crystal can be doped is a question for its defects.

## Thermoelectric transport in Ga2Ir3Pb3O12 (S23)

The bands are VASP's, in r²SCAN, with a Hubbard U where the polymorph has one.

The values are those of state S23, which stands for the polymorph. The bands, and any rates of scattering, are those of the calculation of the carriers.

### From the bands alone

The Seebeck coefficient S is the mean entropy that a carrier takes with it, over its charge. It depends on how the time between collisions changes with energy, and not on its size, so with few carriers, all of one kind, the bands nearly settle it. Rigid bands are filled to each doping. Two simple models show how much it hangs on the scattering: one time for all carriers, and a rate in proportion to the density of states, as sound waves give. σ/τ is the conductivity for each second of that one time. A mean S is tr(σS)/tr σ, in which each direction counts by its conductivity, so off-diagonal terms can put it outside the three entries shown. The second model's rate can turn the sign of S, which is that model's doing and no prediction. Where heat excites about as many carriers as the doping gives, electrons and holes cancel in S, which then hangs on the gap and on the ratio of their times.

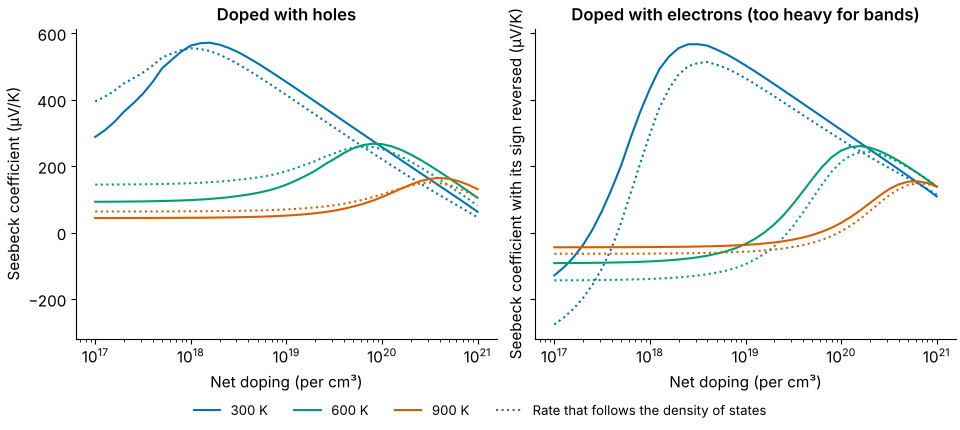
The Seebeck coefficient of Ga2Ir3Pb3O12 (S23) from its bands alone, for grains side by side. Solid lines give every carrier the same time between collisions, and dotted ones a rate of scattering in proportion to the density of states. Where the carriers are too heavy for bands, the values are only formal.

With holes, BoltzTraP2's sums give the following, with S in μV/K:

| T (K) | Net doping per cm³ | Fermi level into the band (eV) | S xx | S yy | S zz | Mean S | Mean S in the second model | σ/τ (S/(m s)) |
| --- | --- | --- | --- | --- | --- | --- | --- | --- |
| 300 | 10¹⁷ | −0.164 | −203 | +179 | +615 | +288 | +395 | 6.15×10¹⁵ |
| 300 | 3×10¹⁷ | −0.157 | −43 | +320 | +638 | +411 | +478 | 7.07×10¹⁵ |
| 300 | 10¹⁸ | −0.138 | +346 | +533 | +637 | +563 | +555 | 1.25×10¹⁶ |
| 300 | 3×10¹⁸ | −0.112 | +498 | +551 | +571 | +546 | +510 | 3.25×10¹⁶ |
| 300 | 10¹⁹ | −0.081 | +438 | +465 | +472 | +453 | +414 | 1.06×10¹⁷ |
| 300 | 3×10¹⁹ | −0.052 | +348 | +373 | +378 | +360 | +321 | 3.16×10¹⁷ |
| 300 | 10²⁰ | −0.018 | +246 | +271 | +274 | +257 | +221 | 1.03×10¹⁸ |
| 300 | 3×10²⁰ | +0.018 | +153 | +181 | +179 | +165 | +135 | 2.91×10¹⁸ |
| 300 | 10²¹ | +0.074 | +54 | +87 | +67 | +63 | +46 | 7.61×10¹⁸ |
| 600 | 10¹⁷ | −0.163 | −173 | +52 | +345 | +93 | +145 | 3.07×10¹⁷ |
| 600 | 3×10¹⁷ | −0.163 | −172 | +53 | +345 | +94 | +146 | 3.07×10¹⁷ |
| 600 | 10¹⁸ | −0.162 | −169 | +58 | +346 | +98 | +149 | 3.08×10¹⁷ |
| 600 | 3×10¹⁸ | −0.160 | −159 | +70 | +347 | +110 | +158 | 3.10×10¹⁷ |
| 600 | 10¹⁹ | −0.154 | −125 | +107 | +348 | +144 | +185 | 3.25×10¹⁷ |
| 600 | 3×10¹⁹ | −0.136 | −20 | +193 | +342 | +218 | +236 | 3.87×10¹⁷ |
| 600 | 10²⁰ | −0.092 | +179 | +274 | +294 | +266 | +252 | 7.46×10¹⁷ |
| 600 | 3×10²⁰ | −0.033 | +194 | +228 | +208 | +206 | +183 | 1.92×10¹⁸ |
| 600 | 10²¹ | +0.048 | +110 | +131 | +97 | +105 | +82 | 5.10×10¹⁸ |
| 900 | 10¹⁷ | −0.164 | −124 | +29 | +234 | +44 | +64 | 1.10×10¹⁸ |
| 900 | 3×10¹⁷ | −0.164 | −124 | +29 | +234 | +44 | +64 | 1.10×10¹⁸ |
| 900 | 10¹⁸ | −0.163 | −124 | +29 | +234 | +45 | +64 | 1.10×10¹⁸ |
| 900 | 3×10¹⁸ | −0.163 | −123 | +31 | +235 | +46 | +66 | 1.10×10¹⁸ |
| 900 | 10¹⁹ | −0.161 | −119 | +36 | +235 | +51 | +70 | 1.10×10¹⁸ |
| 900 | 3×10¹⁹ | −0.156 | −107 | +50 | +235 | +65 | +82 | 1.12×10¹⁸ |
| 900 | 10²⁰ | −0.137 | −63 | +95 | +232 | +107 | +115 | 1.21×10¹⁸ |
| 900 | 3×10²⁰ | −0.090 | +51 | +162 | +206 | +161 | +150 | 1.67×10¹⁸ |
| 900 | 10²¹ | +0.004 | +127 | +149 | +122 | +131 | +106 | 3.65×10¹⁸ |

With four different tenths of the k-points left out of the fit, the mean S at 300 K and 10¹⁹ holes per cm³ is +453.3, +453.3, +452.3 and +452.1.

With electrons, which are too heavy for band transport, so that these are formal values, BoltzTraP2's sums give the following, with S in μV/K:

| T (K) | Net doping per cm³ | Fermi level into the band (eV) | S xx | S yy | S zz | Mean S | Mean S in the second model | σ/τ (S/(m s)) |
| --- | --- | --- | --- | --- | --- | --- | --- | --- |
| 300 | 10¹⁷ | −0.176 | −344 | +12 | +573 | +129 | +276 | 5.59×10¹⁵ |
| 300 | 3×10¹⁷ | −0.169 | −453 | −162 | +499 | −52 | +119 | 5.54×10¹⁵ |
| 300 | 10¹⁸ | −0.150 | −594 | −491 | +139 | −433 | −297 | 7.41×10¹⁵ |
| 300 | 3×10¹⁸ | −0.124 | −595 | −586 | −352 | −568 | −510 | 1.72×10¹⁶ |
| 300 | 10¹⁹ | −0.094 | −509 | −514 | −425 | −503 | −464 | 5.51×10¹⁶ |
| 300 | 3×10¹⁹ | −0.065 | −416 | −422 | −349 | −413 | −377 | 1.64×10¹⁷ |
| 300 | 10²⁰ | −0.032 | −312 | −319 | −248 | −310 | −280 | 5.39×10¹⁷ |
| 300 | 3×10²⁰ | 0.000 | −216 | −225 | −156 | −215 | −199 | 1.56×10¹⁸ |
| 300 | 10²¹ | +0.046 | −107 | −118 | −60 | −109 | −115 | 4.64×10¹⁸ |
| 600 | 10¹⁷ | −0.184 | −174 | +51 | +345 | +92 | +144 | 3.07×10¹⁷ |
| 600 | 3×10¹⁷ | −0.184 | −175 | +50 | +345 | +91 | +143 | 3.06×10¹⁷ |
| 600 | 10¹⁸ | −0.183 | −178 | +46 | +344 | +87 | +139 | 3.06×10¹⁷ |
| 600 | 3×10¹⁸ | −0.182 | −187 | +34 | +343 | +75 | +130 | 3.03×10¹⁷ |
| 600 | 10¹⁹ | −0.175 | −215 | −8 | +336 | +34 | +95 | 2.97×10¹⁷ |
| 600 | 3×10¹⁹ | −0.158 | −271 | −118 | +300 | −80 | −13 | 3.04×10¹⁷ |
| 600 | 10²⁰ | −0.114 | −300 | −265 | +80 | −247 | −213 | 4.79×10¹⁷ |
| 600 | 3×10²⁰ | −0.056 | −238 | −245 | −148 | −236 | −229 | 1.19×10¹⁸ |
| 600 | 10²¹ | +0.021 | −131 | −145 | −137 | −139 | −140 | 3.52×10¹⁸ |
| 900 | 10¹⁷ | −0.184 | −124 | +29 | +234 | +44 | +64 | 1.10×10¹⁸ |
| 900 | 3×10¹⁷ | −0.183 | −124 | +28 | +234 | +44 | +63 | 1.10×10¹⁸ |
| 900 | 10¹⁸ | −0.183 | −125 | +28 | +234 | +43 | +63 | 1.10×10¹⁸ |
| 900 | 3×10¹⁸ | −0.183 | −126 | +26 | +234 | +42 | +62 | 1.10×10¹⁸ |
| 900 | 10¹⁹ | −0.181 | −129 | +21 | +234 | +37 | +57 | 1.09×10¹⁸ |
| 900 | 3×10¹⁹ | −0.175 | −139 | +6 | +232 | +22 | +44 | 1.08×10¹⁸ |
| 900 | 10²⁰ | −0.157 | −166 | −45 | +220 | −30 | −4 | 1.09×10¹⁸ |
| 900 | 3×10²⁰ | −0.110 | −189 | −139 | +141 | −126 | −107 | 1.34×10¹⁸ |
| 900 | 10²¹ | −0.015 | −136 | −148 | −71 | −139 | −139 | 2.86×10¹⁸ |

With four different tenths of the k-points left out of the fit, the mean S at 300 K and 10¹⁹ electrons per cm³ is −502.4, −504.1, −504.2 and −503.5.

### Limits

The error bar on a Seebeck coefficient from the bands alone is its largest change when a tenth of the k-points is left out of the fit. That covers the sampling alone, and not the functional or the model. Along (−0.11, 0.98, −0.15) and (0.87, 0.16, 0.47) the holes' mass is over 3, so their motion that way would be by hopping, and band transport's values along it aren't to be believed. Heat excites so many carriers across this gap that a net doping of 10¹⁷ means 4.1×10¹⁷ holes or 4.1×10¹⁷ electrons per cm³ at 300 K, and the masses are for those. Spin–orbit coupling is left out of S23, though heavy elements make up much of a band edge in the run that relaxed the cell, so that side's mass is uncertain. No Hubbard term is added. The moments were started opposed, as in the lowest of the calculated orders that fit this cell (by our DFT code's r²SCAN), and the cell ended with 0.0 μB. That state is kept at every temperature. Any open shell's filling is the one in which the run settled, and wasn't compared with others. No power factor is given. Moments that heat has disordered would scatter the carriers and change their bands, which this calculation leaves out. The electrons are so heavy that they may hop, and the Seebeck coefficient of a band then doesn't apply. The bands are taken as rigid, and as they are at 0 K. Whether the crystal can be doped so far, or survives these temperatures, isn't decided here.

## The gap against temperature of Ga2Ir3Pb3O12 in polymorph S23

Structure: S23 (P-1), 40 atoms
Spins: collinear, with opposed sublattices (Ir↑, Ir↑, Ir↓, Ir↓), held fully ordered at every temperature; U − J: none

Atoms move even at 0 K, and that moves the band edges. The shift is found here by freezing the motion. In a supercell every phonon is given its root mean square amplitude at a temperature, with a random sign, and DFT gives the levels of that one arrangement. Each pattern of signs is calculated forward and reversed, which cancels every term that is odd in the displacements, and several patterns show how much is left of the cross terms between modes. The same signs serve at every temperature. Freezing the atoms is sound between levels that lie far more than a phonon's energy apart, and is rough for closer ones.

The levels are from VASP with r²SCAN+rVV10 at a cutoff of 500 eV. The density is summed at the one wave vector (¼, ¼, ¼) of the supercell, which can split degenerate levels a little, and the wave vectors of the band edges are added with no weight. The weighted point alone sets the Fermi level, so the occupations that VASP prints at the others mean nothing, and the edges are found by counting bands. Only differences from the same supercell at rest are used. A single edge's shift is measured from the cell's mean electrostatic potential, and only the gap's is free of that reference.

### The magnetic state

The crystal's own cell was first run in r²SCAN+rVV10 with its moment free, at 600 eV and on a 4×4×2 mesh. VASP's last line, and its levels at the edges, were:

```
   1 F= -.88161067E+03 E0= -.88161067E+03  d E =-.127225E-17  mag=     0.0000
 spin component 1
 k-point     3 :       0.5000    0.0000    0.0000
  band No.  band energies     occupation
    196       4.6065      1.00000
    197       4.7731      1.00000
    198       5.1464      0.00000
    199       5.3912      0.00000
 spin component 1
 k-point    20 :       0.5000    0.5000    0.5000
  band No.  band energies     occupation
    196       4.4869      1.00000
    197       4.5631      1.00000
    198       5.1253      0.00000
    199       5.2147      0.00000
```

The moments within the atoms' spheres, in μB, are +0.37 on Ir, +0.34 on Ir, −0.37 on Ir and −0.34 on Ir, and the gap is 0.352 eV. Every supercell is held at this cell's net moment, 0 μB for each cell in it, and takes these edges' wave vectors. The supercells' energies can't be compared with this one, as their cutoff and wave vectors differ.

### The supercells and their phonons

A displaced supercell samples only the phonons whose waves fit it, so it should be wide in every direction. Among the multiples of the cell of its size, the roundest was taken, and a smaller one to show how much the size matters.

| Supercell | Atoms | Rows, in the cell's vectors | Lengths (Å) | Volume (Å³) |
| --- | --- | --- | --- | --- |
| Main | 80 | −1 1 0; 1 0 −1; −1 −1 0 | 8.10, 12.17, 12.40 | 1123 |
| Small | 40 | 1 0 0; 0 1 0; 0 0 1 | 7.16, 7.64, 11.49 | 562 |

The phonons come from PET-OMat, a potential learned from spin-polarised PBE and PBE+U, which is the one meant here unless another is named, by displacements of 0.02 Å at DFT's lattice. Its atoms were first relaxed, and moved by at most 0.070 Å. The modes are then laid on DFT's own positions. The main supercell has 237 modes besides the translations, all real. Their frequencies in THz are:

```
0.46 0.82 1.08 1.16 1.20 1.24 1.34 1.58 1.62 1.68 1.70 1.77 1.83 1.94 1.95 1.97
2.00 2.10 2.13 2.14 2.17 2.18 2.22 2.27 2.30 2.31 2.32 2.42 2.43 2.45 2.48 2.52
2.53 2.54 2.63 2.67 2.85 2.88 2.94 3.05 3.14 3.14 3.15 3.23 3.27 3.31 3.34 3.61
3.68 3.75 3.78 3.83 3.88 3.88 3.92 3.95 4.09 4.21 4.27 4.30 4.55 4.60 4.63 4.64
4.65 4.73 4.79 4.94 4.96 4.98 5.01 5.31 5.34 5.64 5.65 5.70 5.79 5.86 5.88 6.07
6.14 6.14 6.28 6.46 6.54 6.60 6.61 6.63 6.68 6.74 6.86 6.93 6.94 6.94 6.95 7.35
7.35 7.78 7.78 8.19 8.20 8.22 8.28 8.28 8.28 8.54 8.64 8.96 8.98 9.02 9.03 9.16
9.25 9.43 9.44 9.53 9.57 9.67 9.85 10.07 10.22 10.34 10.37 10.45 10.57 10.64 10.74 10.76
11.04 11.06 11.20 11.21 11.34 11.44 11.49 11.88 11.88 11.89 12.03 12.16 12.22 12.23 12.42 12.70
12.72 12.75 12.84 12.92 13.01 13.04 13.09 13.14 13.15 13.39 13.44 13.44 13.46 13.53 13.63 13.65
13.83 13.85 13.93 13.95 13.98 14.04 14.05 14.09 14.18 14.20 14.27 14.31 14.32 14.39 14.50 14.52
14.56 14.76 14.76 14.77 14.79 15.04 15.06 15.09 15.11 15.18 15.22 15.29 15.41 15.43 15.45 15.47
15.60 15.61 15.62 15.73 15.77 15.87 15.92 15.93 15.99 16.17 16.17 16.24 16.27 16.31 16.36 16.43
16.46 16.68 16.70 16.77 16.77 16.84 16.95 17.13 17.14 17.25 17.28 17.40 17.48 17.61 17.64 17.72
17.74 17.92 17.99 18.05 18.06 18.12 18.38 18.48 18.62 18.72 18.72 18.79 18.89
```

A mode of angular frequency ω has the mean square amplitude σ² = (ħ/2ω) coth(ħω/2kT), in coordinates weighted by the square root of the mass. Summed over the modes, that gives each element's root mean square displacement along one axis, in pm:

| T (K) | O | Ga | Ir | Pb |
| --- | --- | --- | --- | --- |
| 0 | 5.5 | 3.8 | 2.7 | 3.4 |
| 75 | 6.3 | 4.8 | 3.9 | 4.9 |
| 150 | 7.3 | 6.0 | 5.2 | 6.6 |
| 300 | 9.4 | 8.2 | 7.3 | 9.2 |
| 600 | 12.8 | 11.5 | 10.2 | 13.0 |

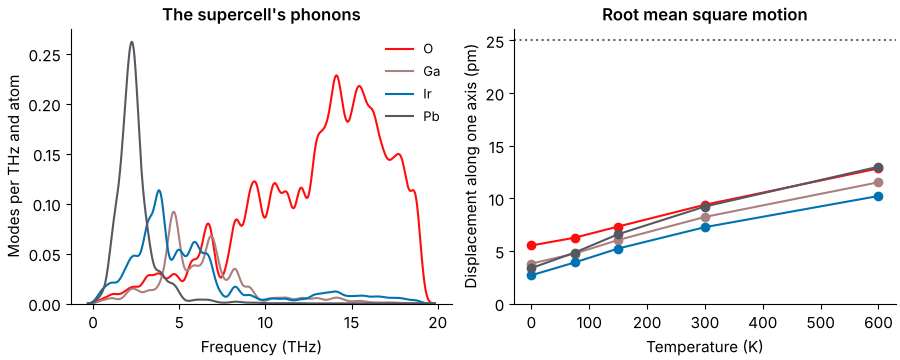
The phonons from which the supercell of 80 atoms is displaced, divided among the elements by their shares of each mode's kinetic energy (left), and each element's harmonic motion (right). Temperatures at which any element passes the dotted line aren't used.

Harmonic motion is taken as a guide only up to 25 pm, and the supercells are displaced as at 0, 300 and 600 K.

### The main supercell, of 80 atoms

At rest its 788 electrons fill 394 and 394 bands in the two spins. VASP's settings, its cycles and its levels round the gap were:

```
ENCUT = 500
EDIFF = 2.4e-05
NBANDS = 466
ISMEAR = 0
SIGMA = 0.02
ISPIN = 2
NUPDOWN = 0
METAGGA = R2SCAN
LUSE_VDW = True
BPARAM = 11.95
CPARAM = 0.0093
ISYM = -1
```

```
       N       E                     dE             d eps       ncg     rms          rms(c)
DAV:   1     0.201360594261E+05    0.20136E+05   -0.33347E+05  6100   0.256E+03
DAV:   2     0.353887509036E+04   -0.16597E+05   -0.15785E+05  6700   0.978E+02
DAV:   3    -0.107934226035E+04   -0.46182E+04   -0.43499E+04  6500   0.605E+02
DAV:   4    -0.208557119559E+04   -0.10062E+04   -0.95697E+03 10120   0.320E+02
DAV:   5    -0.218054787798E+04   -0.94977E+02   -0.87179E+02 10180   0.938E+01
DAV:   6    -0.219014364524E+04   -0.95958E+01   -0.88713E+01 10560   0.283E+01    0.203E+02
DAV:   7    -0.177353540215E+04    0.41661E+03   -0.24267E+02  9550   0.446E+01    0.156E+02
DAV:   8    -0.176268448838E+04    0.10851E+02   -0.14344E+02 10650   0.306E+01    0.112E+02
DAV:   9    -0.176506894223E+04   -0.23845E+01   -0.17462E+01  9920   0.129E+01    0.577E+01
DAV:  10    -0.176351091029E+04    0.15580E+01   -0.68800E+00  9360   0.105E+01    0.137E+01
DAV:  11    -0.176310130855E+04    0.40960E+00   -0.22848E+00 10170   0.482E+00    0.800E+00
DAV:  12    -0.176307742870E+04    0.23880E-01   -0.49489E-01 10380   0.200E+00    0.400E+00
DAV:  13    -0.176308482887E+04   -0.74002E-02   -0.91995E-02 10470   0.104E+00    0.250E+00
DAV:  14    -0.176308816043E+04   -0.33316E-02   -0.28891E-02 10340   0.530E-01    0.176E+00
DAV:  15    -0.176308620323E+04    0.19572E-02   -0.16998E-02  9900   0.467E-01    0.912E-01
DAV:  16    -0.176308523738E+04    0.96586E-03   -0.49627E-03 10100   0.182E-01    0.520E-01
DAV:  17    -0.176308466426E+04    0.57311E-03   -0.24131E-03  9790   0.163E-01    0.375E-01
DAV:  18    -0.176308357983E+04    0.10844E-02   -0.10959E-03  9210   0.101E-01    0.237E-01
DAV:  19    -0.176308378021E+04   -0.20038E-03   -0.75614E-04  8910   0.935E-02    0.227E-01
DAV:  20    -0.176308344215E+04    0.33806E-03   -0.11092E-04  5570   0.350E-02    0.120E-01
DAV:  21    -0.176308360192E+04   -0.15977E-03   -0.39990E-05  4660   0.362E-02    0.170E-01
DAV:  22    -0.176308320668E+04    0.39524E-03   -0.31743E-05  4210   0.212E-02    0.404E-02
DAV:  23    -0.176308354362E+04   -0.33695E-03   -0.15913E-05  4000   0.260E-02    0.139E-01
DAV:  24    -0.176308352609E+04    0.17532E-04   -0.87660E-06  3900   0.121E-02
   1 F= -.17630835E+04 E0= -.17630835E+04  d E =-.117919E-25  mag=    -0.0000
       N       E                     dE             d eps       ncg     rms          rms(c)
DAV:   1    -0.176308323198E+04   -0.17631E+04   -0.99817E-06  3820   0.201E-02    0.622E-03
DAV:   2    -0.176308323036E+04    0.16180E-05   -0.74876E-06  3700   0.129E-02    0.628E-03
DAV:   3    -0.176308322849E+04    0.18717E-05   -0.60155E-06  3600   0.117E-02    0.805E-03
DAV:   4    -0.176308323451E+04   -0.60215E-05   -0.55136E-06  3540   0.932E-03    0.134E-02
DAV:   5    -0.176308321875E+04    0.15760E-04   -0.48748E-06  3500   0.135E-02    0.947E-03
DAV:   6    -0.176308321556E+04    0.31972E-05   -0.43240E-06  3400   0.837E-03    0.109E-02
DAV:   7    -0.176308321533E+04    0.22628E-06   -0.38952E-06  3370   0.906E-03    0.132E-02
DAV:   8    -0.176308321665E+04   -0.13178E-05   -0.35927E-06  3360   0.744E-03    0.164E-02
DAV:   9    -0.176308320617E+04    0.10478E-04   -0.32990E-06  3360   0.882E-03    0.141E-02
DAV:  10    -0.176308319471E+04    0.11460E-04   -0.34178E-06  3360   0.676E-03    0.116E-02
DAV:  11    -0.176308318700E+04    0.77091E-05   -0.31283E-06  3330   0.835E-03    0.105E-02
DAV:  12    -0.176308318046E+04    0.65412E-05   -0.28063E-06  3300   0.632E-03
   1 F= -.17630832E+04 E0= -.17630832E+04  d E =-.155907E-23  mag=    -0.0000
```

```
 spin component 1
 k-point     2 :      -0.5000   -0.5000   -0.5000
  band No.  band energies     occupation
    389       4.4311      1.00000
    390       4.4789      1.00000
    391       4.5279      1.00000
    392       4.6082      1.00000
    393       4.7161      1.00000
    394       4.7729      1.00000
    395       5.1483      0.00000
    396       5.2081      0.00000
    397       5.3562      0.00000
    398       5.3924      0.00000
    399       5.4828      0.00000
    400       5.5807      0.00000
 spin component 1
 k-point     3 :       0.0000    0.0000    0.0000
  band No.  band energies     occupation
    389       4.4203      1.00000
    390       4.4238      1.00000
    391       4.4866      1.00000
    392       4.5193      1.00000
    393       4.5623      1.00000
    394       4.6136      1.00000
    395       5.1310      0.00000
    396       5.2169      0.00000
    397       5.3583      0.00000
    398       5.3792      0.00000
    399       5.4094      0.00000
    400       5.6871      0.00000
```

In the supercell's zone the valence edge lies at (−0.5, −0.5, −0.5) in spin 1 (the other spin's is within 10 meV), and the conduction edge at Γ in spin 1 (the other spin's is within 10 meV). The gap at rest is 5.1310 − 4.7729 = 0.3581 eV, the energy is −1763.0832 eV, and the root mean square force 0.023 eV/Å.

Vibrations mix levels that are closer than a phonon's energy, which here reaches 78 meV. So each edge is followed as the mean of a group of levels, cut off at the widest spacing that starts within 78 meV of the edge and ends beyond 35 meV. That is the mean of 2 levels within 0.057 eV for the valence edge, at 4.7445 eV, and one level for the conduction edge, at 5.1310 eV. Their separation at rest is 0.3865 eV, and its change is taken as the gap's shift.

Of this supercell's 19 runs that are shown, 4 met the energy's test with the density's residual, rms(c), still above 0.01, and were started once more from the orbitals reached. A second start is kept if it converges to an energy no more than 1 meV above the first's, as 4 did. Its results are then the ones shown, with both starts' cycles counted. The run at rest is one of those, so its cycles are in two parts.

#### Main supercell at 0 K

Pattern 1, forward: 31 cycles, last rms(c) 0.0006, energy −1760.4047 eV, root mean square force 0.694 eV/Å.

```
 spin component 1
 k-point     2 :      -0.5000   -0.5000   -0.5000
  band No.  band energies     occupation
    389       4.4455      1.00000
    390       4.5562      1.00000
    391       4.6217      1.00000
    392       4.6569      1.00000
    393       4.6840      1.00000
    394       4.9658      1.00000
    395       5.1111      0.00011
    396       5.2096      0.00000
    397       5.3085      0.00000
    398       5.4011      0.00000
    399       5.4615      0.00000
    400       5.5594      0.00000
 spin component 1
 k-point     3 :       0.0000    0.0000    0.0000
  band No.  band energies     occupation
    389       4.4564      1.00000
    390       4.4796      1.00000
    391       4.5036      1.00000
    392       4.5504      1.00000
    393       4.6246      1.00000
    394       4.8269      1.00000
    395       5.1097      0.00016
    396       5.1840      0.00000
    397       5.2988      0.00000
    398       5.3829      0.00000
    399       5.4268      0.00000
    400       5.6514      0.00000
```

Pattern 1, reversed: 26 cycles, last rms(c) 0.0035, energy −1760.4257 eV, root mean square force 0.692 eV/Å.

```
 spin component 1
 k-point     2 :      -0.5000   -0.5000   -0.5000
  band No.  band energies     occupation
    389       4.4828      1.00000
    390       4.5095      1.00000
    391       4.5837      1.00000
    392       4.6262      1.00000
    393       4.6906      1.00000
    394       4.8541      1.00000
    395       5.1038      0.00000
    396       5.1989      0.00000
    397       5.3415      0.00000
    398       5.4032      0.00000
    399       5.5059      0.00000
    400       5.5896      0.00000
 spin component 1
 k-point     3 :       0.0000    0.0000    0.0000
  band No.  band energies     occupation
    389       4.4273      1.00000
    390       4.4880      1.00000
    391       4.5242      1.00000
    392       4.5377      1.00000
    393       4.5942      1.00000
    394       4.7144      1.00000
    395       5.1141      0.00000
    396       5.1657      0.00000
    397       5.3350      0.00000
    398       5.3759      0.00000
    399       5.4603      0.00000
    400       5.7011      0.00000
```

Pattern 2, forward: 24 cycles, last rms(c) 0.0097, energy −1760.4557 eV, root mean square force 0.745 eV/Å.

```
 spin component 1
 k-point     2 :      -0.5000   -0.5000   -0.5000
  band No.  band energies     occupation
    389       4.4511      1.00000
    390       4.5055      1.00000
    391       4.5799      1.00000
    392       4.6263      1.00000
    393       4.6941      1.00000
    394       4.8143      1.00000
    395       5.1384      0.00000
    396       5.1392      0.00000
    397       5.3425      0.00000
    398       5.3838      0.00000
    399       5.5022      0.00000
    400       5.5589      0.00000
 spin component 1
 k-point     3 :       0.0000    0.0000    0.0000
  band No.  band energies     occupation
    389       4.4323      1.00000
    390       4.4760      1.00000
    391       4.5139      1.00000
    392       4.5496      1.00000
    393       4.5956      1.00000
    394       4.6402      1.00000
    395       5.0794      0.00000
    396       5.1923      0.00000
    397       5.3443      0.00000
    398       5.4083      0.00000
    399       5.4324      0.00000
    400       5.6685      0.00000
```

Pattern 2, reversed: 26 cycles, last rms(c) 0.0043, energy −1760.4214 eV, root mean square force 0.774 eV/Å.

```
 spin component 1
 k-point     2 :      -0.5000   -0.5000   -0.5000
  band No.  band energies     occupation
    389       4.4804      1.00000
    390       4.5740      1.00000
    391       4.6207      1.00000
    392       4.6564      1.00000
    393       4.7369      1.00000
    394       4.9154      1.00000
    395       5.1383      0.00151
    396       5.2837      0.00000
    397       5.3596      0.00000
    398       5.4370      0.00000
    399       5.5148      0.00000
    400       5.6586      0.00000
 spin component 1
 k-point     3 :       0.0000    0.0000    0.0000
  band No.  band energies     occupation
    389       4.4441      1.00000
    390       4.4805      1.00000
    391       4.5664      1.00000
    392       4.6038      1.00000
    393       4.6390      1.00000
    394       4.7759      1.00000
    395       5.1338      0.00410
    396       5.2267      0.00000
    397       5.3789      0.00000
    398       5.4020      0.00000
    399       5.4809      0.00000
    400       5.7253      0.00000
```

Pattern 3, forward: 34 cycles, last rms(c) 0.0016, energy −1760.4683 eV, root mean square force 0.708 eV/Å.

```
 spin component 1
 k-point     2 :      -0.5000   -0.5000   -0.5000
  band No.  band energies     occupation
    389       4.4678      1.00000
    390       4.5083      1.00000
    391       4.5126      1.00000
    392       4.5965      1.00000
    393       4.7511      1.00000
    394       4.8191      1.00000
    395       5.0889      0.00000
    396       5.1457      0.00000
    397       5.3028      0.00000
    398       5.3840      0.00000
    399       5.4454      0.00000
    400       5.6375      0.00000
 spin component 1
 k-point     3 :       0.0000    0.0000    0.0000
  band No.  band energies     occupation
    389       4.4042      1.00000
    390       4.4632      1.00000
    391       4.4782      1.00000
    392       4.5215      1.00000
    393       4.6243      1.00000
    394       4.6521      1.00000
    395       5.0248      0.00000
    396       5.1983      0.00000
    397       5.2820      0.00000
    398       5.4074      0.00000
    399       5.4180      0.00000
    400       5.6809      0.00000
```

Pattern 3, reversed: 43 cycles, last rms(c) 0.0009, energy −1760.4754 eV, root mean square force 0.687 eV/Å.

```
 spin component 1
 k-point     2 :      -0.5000   -0.5000   -0.5000
  band No.  band energies     occupation
    389       4.5519      1.00000
    390       4.5976      1.00000
    391       4.6569      1.00000
    392       4.7169      1.00000
    393       4.7305      1.00000
    394       4.8254      1.00000
    395       5.1121      0.00000
    396       5.1521      0.00000
    397       5.4075      0.00000
    398       5.4677      0.00000
    399       5.6347      0.00000
    400       5.6792      0.00000
 spin component 1
 k-point     3 :       0.0000    0.0000    0.0000
  band No.  band energies     occupation
    389       4.4807      1.00000
    390       4.5205      1.00000
    391       4.5448      1.00000
    392       4.6225      1.00000
    393       4.6730      1.00000
    394       4.7119      1.00000
    395       5.0819      0.00000
    396       5.1723      0.00000
    397       5.4008      0.00000
    398       5.4349      0.00000
    399       5.5845      0.00000
    400       5.7889      0.00000
```

| Pattern | Separation, forward (eV) | Reversed (eV) | Their mean (eV) | Less that at rest (meV) | Valence edge's shift (meV) | Conduction edge's shift (meV) |
| --- | --- | --- | --- | --- | --- | --- |
| 1 | 0.2848 | 0.3418 | 0.3133 | −73.2 | +54.1 | −19.1 |
| 2 | 0.3252 | 0.3076 | 0.3164 | −70.1 | +45.7 | −24.4 |
| 3 | 0.2397 | 0.3039 | 0.2718 | −114.7 | +37.0 | −77.7 |

The mean shift of the gap is −86.0 meV, with a standard error of 14.4 meV over the 3 patterns.

#### Main supercell at 300 K

Pattern 1, forward: 28 cycles, last rms(c) 0.0020, energy −1758.6881 eV, root mean square force 0.825 eV/Å.

```
 spin component 1
 k-point     2 :      -0.5000   -0.5000   -0.5000
  band No.  band energies     occupation
    389       4.4682      1.00000
    390       4.5604      1.00000
    391       4.6216      1.00000
    392       4.6712      1.00000
    393       4.7068      1.00000
    394       4.9716      0.99998
    395       5.0672      0.00378
    396       5.2067      0.00000
    397       5.3238      0.00000
    398       5.3573      0.00000
    399       5.4216      0.00000
    400       5.5189      0.00000
 spin component 1
 k-point     3 :       0.0000    0.0000    0.0000
  band No.  band energies     occupation
    389       4.4819      1.00000
    390       4.5064      1.00000
    391       4.5326      1.00000
    392       4.5782      1.00000
    393       4.6414      1.00000
    394       4.8482      1.00000
    395       5.0827      0.00008
    396       5.1466      0.00000
    397       5.3004      0.00000
    398       5.3516      0.00000
    399       5.4060      0.00000
    400       5.5998      0.00000
```

Pattern 1, reversed: 27 cycles, last rms(c) 0.0058, energy −1758.8493 eV, root mean square force 0.805 eV/Å.

```
 spin component 1
 k-point     2 :      -0.5000   -0.5000   -0.5000
  band No.  band energies     occupation
    389       4.4927      1.00000
    390       4.5325      1.00000
    391       4.5837      1.00000
    392       4.6311      1.00000
    393       4.6940      1.00000
    394       4.8168      1.00000
    395       5.0752      0.00000
    396       5.1868      0.00000
    397       5.3593      0.00000
    398       5.3927      0.00000
    399       5.4812      0.00000
    400       5.5598      0.00000
 spin component 1
 k-point     3 :       0.0000    0.0000    0.0000
  band No.  band energies     occupation
    389       4.4486      1.00000
    390       4.4828      1.00000
    391       4.5234      1.00000
    392       4.5727      1.00000
    393       4.5980      1.00000
    394       4.6730      1.00000
    395       5.1006      0.00000
    396       5.1265      0.00000
    397       5.3309      0.00000
    398       5.4120      0.00000
    399       5.4336      0.00000
    400       5.6639      0.00000
```

Pattern 2, forward: 28 cycles, last rms(c) 0.0027, energy −1758.7034 eV, root mean square force 0.911 eV/Å.

```
 spin component 1
 k-point     2 :      -0.5000   -0.5000   -0.5000
  band No.  band energies     occupation
    389       4.4559      1.00000
    390       4.5062      1.00000
    391       4.6048      1.00000
    392       4.6402      1.00000
    393       4.6904      1.00000
    394       4.8483      1.00000
    395       5.1287      0.00000
    396       5.1449      0.00000
    397       5.3477      0.00000
    398       5.3978      0.00000
    399       5.4886      0.00000
    400       5.6232      0.00000
 spin component 1
 k-point     3 :       0.0000    0.0000    0.0000
  band No.  band energies     occupation
    389       4.4261      1.00000
    390       4.5018      1.00000
    391       4.5248      1.00000
    392       4.5686      1.00000
    393       4.6087      1.00000
    394       4.6593      1.00000
    395       5.0682      0.00000
    396       5.1839      0.00000
    397       5.3625      0.00000
    398       5.3862      0.00000
    399       5.5392      0.00000
    400       5.6676      0.00000
```

Pattern 2, reversed: 26 cycles, last rms(c) 0.0085, energy −1758.9066 eV, root mean square force 0.891 eV/Å.

```
 spin component 1
 k-point     2 :      -0.5000   -0.5000   -0.5000
  band No.  band energies     occupation
    389       4.4788      1.00000
    390       4.5721      1.00000
    391       4.6319      1.00000
    392       4.6515      1.00000
    393       4.7381      1.00000
    394       4.9678      0.99997
    395       5.0694      0.00068
    396       5.3042      0.00000
    397       5.3713      0.00000
    398       5.4234      0.00000
    399       5.4922      0.00000
    400       5.6427      0.00000
 spin component 1
 k-point     3 :       0.0000    0.0000    0.0000
  band No.  band energies     occupation
    389       4.4474      1.00000
    390       4.4755      1.00000
    391       4.5903      1.00000
    392       4.6142      1.00000
    393       4.6512      1.00000
    394       4.8712      1.00000
    395       5.0519      0.02464
    396       5.2345      0.00000
    397       5.3664      0.00000
    398       5.4100      0.00000
    399       5.4654      0.00000
    400       5.7057      0.00000
```

Pattern 3, forward: 27 cycles, last rms(c) 0.0078, energy −1758.8968 eV, root mean square force 0.824 eV/Å.

```
 spin component 1
 k-point     2 :      -0.5000   -0.5000   -0.5000
  band No.  band energies     occupation
    389       4.4566      1.00000
    390       4.5123      1.00000
    391       4.5555      1.00000
    392       4.6292      1.00000
    393       4.7105      1.00000
    394       4.8308      1.00000
    395       5.0601      0.00000
    396       5.0884      0.00000
    397       5.3219      0.00000
    398       5.3522      0.00000
    399       5.4553      0.00000
    400       5.6625      0.00000
 spin component 1
 k-point     3 :       0.0000    0.0000    0.0000
  band No.  band energies     occupation
    389       4.4497      1.00000
    390       4.4873      1.00000
    391       4.4929      1.00000
    392       4.5303      1.00000
    393       4.5781      1.00000
    394       4.6821      1.00000
    395       4.9775      0.00000
    396       5.1512      0.00000
    397       5.3040      0.00000
    398       5.3489      0.00000
    399       5.4639      0.00000
    400       5.6909      0.00000
```

Pattern 3, reversed: 25 cycles, last rms(c) 0.0061, energy −1758.8870 eV, root mean square force 0.808 eV/Å.

```
 spin component 1
 k-point     2 :      -0.5000   -0.5000   -0.5000
  band No.  band energies     occupation
    389       4.5697      1.00000
    390       4.6393      1.00000
    391       4.7021      1.00000
    392       4.7324      1.00000
    393       4.7514      1.00000
    394       4.8612      1.00000
    395       5.0809      0.00000
    396       5.1225      0.00000
    397       5.4591      0.00000
    398       5.5067      0.00000
    399       5.6559      0.00000
    400       5.7024      0.00000
 spin component 1
 k-point     3 :       0.0000    0.0000    0.0000
  band No.  band energies     occupation
    389       4.4864      1.00000
    390       4.5395      1.00000
    391       4.5606      1.00000
    392       4.6485      1.00000
    393       4.6881      1.00000
    394       4.7486      1.00000
    395       5.0651      0.00000
    396       5.1261      0.00000
    397       5.4411      0.00000
    398       5.5013      0.00000
    399       5.6071      0.00000
    400       5.8094      0.00000
```

| Pattern | Separation, forward (eV) | Reversed (eV) | Their mean (eV) | Less that at rest (meV) | Valence edge's shift (meV) | Conduction edge's shift (meV) |
| --- | --- | --- | --- | --- | --- | --- |
| 1 | 0.2435 | 0.3452 | 0.2944 | −92.1 | +52.8 | −39.4 |
| 2 | 0.2988 | 0.1989 | 0.2489 | −137.6 | +66.6 | −70.9 |
| 3 | 0.2069 | 0.2588 | 0.2328 | −153.7 | +44.0 | −109.7 |

The mean shift of the gap is −127.8 meV, with a standard error of 18.4 meV over the 3 patterns.

#### Main supercell at 600 K

Pattern 1, forward: 13 cycles, last rms(c) 0.0016, energy −1755.4663 eV, root mean square force 1.073 eV/Å.

```
 spin component 1
 k-point     2 :      -0.5000   -0.5000   -0.5000
  band No.  band energies     occupation
    389       4.4800      1.00000
    390       4.5650      1.00000
    391       4.6309      1.00000
    392       4.6891      1.00000
    393       4.7227      1.00000
    394       4.9573      0.99990
    395       5.0475      0.00406
    396       5.1851      0.00000
    397       5.3129      0.00000
    398       5.3366      0.00000
    399       5.3946      0.00000
    400       5.4583      0.00000
 spin component 1
 k-point     3 :       0.0000    0.0000    0.0000
  band No.  band energies     occupation
    389       4.4743      1.00000
    390       4.5181      1.00000
    391       4.5443      1.00000
    392       4.6005      1.00000
    393       4.6726      1.00000
    394       4.8388      1.00000
    395       5.0571      0.00044
    396       5.1328      0.00000
    397       5.2735      0.00000
    398       5.3314      0.00000
    399       5.3934      0.00000
    400       5.5439      0.00000
```

Pattern 1, reversed: 28 cycles, last rms(c) 0.0015, energy −1755.8368 eV, root mean square force 1.046 eV/Å.

```
 spin component 1
 k-point     2 :      -0.5000   -0.5000   -0.5000
  band No.  band energies     occupation
    389       4.5123      1.00000
    390       4.5707      1.00000
    391       4.6133      1.00000
    392       4.6308      1.00000
    393       4.7122      1.00000
    394       4.8059      1.00000
    395       5.0350      0.00000
    396       5.1681      0.00000
    397       5.3358      0.00000
    398       5.3711      0.00000
    399       5.4619      0.00000
    400       5.5315      0.00000
 spin component 1
 k-point     3 :       0.0000    0.0000    0.0000
  band No.  band energies     occupation
    389       4.4685      1.00000
    390       4.4922      1.00000
    391       4.5353      1.00000
    392       4.5999      1.00000
    393       4.6410      1.00000
    394       4.6685      1.00000
    395       5.0695      0.00000
    396       5.0971      0.00000
    397       5.2967      0.00000
    398       5.4004      0.00000
    399       5.4358      0.00000
    400       5.6204      0.00000
```

Pattern 2, forward: 12 cycles, last rms(c) 0.0015, energy −1755.3923 eV, root mean square force 1.216 eV/Å.

```
 spin component 1
 k-point     2 :      -0.5000   -0.5000   -0.5000
  band No.  band energies     occupation
    389       4.4936      1.00000
    390       4.5299      1.00000
    391       4.6350      1.00000
    392       4.6789      1.00000
    393       4.7047      1.00000
    394       4.8851      0.95911
    395       5.1158      0.00000
    396       5.1239      0.00000
    397       5.3328      0.00000
    398       5.3990      0.00000
    399       5.4617      0.00000
    400       5.7022      0.00000
 spin component 1
 k-point     3 :       0.0000    0.0000    0.0000
  band No.  band energies     occupation
    389       4.4349      1.00000
    390       4.5217      1.00000
    391       4.5621      1.00000
    392       4.6219      1.00000
    393       4.6366      1.00000
    394       4.7036      1.00000
    395       5.0477      0.00000
    396       5.1558      0.00000
    397       5.3607      0.00000
    398       5.3724      0.00000
    399       5.5852      0.00000
    400       5.7030      0.00000
```

Pattern 2, reversed: 58 cycles, last rms(c) 0.0002, energy −1756.0335 eV, root mean square force 1.137 eV/Å.

```
 spin component 1
 k-point     2 :      -0.5000   -0.5000   -0.5000
  band No.  band energies     occupation
    389       4.5089      1.00000
    390       4.5854      1.00000
    391       4.6356      1.00000
    392       4.6720      1.00000
    393       4.7598      1.00000
    394       4.9666      0.99999
    395       5.0786      0.00019
    396       5.2675      0.00000
    397       5.3742      0.00000
    398       5.4051      0.00000
    399       5.5063      0.00000
    400       5.6380      0.00000
 spin component 1
 k-point     3 :       0.0000    0.0000    0.0000
  band No.  band energies     occupation
    389       4.4908      1.00000
    390       4.4955      1.00000
    391       4.5944      1.00000
    392       4.6544      1.00000
    393       4.6748      1.00000
    394       4.9535      1.00000
    395       5.0023      0.96713
    396       5.2172      0.00000
    397       5.3433      0.00000
    398       5.4040      0.00000
    399       5.4731      0.00000
    400       5.6885      0.00000
```

Pattern 3, forward: 36 cycles, last rms(c) 0.0011, energy −1755.8538 eV, root mean square force 1.063 eV/Å.

```
 spin component 1
 k-point     2 :      -0.5000   -0.5000   -0.5000
  band No.  band energies     occupation
    389       4.4880      1.00000
    390       4.5380      1.00000
    391       4.5516      1.00000
    392       4.6579      1.00000
    393       4.6929      1.00000
    394       4.8118      0.99808
    395       4.9783      0.00000
    396       5.1005      0.00000
    397       5.2968      0.00000
    398       5.3445      0.00000
    399       5.4528      0.00000
    400       5.6187      0.00000
 spin component 1
 k-point     3 :       0.0000    0.0000    0.0000
  band No.  band energies     occupation
    389       4.4311      1.00000
    390       4.4869      1.00000
    391       4.5092      1.00000
    392       4.5605      1.00000
    393       4.6035      1.00000
    394       4.6852      1.00000
    395       4.9281      0.00000
    396       5.1055      0.00000
    397       5.2812      0.00000
    398       5.3127      0.00000
    399       5.4831      0.00000
    400       5.6422      0.00000
```

Pattern 3, reversed: 34 cycles, last rms(c) 0.0028, energy −1755.7669 eV, root mean square force 1.047 eV/Å.

```
 spin component 1
 k-point     2 :      -0.5000   -0.5000   -0.5000
  band No.  band energies     occupation
    389       4.6023      1.00000
    390       4.6750      1.00000
    391       4.7203      1.00000
    392       4.7659      1.00000
    393       4.7751      1.00000
    394       4.9071      0.99692
    395       5.0119      0.00000
    396       5.1015      0.00000
    397       5.4613      0.00000
    398       5.5319      0.00000
    399       5.6895      0.00000
    400       5.7284      0.00000
 spin component 1
 k-point     3 :       0.0000    0.0000    0.0000
  band No.  band energies     occupation
    389       4.5097      1.00000
    390       4.5593      1.00000
    391       4.5919      1.00000
    392       4.6709      1.00000
    393       4.7337      1.00000
    394       4.7796      1.00000
    395       5.0304      0.00000
    396       5.0814      0.00000
    397       5.4337      0.00000
    398       5.5434      0.00000
    399       5.6467      0.00000
    400       5.8317      0.00000
```

| Pattern | Separation, forward (eV) | Reversed (eV) | Their mean (eV) | Less that at rest (meV) | Valence edge's shift (meV) | Conduction edge's shift (meV) |
| --- | --- | --- | --- | --- | --- | --- |
| 1 | 0.2171 | 0.3104 | 0.2638 | −122.7 | +55.0 | −67.7 |
| 2 | 0.2528 | 0.1391 | 0.1959 | −190.6 | +84.6 | −106.0 |
| 3 | 0.1757 | 0.1893 | 0.1825 | −204.0 | +52.2 | −151.7 |

The mean shift of the gap is −172.4 meV, with a standard error of 25.1 meV over the 3 patterns.

### The small supercell, of 40 atoms

At rest its 394 electrons fill 197 and 197 bands in the two spins. VASP's settings, its cycles and its levels round the gap were:

```
ENCUT = 500
EDIFF = 1.2e-05
NBANDS = 233
ISMEAR = 0
SIGMA = 0.02
ISPIN = 2
NUPDOWN = 0
METAGGA = R2SCAN
LUSE_VDW = True
BPARAM = 11.95
CPARAM = 0.0093
ISYM = -1
```

```
       N       E                     dE             d eps       ncg     rms          rms(c)
DAV:   1     0.816706466281E+04    0.81671E+04   -0.18997E+05  3855   0.250E+03
DAV:   2     0.130693699609E+04   -0.68601E+04   -0.63912E+04  3660   0.103E+03
DAV:   3    -0.681294819235E+03   -0.19882E+04   -0.18418E+04  3660   0.536E+02
DAV:   4    -0.107231745535E+04   -0.39102E+03   -0.37812E+03  5145   0.296E+02
DAV:   5    -0.109437567838E+04   -0.22058E+02   -0.21118E+02  5160   0.682E+01
DAV:   6    -0.109589429151E+04   -0.15186E+01   -0.14700E+01  5610   0.166E+01    0.144E+02
DAV:   7    -0.886935418034E+03    0.20896E+03   -0.12386E+02  4635   0.425E+01    0.111E+02
DAV:   8    -0.882159149760E+03    0.47763E+01   -0.77046E+01  5475   0.299E+01    0.793E+01
DAV:   9    -0.882674032355E+03   -0.51488E+00   -0.81411E+00  4830   0.122E+01    0.463E+01
DAV:  10    -0.881985961374E+03    0.68807E+00   -0.34538E+00  4965   0.980E+00    0.101E+01
DAV:  11    -0.881766562543E+03    0.21940E+00   -0.10393E+00  5265   0.474E+00    0.689E+00
DAV:  12    -0.881754220128E+03    0.12342E-01   -0.30159E-01  5295   0.239E+00    0.323E+00
DAV:  13    -0.881764960373E+03   -0.10740E-01   -0.66314E-02  5055   0.126E+00    0.180E+00
DAV:  14    -0.881768385326E+03   -0.34250E-02   -0.24852E-02  5145   0.597E-01    0.123E+00
DAV:  15    -0.881767632260E+03    0.75307E-03   -0.81465E-03  5115   0.447E-01    0.948E-01
DAV:  16    -0.881766603241E+03    0.10290E-02   -0.38392E-03  4995   0.240E-01    0.453E-01
DAV:  17    -0.881766588220E+03    0.15020E-04   -0.13202E-03  4920   0.167E-01    0.281E-01
DAV:  18    -0.881766325960E+03    0.26226E-03   -0.56034E-04  5130   0.819E-02    0.208E-01
DAV:  19    -0.881766182334E+03    0.14363E-03   -0.10869E-04  3930   0.412E-02    0.172E-01
DAV:  20    -0.881765923767E+03    0.25857E-03   -0.11802E-04  4185   0.463E-02    0.722E-02
DAV:  21    -0.881765968604E+03   -0.44837E-04   -0.24903E-05  2520   0.301E-02    0.604E-02
DAV:  22    -0.881765754318E+03    0.21429E-03   -0.16371E-05  2430   0.205E-02    0.692E-02
DAV:  23    -0.881765961801E+03   -0.20748E-03   -0.53459E-06  2190   0.164E-02    0.606E-02
DAV:  24    -0.881765975505E+03   -0.13705E-04   -0.26345E-06  2040   0.105E-02    0.700E-02
DAV:  25    -0.881765935376E+03    0.40130E-04   -0.19172E-06  1995   0.950E-03    0.457E-02
DAV:  26    -0.881765908657E+03    0.26719E-04   -0.15041E-06  1980   0.807E-03    0.298E-02
DAV:  27    -0.881765894503E+03    0.14154E-04   -0.12302E-06  1980   0.716E-03    0.220E-02
DAV:  28    -0.881765883135E+03    0.11368E-04   -0.95280E-07  1980   0.613E-03
   1 F= -.88176588E+03 E0= -.88176588E+03  d E =-.912225-111  mag=     0.0000
```

```
 spin component 1
 k-point     2 :      -0.5000    0.0000    0.0000
  band No.  band energies     occupation
    192       4.2776      1.00000
    193       4.3869      1.00000
    194       4.4170      1.00000
    195       4.5277      1.00000
    196       4.6062      1.00000
    197       4.7670      1.00000
    198       5.1536      0.00000
    199       5.3666      0.00000
    200       5.5561      0.00000
    201       6.8337      0.00000
    202       7.0887      0.00000
    203       7.1574      0.00000
 spin component 1
 k-point     3 :      -0.5000   -0.5000   -0.5000
  band No.  band energies     occupation
    192       4.1982      1.00000
    193       4.3196      1.00000
    194       4.3917      1.00000
    195       4.4253      1.00000
    196       4.4768      1.00000
    197       4.5577      1.00000
    198       5.1082      0.00000
    199       5.2217      0.00000
    200       5.3758      0.00000
    201       6.6643      0.00000
    202       6.9600      0.00000
    203       7.0417      0.00000
```

In the supercell's zone the valence edge lies at (−0.5, 0, 0) in spin 1 (the other spin's is within 10 meV), and the conduction edge at (−0.5, −0.5, −0.5) in spin 1 (the other spin's is within 10 meV). The gap at rest is 5.1082 − 4.7670 = 0.3412 eV, the energy is −881.7659 eV, and the root mean square force 0.052 eV/Å.

Vibrations mix levels that are closer than a phonon's energy, which here reaches 78 meV. So each edge is followed as the mean of a group of levels, cut off at the widest spacing that starts within 78 meV of the edge and ends beyond 35 meV. That is one level for the valence edge, at 4.7670 eV, and one level for the conduction edge, at 5.1082 eV. Their separation at rest is 0.3412 eV, and its change is taken as the gap's shift.

#### Small supercell at 300 K

Pattern 1, forward: 20 cycles, last rms(c) 0.0093, energy −879.5472 eV, root mean square force 0.868 eV/Å.

```
 spin component 1
 k-point     2 :      -0.5000    0.0000    0.0000
  band No.  band energies     occupation
    192       4.2732      1.00000
    193       4.3992      1.00000
    194       4.4436      1.00000
    195       4.4939      1.00000
    196       4.5427      1.00000
    197       4.8781      1.00000
    198       5.0908      0.00000
    199       5.3184      0.00000
    200       5.4682      0.00000
    201       6.8481      0.00000
    202       7.0333      0.00000
    203       7.1947      0.00000
 spin component 1
 k-point     3 :      -0.5000   -0.5000   -0.5000
  band No.  band energies     occupation
    192       4.2229      1.00000
    193       4.2716      1.00000
    194       4.4043      1.00000
    195       4.4524      1.00000
    196       4.5434      1.00000
    197       4.6453      1.00000
    198       5.0430      0.00000
    199       5.1366      0.00000
    200       5.3156      0.00000
    201       6.5120      0.00000
    202       6.9167      0.00000
    203       7.0367      0.00000
```

Pattern 1, reversed: 42 cycles, last rms(c) 0.0019, energy −879.6345 eV, root mean square force 0.727 eV/Å.

```
 spin component 1
 k-point     2 :      -0.5000    0.0000    0.0000
  band No.  band energies     occupation
    192       4.3498      1.00000
    193       4.4305      1.00000
    194       4.4820      1.00000
    195       4.6578      1.00000
    196       4.7841      1.00000
    197       4.8301      0.99967
    198       5.0666      0.00000
    199       5.2187      0.00000
    200       5.4308      0.00000
    201       6.4910      0.00000
    202       6.8692      0.00000
    203       7.1821      0.00000
 spin component 1
 k-point     3 :      -0.5000   -0.5000   -0.5000
  band No.  band energies     occupation
    192       4.2234      1.00000
    193       4.3644      1.00000
    194       4.4907      1.00000
    195       4.5606      1.00000
    196       4.6127      1.00000
    197       4.7232      1.00000
    198       4.9350      0.00003
    199       5.1733      0.00000
    200       5.3533      0.00000
    201       6.5540      0.00000
    202       6.8777      0.00000
    203       6.9493      0.00000
```

Pattern 2, forward: 25 cycles, last rms(c) 0.0011, energy −879.7648 eV, root mean square force 0.791 eV/Å.

```
 spin component 1
 k-point     2 :      -0.5000    0.0000    0.0000
  band No.  band energies     occupation
    192       4.2862      1.00000
    193       4.3433      1.00000
    194       4.4747      1.00000
    195       4.5855      1.00000
    196       4.6023      1.00000
    197       4.8600      0.99676
    198       5.0074      0.00000
    199       5.2255      0.00000
    200       5.3844      0.00000
    201       6.6679      0.00000
    202       7.0486      0.00000
    203       7.1364      0.00000
 spin component 1
 k-point     3 :      -0.5000   -0.5000   -0.5000
  band No.  band energies     occupation
    192       4.1980      1.00000
    193       4.2794      1.00000
    194       4.3801      1.00000
    195       4.4662      1.00000
    196       4.5539      1.00000
    197       4.6600      1.00000
    198       5.0079      0.00000
    199       5.0989      0.00000
    200       5.3482      0.00000
    201       6.5024      0.00000
    202       6.9321      0.00000
    203       6.9949      0.00000
```

Pattern 2, reversed: 25 cycles, last rms(c) 0.0062, energy −879.5018 eV, root mean square force 0.967 eV/Å.

```
 spin component 1
 k-point     2 :      -0.5000    0.0000    0.0000
  band No.  band energies     occupation
    192       4.3002      1.00000
    193       4.3917      1.00000
    194       4.5344      1.00000
    195       4.6543      1.00000
    196       4.6949      1.00000
    197       4.7806      1.00000
    198       5.3709      0.00000
    199       5.4858      0.00000
    200       5.7452      0.00000
    201       6.8095      0.00000
    202       7.0387      0.00000
    203       7.0924      0.00000
 spin component 1
 k-point     3 :      -0.5000   -0.5000   -0.5000
  band No.  band energies     occupation
    192       4.2241      1.00000
    193       4.3692      1.00000
    194       4.4702      1.00000
    195       4.5419      1.00000
    196       4.5957      1.00000
    197       4.6687      1.00000
    198       5.1944      0.00000
    199       5.4232      0.00000
    200       5.4702      0.00000
    201       6.5746      0.00000
    202       6.9339      0.00000
    203       7.0129      0.00000
```

| Pattern | Separation, forward (eV) | Reversed (eV) | Their mean (eV) | Less that at rest (meV) | Valence edge's shift (meV) | Conduction edge's shift (meV) |
| --- | --- | --- | --- | --- | --- | --- |
| 1 | 0.1649 | 0.1049 | 0.1349 | −206.3 | +87.1 | −119.2 |
| 2 | 0.1479 | 0.4138 | 0.2809 | −60.3 | +53.3 | −7.0 |

The mean shift of the gap is −133.3 meV, with a standard error of 73.0 meV over the 2 patterns.

### Wider groups of levels

Displacements also make the edge's levels repel those a little further out. That narrows the gap in the real crystal too, but a supercell holds only a few of those levels, and one that happens to lie close can push far too hard. In a flat band the outermost level is also just that of the site which the displacements favour most. The mean of a wider group, cut off at the widest spacing between 0.15 and 0.35 eV from the edge, has none of these effects among its own levels, real or not, though it keeps those with deeper ones, and may take in other bands that move differently. Its difference from the edge's own shift is counted as an error. In the main supercell the wide groups have 2 and 5 of the valence and conduction levels, whose means lie 0.5545 eV apart at rest. In the small supercell the wide groups have 1 and 3 of the valence and conduction levels, whose means lie 0.4682 eV apart at rest.

| Supercell | T (K) | Pattern | Separation, forward (eV) | Reversed (eV) | Their mean less that at rest (meV) |
| --- | --- | --- | --- | --- | --- |
| Main | 0 | 1 | 0.4555 | 0.5179 | −67.8 |
| Main | 0 | 2 | 0.5371 | 0.4983 | −36.7 |
| Main | 0 | 3 | 0.4810 | 0.5569 | −35.5 |
| Main | 300 | 1 | 0.4183 | 0.5253 | −82.7 |
| Main | 300 | 2 | 0.5386 | 0.4527 | −58.8 |
| Main | 300 | 3 | 0.4785 | 0.5418 | −44.3 |
| Main | 600 | 1 | 0.3976 | 0.5008 | −105.2 |
| Main | 600 | 2 | 0.5095 | 0.4248 | −87.3 |
| Main | 600 | 3 | 0.4698 | 0.5060 | −66.6 |
| Small | 300 | 1 | 0.2870 | 0.3238 | −162.9 |
| Small | 300 | 2 | 0.2917 | 0.5820 | −31.4 |

### The amplitudes against DFT's forces

The displaced supercells also test the amplitudes. DFT's forces F do the work W = −F·u against the displacements u, which for harmonic motion is twice the energy E above rest. So 2E − W/2 is the quadratic part of DFT's energy, which should equal the potential's harmonic energy, and W/2 − E is the quartic part.

| T (K) | Pattern | Potential's harmonic energy (eV) | E, mean of the pair (eV) | W, mean of the pair (eV) | Quadratic part (eV) | Quartic part (eV) |
| --- | --- | --- | --- | --- | --- | --- |
| 0 | 1 | 2.375 | 2.668 | 5.372 | 2.650 | 0.018 |
| 0 | 2 | 2.375 | 2.645 | 5.339 | 2.620 | 0.025 |
| 0 | 3 | 2.375 | 2.611 | 5.242 | 2.602 | 0.010 |
| 300 | 1 | 3.810 | 4.314 | 8.666 | 4.296 | 0.019 |
| 300 | 2 | 3.810 | 4.278 | 8.606 | 4.253 | 0.025 |
| 300 | 3 | 3.810 | 4.191 | 8.382 | 4.192 | 0.000 |
| 600 | 1 | 6.524 | 7.432 | 14.951 | 7.388 | 0.044 |
| 600 | 2 | 6.524 | 7.370 | 14.889 | 7.296 | 0.074 |
| 600 | 3 | 6.524 | 7.273 | 14.375 | 7.358 | −0.085 |

The mean work over twice the potential's mean harmonic energy is r = 1.119 at 0 K, r = 1.122 at 300 K and r = 1.130 at 600 K. A ratio above 1, from either part, means that DFT's own amplitudes would be smaller. Their squares, and with them the shift, go as 1/√r at 0 K and nearer to 1/r when warm.

### Polar waves longer than the supercell

A periodic supercell holds no wave longer than itself, and so misses the long-range field of those longitudinal optical phonons, which binds a free electron and a free hole. That part is added by Fröhlich's model, to lowest order, over a sphere of wave vectors with the volume of the supercell's zone. Its radius is q = (6π²/1123)^(1/3) = 0.3750 Å⁻¹. A phonon of energy ħω and strength s moves an edge of mass m into the gap by s (e²k/π) [(n + 1) arctan(q/k) + (n/2) ln|(q − k)/(q + k)|], where k = √(2mω/ħ), n is its Bose occupation and e² = 14.400 eV Å. The second term, for absorption, works against the first, so this part need not grow on warming. Its singularity at q = k is rounded off over a tenth of k.

The phonons and strengths are the poles of the inverse of the direction-averaged permittivity, from this polymorph's Born charges, modes at Γ and electronic permittivity, ε∞ = 5.922. Those three are taken from the calculation of the permittivity and Born charges, by perturbation theory and finite displacements. Poles with strengths under 0.0001 are left out. The rest add up to 0.0965, and all together would give 1/ε∞ less the inverse of the static permittivity. The bands' curvatures are second differences of VASP's r²SCAN levels in the relaxed structure, at each edge and 0.05 Å⁻¹ to either side of it:

| Inverse mass (1/mₑ) | Along x | Along y | Along z |
| --- | --- | --- | --- |
| Holes | 0.430 | 0.420 | 0.693 |
| Electrons | 0.514 | 0.787 | 0.882 |

The masses are the inverses of these. The formula is averaged over 400 directions d, along each of which the inverse mass is the sum of d²/m over x, y and z. Those masses are from a run without a U that started from parallel spins, and the permittivity has its own calculation's spin order and U, so they need not be of the supercell's electronic state.

| Phonon (meV) | Strength s | Hole at 0 K (meV) | Electron at 0 K (meV) | Hole at 300 K (meV) | Electron at 300 K (meV) | Hole at 600 K (meV) | Electron at 600 K (meV) |
| --- | --- | --- | --- | --- | --- | --- | --- |
| 5.32 | 0.0019 | 0.7 | 0.6 | 3.2 | 2.8 | 6.1 | 5.3 |
| 8.08 | 0.0006 | 0.2 | 0.2 | 0.8 | 0.7 | 1.5 | 1.3 |
| 8.66 | 0.0009 | 0.4 | 0.3 | 1.3 | 1.1 | 2.3 | 2.0 |
| 9.05 | 0.0002 | 0.1 | 0.1 | 0.2 | 0.2 | 0.4 | 0.3 |
| 9.89 | 0.0005 | 0.2 | 0.2 | 0.6 | 0.6 | 1.1 | 1.0 |
| 11.06 | 0.0016 | 0.7 | 0.6 | 1.9 | 1.7 | 3.4 | 3.0 |
| 12.65 | 0.0004 | 0.2 | 0.2 | 0.5 | 0.4 | 0.8 | 0.7 |
| 13.83 | 0.0004 | 0.2 | 0.2 | 0.5 | 0.4 | 0.9 | 0.8 |
| 14.60 | 0.0077 | 4.1 | 3.6 | 8.6 | 7.6 | 14.5 | 12.9 |
| 16.59 | 0.0056 | 3.2 | 2.7 | 6.0 | 5.3 | 9.9 | 8.9 |
| 17.16 | 0.0015 | 0.9 | 0.7 | 1.6 | 1.4 | 2.6 | 2.3 |
| 19.13 | 0.0010 | 0.6 | 0.5 | 1.1 | 1.0 | 1.7 | 1.6 |
| 20.31 | 0.0018 | 1.1 | 0.9 | 1.8 | 1.6 | 2.9 | 2.6 |
| 20.51 | 0.0009 | 0.5 | 0.5 | 0.9 | 0.8 | 1.4 | 1.2 |
| 21.73 | 0.0004 | 0.2 | 0.2 | 0.4 | 0.3 | 0.6 | 0.5 |
| 25.17 | 0.0009 | 0.6 | 0.5 | 0.8 | 0.7 | 1.3 | 1.1 |
| 26.33 | 0.0001 | 0.1 | 0.1 | 0.1 | 0.1 | 0.2 | 0.2 |
| 26.92 | 0.0001 | 0.1 | 0.1 | 0.1 | 0.1 | 0.1 | 0.1 |
| 28.70 | 0.0007 | 0.5 | 0.4 | 0.7 | 0.6 | 1.0 | 0.9 |
| 29.63 | 0.0005 | 0.3 | 0.3 | 0.5 | 0.4 | 0.7 | 0.6 |
| 31.36 | 0.0018 | 1.3 | 1.1 | 1.7 | 1.5 | 2.4 | 2.2 |
| 36.43 | 0.0005 | 0.4 | 0.3 | 0.5 | 0.4 | 0.6 | 0.6 |
| 38.33 | 0.0013 | 1.0 | 0.9 | 1.2 | 1.1 | 1.6 | 1.5 |
| 40.58 | 0.0007 | 0.6 | 0.5 | 0.7 | 0.6 | 0.9 | 0.8 |
| 43.63 | 0.0003 | 0.3 | 0.2 | 0.3 | 0.3 | 0.4 | 0.4 |
| 44.72 | 0.0024 | 2.0 | 1.7 | 2.3 | 2.0 | 2.9 | 2.6 |
| 47.04 | 0.0001 | 0.1 | 0.1 | 0.1 | 0.1 | 0.1 | 0.1 |
| 47.45 | 0.0004 | 0.3 | 0.3 | 0.4 | 0.3 | 0.5 | 0.4 |
| 48.26 | 0.0003 | 0.3 | 0.3 | 0.3 | 0.3 | 0.4 | 0.4 |
| 50.31 | 0.0013 | 1.1 | 1.0 | 1.3 | 1.1 | 1.6 | 1.4 |
| 52.88 | 0.0002 | 0.2 | 0.2 | 0.2 | 0.2 | 0.3 | 0.3 |
| 54.61 | 0.0020 | 1.8 | 1.6 | 1.9 | 1.7 | 2.3 | 2.1 |
| 57.51 | 0.0004 | 0.3 | 0.3 | 0.4 | 0.3 | 0.4 | 0.4 |
| 59.22 | 0.0002 | 0.2 | 0.1 | 0.2 | 0.2 | 0.2 | 0.2 |
| 59.60 | 0.0003 | 0.2 | 0.2 | 0.3 | 0.2 | 0.3 | 0.3 |
| 61.07 | 0.0012 | 1.1 | 1.0 | 1.1 | 1.0 | 1.3 | 1.2 |
| 61.95 | 0.0006 | 0.5 | 0.5 | 0.6 | 0.5 | 0.6 | 0.6 |
| 63.43 | 0.0001 | 0.1 | 0.1 | 0.1 | 0.1 | 0.1 | 0.1 |
| 64.59 | 0.0011 | 1.0 | 0.9 | 1.0 | 0.9 | 1.2 | 1.1 |
| 65.70 | 0.0010 | 0.9 | 0.8 | 1.0 | 0.9 | 1.1 | 1.0 |
| 67.14 | 0.0021 | 2.0 | 1.8 | 2.1 | 1.9 | 2.4 | 2.2 |
| 68.68 | 0.0017 | 1.6 | 1.4 | 1.6 | 1.5 | 1.9 | 1.7 |
| 69.43 | 0.0010 | 1.0 | 0.9 | 1.0 | 0.9 | 1.1 | 1.0 |
| 70.22 | 0.0009 | 0.8 | 0.7 | 0.9 | 0.8 | 1.0 | 0.9 |
| 71.90 | 0.0005 | 0.5 | 0.4 | 0.5 | 0.4 | 0.6 | 0.5 |
| 72.30 | 0.0002 | 0.2 | 0.2 | 0.2 | 0.2 | 0.2 | 0.2 |
| 72.96 | 0.0001 | 0.1 | 0.1 | 0.1 | 0.1 | 0.1 | 0.1 |
| 73.44 | 0.0004 | 0.4 | 0.3 | 0.4 | 0.4 | 0.4 | 0.4 |
| 74.93 | 0.0025 | 2.5 | 2.2 | 2.6 | 2.3 | 2.8 | 2.6 |
| 76.11 | 0.0014 | 1.4 | 1.2 | 1.4 | 1.3 | 1.6 | 1.5 |
| 78.34 | 0.0046 | 4.5 | 4.1 | 4.6 | 4.2 | 5.1 | 4.7 |
| 81.26 | 0.0221 | 22.2 | 19.9 | 22.6 | 20.4 | 24.6 | 22.8 |
| 83.02 | 0.0098 | 9.9 | 8.8 | 10.0 | 9.0 | 10.9 | 10.1 |
| 84.85 | 0.0057 | 5.8 | 5.2 | 5.9 | 5.3 | 6.4 | 5.9 |
| Sum | 0.0965 | 81.4 | 72.2 | 100.8 | 90.0 | 131.7 | 119.5 |

Both edges move into the gap, so its shift is minus their sum. A band isn't parabolic over the whole sphere, so the sum is repeated with every mass halved and doubled, and the larger change is its error bar.

| T (K) | Shift of the gap (meV) | With the masses halved | Doubled | Error bar |
| --- | --- | --- | --- | --- |
| 0 | −153.6 | −119.1 | −191.2 | 37.6 |
| 300 | −190.8 | −149.4 | −232.2 | 41.5 |
| 600 | −251.2 | −201.3 | −289.6 | 49.9 |

Fröhlich's coupling constant, the sum of s e²k/2ħω averaged over directions, is 2.56 for holes and 2.15 for electrons with these masses. Thermally averaged masses and one effective phonon would give other constants.

### Thermal expansion

The gap's change with volume hasn't been calculated, so the shifts are at a fixed lattice.

### Error bars and the sum

The sampling error is the standard error over the patterns. The error from the choice of levels is the difference from the wide groups' mean shifts, of −46.7 meV at 0 K, −61.9 meV at 300 K and −86.4 meV at 600 K. The error from the size is the difference between the two supercells' wide groups at 300 K, |−61.9 − (−97.1)| = 35.2 meV, or that difference's standard error of 66.7 meV if it is more. It includes the smaller supercell's sampling noise and its coarser sum over the electrons' wave vectors, and tests no direction in which the two are equally long. At another temperature it is multiplied by the ratio of the wide groups' shifts, capped at 2. The error from the amplitudes is the shift times |1/√r − 1| at 0 K, and times |1/r − 1| above.

| T (K) | Sampling (meV) | Choice of levels (meV) | Supercell's size, by the wider groups (meV) | Amplitudes (meV) | In quadrature (meV) | DFT's restoring work over the harmonic one |
| --- | --- | --- | --- | --- | --- | --- |
| 0 | 14.4 | 39.3 | 50.2 | 4.7 | 65.6 | 1.12 |
| 300 | 18.4 | 65.9 | 66.7 | 13.9 | 96.5 | 1.12 |
| 600 | 25.1 | 86.0 | 93.0 | 19.8 | 130.7 | 1.13 |

The parts add up as follows, and their bars in quadrature.

| T (K) | In the supercell (meV) | By longer polar waves (meV) | In all (meV) | In all, as a share of the gap at rest (%) |
| --- | --- | --- | --- | --- |
| 0 | −86 ± 66 | −154 ± 38 | −240 ± 76 | −67.0 ± 21.2 |
| 300 | −128 ± 97 | −191 ± 41 | −319 ± 105 | −89.1 ± 29.3 |
| 600 | −172 ± 131 | −251 ± 50 | −423 ± 140 | −118.1 ± 39.1 |

Between 300 and 600 K the slope is (−423 − (−319))/300 = −0.347 meV/K. The patterns' own slopes in the supercell are −0.102, −0.177 and −0.168 meV/K, with a standard error of 0.024. The errors from the levels, the size and the amplitudes change between those temperatures by 0.067, 0.088 and 0.020 meV/K, and all four in quadrature give ±0.115 meV/K.

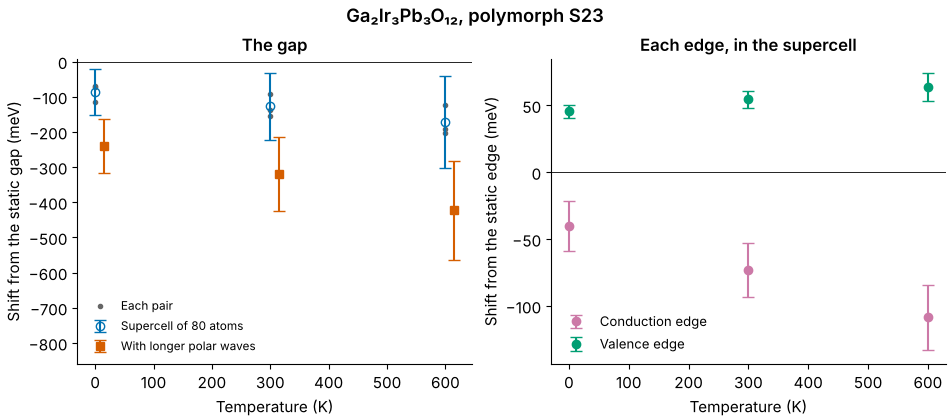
The gap's shift from its value with the atoms at rest, with its error bars (left), and each edge's shift in the main supercell, with its standard error (right). Points of one temperature are set a little apart.

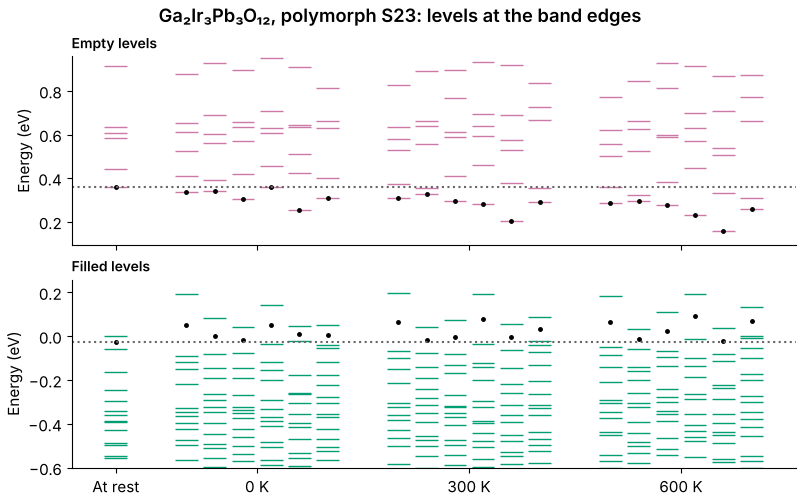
The levels at each band edge's wave vector in the main supercell, at rest and in each displaced arrangement that is used, measured from the highest filled level at rest. Black dots are the means that stand for the edges, and the dotted lines are those at rest.

### Limits

The whole shift at 300 K and at 600 K is over three quarters of the gap at rest, and at 600 K it is larger than that gap. The treatment assumes a shift that is small beside the gap, so such a value is only formal. It shows a strong coupling, and isn't a prediction that the gap closes.

No bar covers the functional's error in the coupling. Self-trapping, spin disorder and spin–orbit coupling are left out. Each edge is followed at one wave vector and in one spin, and another may pass it.

The conduction edge lies among many close levels, so its outermost ones pick out whichever sites the displacements favour. Reversal doesn't cancel that, and it grows with the supercell. Its wider group moves by −1, −7 and −22 meV, which that edge's standard errors don't cover, and the error from the choice of levels is one-sided, towards a smaller shift.

The highest filled and the lowest empty level come within 0.15 eV of each other in 1 of 6 arrangements at 0 K, 3 of 6 arrangements at 300 K and 6 of 6 arrangements at 600 K. The least gap among them is 0.00 eV. So those rows are beyond what frozen displacements can describe well.

The potential takes no account of this state's spins, on which its structure and stiffness can depend.

The longer polar waves' part is for a free electron and a free hole, and would be smaller for a bound pair. Its bar is from halving and doubling the masses. They come from a run without a U that started from parallel spins, so this state's own may lie outside that range.

Thermal expansion is left out.

### Wall time and hardware

Phonons by finite displacements in PET-OMat, supercells of 80 and 40 atoms: 99 s of wall time on 16 virtual x86-64 CPUs (AMD EPYC), loading included
The supercells ran on VASP 6.6.1 with local patches, in revision r10 of those patches

## Absorption with the atoms in motion, of Ga2Ir3Pb3O12 in polymorph S23

Structure: S23 (P-1), 40 atoms
Spins: collinear, with opposed sublattices (Ir↑, Ir↑, Ir↓, Ir↓), held fully ordered at every temperature; U − J: none

Displacing a supercell's atoms lets light drive transitions that the static crystal forbids, by momentum or by symmetry, and it shifts and smears the allowed ones. So the independent-particle spectrum of the main supercell of 80 atoms, from the calculation of the gap against temperature, is compared at rest and as displaced for 300 K. Each is VASP's, in r²SCAN+rVV10 at the held density, on a 3×2×2 mesh of 6 distinct wave vectors, with Gaussians of 0.1 eV. It is used up to 4.40 eV, within which the empty bands cover every transition. The density comes from one wave vector and the mesh need not have the crystal's symmetry, so directions that should be alike can differ a little.

### At rest

The least gap on the mesh is 0.4027 eV. VASP printed these diagonal components:

```
  frequency dependent IMAGINARY DIELECTRIC FUNCTION (independent particle, no local field effects) density-density
     E(ev)      X         Y         Z
    0.000000   -0.000000   -0.000000   -0.000000
    0.100000    0.007191    0.039454    0.009308
    0.200000    0.016298    0.021705    0.017321
    0.300000    0.162787    0.144679    0.315958
    0.400000    1.326046    1.175958    2.723728
    0.500000    2.068428    3.096926    5.031095
    0.600000    2.158868    7.611979    6.355386
    0.700000    4.166350   11.979987    7.703564
    0.800000    5.874759   11.194024    6.855691
    0.900000    5.135929    8.891452    6.163965
    1.000000    4.006804    6.571044    4.770703
    1.100000    3.420979    6.026753    3.957494
    1.200000    3.258107    6.395630    3.223623
    1.300000    3.300429    5.475023    2.526435
    1.400000    2.585713    4.040517    1.755637
    1.500000    1.626131    2.646582    1.240320
    1.600000    0.985901    1.766468    0.936756
    1.700000    0.634175    1.141069    0.568538
    1.800000    0.496472    0.743869    0.309128
    1.900000    0.639290    0.595056    0.426890
    2.000000    0.954836    0.913721    0.768160
    2.100000    1.214778    1.535606    1.121434
    2.200000    1.771422    2.056266    1.575797
    2.300000    2.698565    2.896719    1.844071
    2.400000    3.235160    3.385194    1.993197
    2.500000    2.801962    3.810613    2.215783
    2.600000    2.499512    3.579257    2.604101
    2.700000    2.390213    3.400602    3.060758
    2.800000    2.565495    3.878429    3.310419
    2.900000    2.738952    3.906131    3.214208
    3.000000    3.013933    3.472773    3.006693
    3.100000    3.113675    3.214880    2.891748
    3.200000    2.868147    3.260481    3.027385
    3.300000    2.653144    3.320669    3.039210
    3.400000    2.579976    3.312693    2.985384
    3.500000    2.521830    3.017465    2.811951
    3.600000    2.570982    2.982751    2.747830
    3.700000    2.700333    2.912919    2.759276
    3.800000    2.672042    2.818199    2.754264
    3.900000    2.843625    2.839860    2.840733
    4.000000    3.080720    3.106548    2.759654
    4.100000    3.182185    3.602488    2.766927
    4.200000    3.214039    3.422611    2.777458
    4.300000    3.833633    3.347395    3.009146
    4.400000    4.257010    3.638181    3.266194
```

### At 300 K, pattern 1, forward

The least gap on the mesh is 0.1244 eV. VASP printed these diagonal components:

```
  frequency dependent IMAGINARY DIELECTRIC FUNCTION (independent particle, no local field effects) density-density
     E(ev)      X         Y         Z
    0.000000   -0.000000   -0.000000   -0.000000
    0.100000    4.247337    5.055981    3.351370
    0.200000    7.202440    5.947964    5.068311
    0.300000    4.488569    5.700616    4.486175
    0.400000    3.436126    6.470618    7.180840
    0.500000    3.305007    8.016378    7.281461
    0.600000    3.420531    9.018021    5.320674
    0.700000    4.417928    9.122828    5.575632
    0.800000    5.173724    8.743074    6.020696
    0.900000    4.691210    8.210820    5.491721
    1.000000    3.885545    7.295873    4.236621
    1.100000    3.435949    5.544338    3.374618
    1.200000    3.279595    4.202640    2.849055
    1.300000    2.864051    3.643857    2.365378
    1.400000    2.154578    3.154955    1.846448
    1.500000    1.514566    2.429244    1.437354
    1.600000    1.154525    1.695707    1.187199
    1.700000    0.889750    1.134222    0.949837
    1.800000    0.886489    0.967858    0.926401
    1.900000    1.181113    1.124877    1.059691
    2.000000    1.603647    1.454612    1.397018
    2.100000    1.807220    1.897287    1.631499
    2.200000    2.148887    2.528444    1.878699
    2.300000    2.553631    2.758839    2.119116
    2.400000    2.767046    2.839363    2.216375
    2.500000    2.718198    2.827029    2.447543
    2.600000    2.660149    2.876066    2.823179
    2.700000    2.708217    3.128791    3.048844
    2.800000    2.729109    3.287879    3.258626
    2.900000    2.777197    3.020232    3.099336
    3.000000    2.871133    2.869881    2.902613
    3.100000    2.940213    3.054018    2.904661
    3.200000    2.902326    3.131100    2.949508
    3.300000    2.840257    3.275164    3.056190
    3.400000    2.732423    3.382778    3.028594
    3.500000    2.727204    3.169188    2.782778
    3.600000    2.765505    3.078078    2.730199
    3.700000    2.888366    3.051948    2.817943
    3.800000    3.065092    3.198078    2.800212
    3.900000    3.286295    3.383564    2.844047
    4.000000    3.636731    3.445297    2.975561
    4.100000    3.679819    3.518386    3.102571
    4.200000    3.590332    3.605988    3.252109
    4.300000    3.716109    3.801710    3.567109
    4.400000    4.057760    4.046040    3.991845
```

### At 300 K, pattern 1, reversed

The least gap on the mesh is 0.2238 eV. VASP printed these diagonal components:

```
  frequency dependent IMAGINARY DIELECTRIC FUNCTION (independent particle, no local field effects) density-density
     E(ev)      X         Y         Z
    0.000000    0.000000   -0.000000   -0.000000
    0.100000    0.783891    0.761558    0.846447
    0.200000    2.578305    1.774761    1.696415
    0.300000    3.685963    2.656296    2.505440
    0.400000    3.665426    4.673295    4.100651
    0.500000    3.870392    8.930261    6.655375
    0.600000    4.905228   12.038623    8.529108
    0.700000    5.607153   12.076507    8.996418
    0.800000    5.933298   10.647733    7.846312
    0.900000    5.242297    8.676721    6.619007
    1.000000    4.070995    7.468115    5.508196
    1.100000    3.478482    7.032699    4.182461
    1.200000    3.059608    5.876114    2.969850
    1.300000    2.774206    5.061132    2.266931
    1.400000    2.316973    3.744046    1.738239
    1.500000    1.653110    2.306951    1.200400
    1.600000    1.148337    1.527463    0.850051
    1.700000    0.951042    1.126342    0.676636
    1.800000    1.027883    1.081412    0.703586
    1.900000    1.117543    1.235046    0.866977
    2.000000    1.395605    1.785747    1.101274
    2.100000    1.964010    2.723217    1.499929
    2.200000    2.542872    3.243049    1.738248
    2.300000    2.850349    3.667525    2.022348
    2.400000    2.857314    3.836105    2.384899
    2.500000    2.803059    3.910367    2.700434
    2.600000    2.909769    3.990932    2.898848
    2.700000    2.882585    3.907650    2.994962
    2.800000    2.906737    3.764117    3.048336
    2.900000    2.870408    3.792021    3.067749
    3.000000    2.818264    3.848643    3.259838
    3.100000    2.730642    3.638174    3.221471
    3.200000    2.672637    3.478871    3.090089
    3.300000    2.622050    3.284771    2.918576
    3.400000    2.799644    3.116806    2.770696
    3.500000    2.934265    3.192927    2.751680
    3.600000    2.822807    3.244663    2.762713
    3.700000    2.891638    3.130189    2.812800
    3.800000    3.120805    3.263080    2.865117
    3.900000    3.256997    3.444299    2.854226
    4.000000    3.532517    3.601552    2.956556
    4.100000    3.656003    3.597340    3.081638
    4.200000    3.886279    3.703530    3.204946
    4.300000    4.121865    3.916014    3.452400
    4.400000    4.233974    4.176627    3.934931
```

### At 300 K, pattern 2, forward

The least gap on the mesh is 0.2827 eV. VASP printed these diagonal components:

```
  frequency dependent IMAGINARY DIELECTRIC FUNCTION (independent particle, no local field effects) density-density
     E(ev)      X         Y         Z
    0.000000   -0.000000   -0.000000   -0.000000
    0.100000    0.226315    1.027725    0.195544
    0.200000    0.502275    0.518107    0.387737
    0.300000    1.584116    1.440933    1.412094
    0.400000    2.239775    5.324765    3.642334
    0.500000    3.010407    9.611724    5.440658
    0.600000    4.105970   11.191836    5.616577
    0.700000    4.614446   10.144457    6.214143
    0.800000    4.750919    9.256351    6.520895
    0.900000    4.418259    7.544921    5.268644
    1.000000    3.970652    6.923441    4.139018
    1.100000    3.649596    6.877810    3.288150
    1.200000    3.703500    6.171972    2.590546
    1.300000    3.554860    5.272644    2.116412
    1.400000    2.987271    4.128848    1.573263
    1.500000    2.171805    2.933783    1.330965
    1.600000    1.276667    1.814760    1.108824
    1.700000    0.998888    1.439504    0.801927
    1.800000    1.177491    1.486014    0.768622
    1.900000    1.179793    1.379697    0.932034
    2.000000    1.337798    1.603512    1.195507
    2.100000    1.937540    2.096687    1.596316
    2.200000    2.511508    2.481823    1.899690
    2.300000    2.644825    2.932624    2.004876
    2.400000    2.621678    3.083685    2.209057
    2.500000    2.462269    3.057614    2.452590
    2.600000    2.340914    2.921129    2.609026
    2.700000    2.367408    3.043788    2.784103
    2.800000    2.560173    3.355713    2.896564
    2.900000    2.853685    3.390363    3.031145
    3.000000    3.053483    3.384037    3.142152
    3.100000    2.951201    3.468788    3.067988
    3.200000    2.795258    3.808265    3.088034
    3.300000    2.770495    3.853122    3.100691
    3.400000    2.748574    3.625008    3.030787
    3.500000    2.827127    3.419498    2.949914
    3.600000    2.770338    3.350474    2.913704
    3.700000    2.723471    3.377605    3.024407
    3.800000    2.808374    3.391549    3.168086
    3.900000    3.015393    3.457236    3.125196
    4.000000    3.332918    3.567499    2.994899
    4.100000    3.704648    3.627722    3.048008
    4.200000    3.969756    3.656903    3.252704
    4.300000    3.956924    3.707513    3.419633
    4.400000    4.150703    4.088655    3.691544
```

### At 300 K, pattern 2, reversed

The least gap on the mesh is 0.0934 eV. VASP printed these diagonal components:

```
  frequency dependent IMAGINARY DIELECTRIC FUNCTION (independent particle, no local field effects) density-density
     E(ev)      X         Y         Z
    0.000000    0.000000    0.000000    0.000000
    0.100000    5.806036    1.591124    5.144553
    0.200000    6.955268    2.397843    6.402275
    0.300000    3.314725    3.078688    5.303435
    0.400000    2.862674    5.222720    9.526960
    0.500000    3.309005    6.782154    9.839581
    0.600000    4.969477    7.762192    7.817344
    0.700000    6.144392    8.707760    6.697857
    0.800000    5.891653    9.899166    5.958484
    0.900000    4.994564    9.231314    5.383533
    1.000000    4.007489    8.225402    5.109174
    1.100000    3.133649    7.268064    4.193758
    1.200000    2.595170    6.163400    3.106289
    1.300000    2.225991    4.777096    2.401859
    1.400000    1.972936    3.471222    1.898478
    1.500000    1.440528    2.248410    1.470081
    1.600000    1.063338    1.594471    1.198286
    1.700000    0.863589    1.141735    0.964972
    1.800000    0.816176    0.986576    0.999178
    1.900000    0.985499    1.092993    1.189684
    2.000000    1.382551    1.555308    1.602617
    2.100000    1.852989    2.338227    1.930825
    2.200000    2.472898    3.145806    2.270609
    2.300000    2.679234    3.213070    2.261709
    2.400000    2.763627    3.473432    2.224121
    2.500000    2.714659    3.697097    2.508289
    2.600000    2.654444    3.447173    2.575319
    2.700000    2.835542    3.202125    2.638663
    2.800000    3.074501    3.319999    2.909984
    2.900000    3.262045    3.456317    3.035409
    3.000000    3.225879    3.342543    2.998229
    3.100000    3.043905    3.219177    3.005310
    3.200000    3.041861    3.240324    3.108137
    3.300000    2.863032    3.129164    2.971112
    3.400000    2.675286    3.107864    2.815028
    3.500000    2.797887    3.084659    2.831052
    3.600000    2.995457    2.997745    2.760179
    3.700000    3.032107    2.958330    2.821292
    3.800000    2.993569    3.083424    2.956800
    3.900000    3.041950    3.270810    2.927671
    4.000000    3.065307    3.365174    2.939884
    4.100000    3.370843    3.583087    3.229538
    4.200000    3.798613    3.871378    3.488458
    4.300000    3.940427    4.010149    3.689506
    4.400000    4.197150    4.132905    3.917073
```

### The onset and the weight

VASP's data file has the same curves more finely. Averaged over the three directions, over steps of 0.02 eV, and over each pair of arrangements, they are:

```
E (eV), at rest, pattern 1, pattern 2
0.02 0.0053 0.4778 0.4564
0.04 0.0101 0.9670 0.9252
0.06 0.0140 1.4731 1.4075
0.08 0.0169 1.9916 1.8862
0.10 0.0186 2.5058 2.3267
0.12 0.0192 2.9881 2.6853
0.14 0.0191 3.4055 2.9231
0.16 0.0184 3.7282 3.0206
0.18 0.0179 3.9390 2.9867
0.20 0.0186 4.0390 2.8582
0.22 0.0228 4.0490 2.6914
0.24 0.0347 4.0044 2.5478
0.26 0.0616 3.9458 2.4808
0.28 0.1153 3.9103 2.5256
0.30 0.2116 3.9247 2.6967
0.32 0.3688 4.0038 2.9886
0.34 0.6024 4.1514 3.3800
0.36 0.9186 4.3621 3.8382
0.38 1.3079 4.6245 4.3246
0.40 1.7421 4.9222 4.8004
0.42 2.1800 5.2364 5.2333
0.44 2.5790 5.5483 5.6026
0.46 2.9112 5.8419 5.9025
0.48 3.1753 6.1073 6.1401
0.50 3.3993 6.3414 6.3303
0.52 3.6308 6.5472 6.4884
0.54 3.9210 6.7312 6.6245
0.56 4.3067 6.9002 6.7414
0.58 4.7986 7.0579 6.8371
0.60 5.3784 7.2045 6.9091
0.62 6.0044 7.3366 6.9586
0.64 6.6221 7.4491 6.9920
0.66 7.1767 7.5372 7.0193
0.68 7.6245 7.5981 7.0497
0.70 7.9415 7.6311 7.0874
0.72 8.1261 7.6371 7.1282
0.74 8.1954 7.6173 7.1599
0.76 8.1767 7.5711 7.1657
0.78 8.0965 7.4968 7.1298
0.80 7.9725 7.3922 7.0430
0.82 7.8106 7.2567 6.9063
0.84 7.6076 7.0927 6.7306
0.86 7.3586 6.9055 6.5332
0.88 7.0631 6.7018 6.3322
0.90 6.7290 6.4883 6.1413
0.92 6.3725 6.2702 5.9672
0.94 6.0147 6.0508 5.8100
0.96 5.6765 5.8327 5.6657
0.98 5.3748 5.6187 5.5290
1.00 5.1193 5.4115 5.3959
1.02 4.9129 5.2136 5.2641
1.04 4.7522 5.0261 5.1324
1.06 4.6302 4.8481 5.0006
1.08 4.5384 4.6766 4.8683
1.10 4.4695 4.5081 4.7351
1.12 4.4177 4.3400 4.6006
1.14 4.3791 4.1724 4.4648
1.16 4.3496 4.0080 4.3281
1.18 4.3232 3.8514 4.1913
1.20 4.2915 3.7071 4.0552
1.22 4.2441 3.5780 3.9204
1.24 4.1715 3.4636 3.7873
1.26 4.0673 3.3605 3.6554
1.28 3.9306 3.2623 3.5240
1.30 3.7661 3.1621 3.3913
1.32 3.5819 3.0533 3.2558
1.34 3.3871 2.9319 3.1160
1.36 3.1889 2.7964 2.9717
1.38 2.9909 2.6486 2.8233
1.40 2.7939 2.4923 2.6719
1.42 2.5968 2.3329 2.5194
1.44 2.3993 2.1758 2.3675
1.46 2.2034 2.0256 2.2181
1.48 2.0144 1.8857 2.0728
1.50 1.8389 1.7577 1.9330
1.52 1.6824 1.6413 1.7997
1.54 1.5469 1.5353 1.6736
1.56 1.4301 1.4375 1.5550
1.58 1.3266 1.3464 1.4446
1.60 1.2298 1.2609 1.3434
1.62 1.1352 1.1814 1.2530
1.64 1.0413 1.1091 1.1755
1.66 0.9493 1.0462 1.1129
1.68 0.8620 0.9945 1.0664
1.70 0.7818 0.9554 1.0360
1.72 0.7104 0.9295 1.0203
1.74 0.6482 0.9158 1.0163
1.76 0.5950 0.9128 1.0203
1.78 0.5511 0.9190 1.0288
1.80 0.5172 0.9327 1.0390
1.82 0.4948 0.9529 1.0498
1.84 0.4860 0.9792 1.0617
1.86 0.4926 1.0118 1.0767
1.88 0.5157 1.0512 1.0976
1.90 0.5546 1.0981 1.1273
1.92 0.6070 1.1531 1.1680
1.94 0.6691 1.2168 1.2208
1.96 0.7368 1.2892 1.2856
1.98 0.8072 1.3696 1.3615
2.00 0.8790 1.4566 1.4467
2.02 0.9528 1.5483 1.5395
2.04 1.0302 1.6422 1.6384
2.06 1.1123 1.7363 1.7419
2.08 1.1994 1.8292 1.8491
2.10 1.2908 1.9204 1.9588
2.12 1.3854 2.0100 2.0698
2.14 1.4827 2.0980 2.1797
2.16 1.5832 2.1841 2.2849
2.18 1.6888 2.2673 2.3808
2.20 1.8018 2.3464 2.4626
2.22 1.9243 2.4203 2.5263
2.24 2.0569 2.4888 2.5707
2.26 2.1975 2.5518 2.5979
2.28 2.3408 2.6094 2.6131
2.30 2.4789 2.6616 2.6228
2.32 2.6028 2.7075 2.6333
2.34 2.7051 2.7462 2.6490
2.36 2.7825 2.7768 2.6712
2.38 2.8359 2.7998 2.6988
2.40 2.8704 2.8166 2.7292
2.42 2.8928 2.8301 2.7587
2.44 2.9089 2.8434 2.7840
2.46 2.9225 2.8590 2.8025
2.48 2.9342 2.8783 2.8129
2.50 2.9424 2.9013 2.8150
2.52 2.9450 2.9266 2.8097
2.54 2.9404 2.9529 2.7990
2.56 2.9288 2.9788 2.7850
2.58 2.9122 3.0035 2.7705
2.60 2.8945 3.0264 2.7583
2.62 2.8807 3.0472 2.7512
2.64 2.8759 3.0658 2.7519
2.66 2.8846 3.0824 2.7620
2.68 2.9097 3.0975 2.7824
2.70 2.9514 3.1118 2.8124
2.72 3.0071 3.1258 2.8499
2.74 3.0715 3.1394 2.8920
2.76 3.1381 3.1517 2.9358
2.78 3.1997 3.1610 2.9788
2.80 3.2505 3.1654 3.0193
2.82 3.2866 3.1631 3.0566
2.84 3.3065 3.1538 3.0907
2.86 3.3111 3.1390 3.1214
2.88 3.3032 3.1215 3.1484
2.90 3.2861 3.1047 3.1712
2.92 3.2636 3.0921 3.1885
2.94 3.2387 3.0853 3.1994
2.96 3.2134 3.0848 3.2033
2.98 3.1885 3.0888 3.2001
3.00 3.1645 3.0950 3.1908
3.02 3.1416 3.1004 3.1769
3.04 3.1203 3.1024 3.1610
3.06 3.1014 3.0997 3.1456
3.08 3.0857 3.0924 3.1333
3.10 3.0737 3.0814 3.1265
3.12 3.0653 3.0691 3.1268
3.14 3.0600 3.0576 3.1346
3.16 3.0568 3.0485 3.1484
3.18 3.0545 3.0421 3.1650
3.20 3.0519 3.0374 3.1799
3.22 3.0474 3.0329 3.1881
3.24 3.0400 3.0270 3.1858
3.26 3.0294 3.0190 3.1715
3.28 3.0169 3.0094 3.1464
3.30 3.0045 2.9996 3.1145
3.32 2.9943 2.9910 3.0807
3.34 2.9871 2.9845 3.0501
3.36 2.9812 2.9799 3.0261
3.38 2.9732 2.9761 3.0099
3.40 2.9588 2.9717 3.0007
3.42 2.9350 2.9654 2.9963
3.44 2.9018 2.9570 2.9942
3.46 2.8620 2.9468 2.9922
3.48 2.8209 2.9362 2.9891
3.50 2.7844 2.9265 2.9850
3.52 2.7572 2.9184 2.9801
3.54 2.7426 2.9122 2.9751
3.56 2.7409 2.9075 2.9706
3.58 2.7505 2.9037 2.9671
3.60 2.7673 2.9007 2.9648
3.62 2.7860 2.8992 2.9641
3.64 2.8009 2.9003 2.9658
3.66 2.8075 2.9055 2.9705
3.68 2.8036 2.9161 2.9785
3.70 2.7905 2.9325 2.9897
3.72 2.7722 2.9538 3.0035
3.74 2.7545 2.9784 3.0189
3.76 2.7428 3.0041 3.0350
3.78 2.7406 3.0289 3.0511
3.80 2.7487 3.0520 3.0670
3.82 2.7649 3.0736 3.0825
3.84 2.7854 3.0954 3.0977
3.86 2.8064 3.1192 3.1125
3.88 2.8252 3.1467 3.1266
3.90 2.8413 3.1785 3.1396
3.92 2.8565 3.2141 3.1516
3.94 2.8745 3.2521 3.1631
3.96 2.8997 3.2902 3.1755
3.98 2.9357 3.3260 3.1909
4.00 2.9828 3.3577 3.2114
4.02 3.0378 3.3836 3.2390
4.04 3.0933 3.4036 3.2749
4.06 3.1404 3.4181 3.3192
4.08 3.1714 3.4293 3.3708
4.10 3.1827 3.4394 3.4274
4.12 3.1764 3.4510 3.4860
4.14 3.1593 3.4661 3.5427
4.16 3.1414 3.4859 3.5942
4.18 3.1324 3.5109 3.6378
4.20 3.1393 3.5408 3.6724
4.22 3.1653 3.5757 3.6989
4.24 3.2092 3.6155 3.7197
4.26 3.2664 3.6600 3.7387
4.28 3.3306 3.7092 3.7603
4.30 3.3966 3.7628 3.7879
4.32 3.4615 3.8202 3.8237
4.34 3.5251 3.8807 3.8679
4.36 3.5890 3.9437 3.9187
4.38 3.6543 4.0082 3.9735
```

Each is summed from zero, a row standing for 0.01 eV on either side, and the table gives the photon energy by which the area reaches each value. Areas are used since the mesh leaves spikes in the curve itself.

| Area under ε₂ from zero (eV) | Reached at rest by (eV) | At 300 K, pattern 1 (eV) | At 300 K, pattern 2 (eV) | Shift (meV) |
| --- | --- | --- | --- | --- |
| 0.01 | 0.300 | 0.030 | 0.031 | −270 ± 1 |
| 0.03 | 0.348 | 0.051 | 0.052 | −296 ± 1 |
| 0.1 | 0.404 | 0.091 | 0.093 | −312 ± 1 |
| 0.3 | 0.481 | 0.156 | 0.166 | −320 ± 5 |
| 1 | 0.637 | 0.333 | 0.394 | −274 ± 30 |
| 3 | 0.897 | 0.661 | 0.705 | −214 ± 22 |

The area in each window, in eV, shows how the motion changes the absorption there.

| Window (eV) | At rest | At 300 K |
| --- | --- | --- |
| 0.0 to 0.5 | 0.3618 | 1.7311 ± 0.1352 |
| 0.5 to 1.0 | 3.2448 | 3.3961 ± 0.0799 |
| 1.0 to 1.5 | 1.8776 | 1.7970 ± 0.0549 |
| 1.5 to 2.0 | 0.4346 | 0.5957 ± 0.0188 |
| 2.0 to 2.5 | 1.0378 | 1.1946 ± 0.0004 |
| 2.5 to 3.0 | 1.5448 | 1.5091 ± 0.0323 |
| 3.0 to 3.5 | 1.5068 | 1.5307 ± 0.0199 |
| 3.5 to 4.0 | 1.3996 | 1.5219 ± 0.0029 |

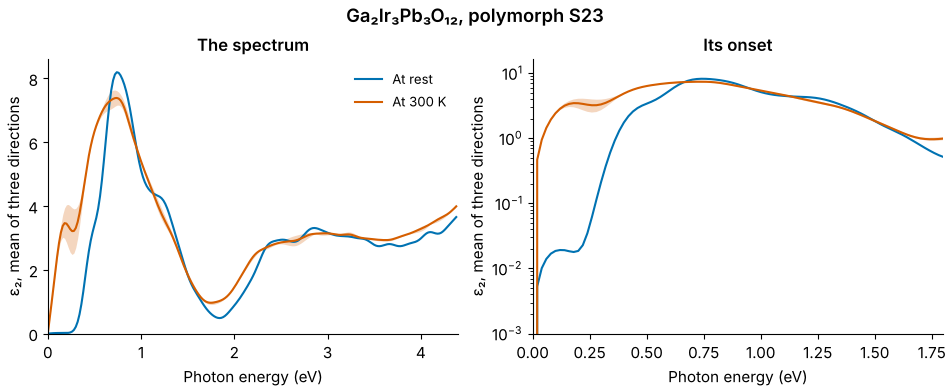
The imaginary part of the permittivity in a supercell of 80 atoms, at rest and displaced as at 300 K, on a linear and a logarithmic scale. The shading spans the two pairs of arrangements. Both curves have the same Gaussian smearing of 0.1 eV.

### Limits

In 2 of the 4 displaced arrangements the gap closes to 0.2 eV or less. Transitions across it, and among the levels that the smearing partly fills, give the weight near zero energy, which is beyond what frozen displacements can describe. The shifts count that weight, so they are only formal, and their bars don't cover this.

The mesh's least gap at rest is 0.40 eV, against 0.36 eV at the wave vectors that the calculation of the gap against temperature follows, and 0.35 eV in the crystal's own cell, whose run has its own cutoff and wave vectors. A mesh this coarse can leave false peaks in either curve, and no finer one was tried.

The smallest areas can follow the smearing's tail and each arrangement's outermost levels, whose least gaps on the mesh are 0.12, 0.22, 0.28 and 0.09 eV. Those depend on the supercell's size, so these shifts aren't the gap's.

Electrons and holes don't interact, the gap is that of r²SCAN+rVV10, and spin–orbit coupling, thermal expansion and polar waves longer than the supercell are left out.

The bars are half the difference between two pairs of arrangements, and at least one in the last digit. They cover sampling alone, and two pairs can agree by chance.

The displacements are those of PET-OMat's harmonic phonons, and DFT's restoring work on them is 1.12 times the harmonic one.

These arrangements are among those used for the gap against temperature, so agreement with its shifts is no independent check.

### Wall time and hardware

The supercells ran on VASP 6.6.1 with local patches, in revision r10 of those patches

## Valence photoemission of Ga2Ir3Pb3O12, polymorph S23

An X-ray ejects a valence electron from close to a nucleus, where its orbital is much as in the free atom. So the spectrum is the density of filled states, with each element's s, p, d and f parts weighted by that atomic shell's cross-section: I(E) = Σ (σ/s) × D(E), with s the share that is explained below. The weights fall at different rates as the photons harden, so two photon energies tell the orbitals apart.

The states are from r²SCAN, at a cutoff of 500 eV, on the structure that r²SCAN+rVV10 relaxed, and are repeated in LAK, a meta-GGA of another design, for an error bar. Their energies are Kohn–Sham levels, which put localised bands at too small a binding energy. Spin–orbit splitting, satellites, lifetimes and the angle of emission are left out. Spectra are broadened to 0.6 eV at half height.

A cross-section is for a whole electron, while D(E) counts only the part of each state that lies inside the atoms' spheres. So each cross-section is divided by the share of the free atom's orbital that lies inside the same sphere. That is rough where the share is small, as for a cation's empty outer shells.

Nothing bound by more than 34 eV is shown.

Polymorph S23 has the space group P-1 and 40 atoms in its cell. Taken as metals: Ir4Pb4O13, Ir.

Spins in S23 are collinear and opposed, as relaxed, which need not be the lowest order. No phase here has a Hubbard U.

For reference, Ir4Pb4O13, Ga2O3, PbO and Ir are relaxed in r²SCAN+rVV10 with no U and put through the same calculation. They made up the lowest mixture of competing phases at 0 K in the learned potential of the structure search. DFT may favour another mixture, so a sample that split could hold other phases, with other spectra.

The cross-sections are calculated for free atoms in their ground configurations, in the Hartree–Fock–Slater model, without relativity. For each electron of a shell l they are σ = (4π²αω/3)[l R(l − 1)² + (l + 1) R(l + 1)²]/(2l + 1), with R the radial dipole integral to the continuum. Each orbital is given the cross-section of the element's outermost shell of that kind. Where the filled s or p shell beneath is in the valence too, states within 6 eV of that deep band's peak are given the deep shell's cross-section instead. A d or f part with no such shell in the valence is mostly the neighbours' tails, and gets no weight.

| Shell | Level in the free atom (eV) | Barns per electron at 1.5 keV | Barns per electron at 6 keV | Radius set for the sphere (Å) | Share inside it |
| --- | --- | --- | --- | --- | --- |
| O 2s | -29.2 | 934 | 18.3 | 0.85 | 0.85 |
| O 2p | -14.2 | 63.5 | 0.31 | 0.85 | 0.778 |
| Ga 4s | -11.4 | 585 | 32.7 | 1.22 | 0.576 |
| Ga 4p | -4.9 | 236 | 5.33 | 1.22 | 0.267 |
| Ga 3d | -27.8 | 1440 | 7.24 | 1.22 | 0.994 |
| Ir 6s | -7.2 | 319 | 24.6 | 1.41 | 0.365 |
| Ir 6p | -3.5 | 125 | 8.67 | 1.41 | 0.111 |
| Ir 5d | -13.3 | 2280 | 78.9 | 1.41 | 0.937 |
| Pb 6s | -12.1 | 567 | 44.1 | 1.45 | 0.658 |
| Pb 6p | -5.8 | 339 | 24.6 | 1.45 | 0.385 |
| Pb 5d | -30.8 | 3830 | 153 | 1.45 | 0.992 |

### Ga2Ir3Pb3O12, polymorph S23

In r²SCAN, on a 4×4×2 mesh, the highest filled level is at 4.8450 eV. The settings and the last cycles are below, and then, as a sample of VASP's projections, those of the highest filled band of spin up at the first k-point. The atoms are 24 O, 4 Ga, 6 Ir, 6 Pb, in that order.

```
ENCUT = 500
ISMEAR = 0
SIGMA = 0.03
ISPIN = 2
METAGGA = R2SCAN
LORBIT = 1
RWIGS = 0.85 1.22 1.41 1.45

       N       E                     dE             d eps       ncg     rms          rms(c)
DAV:  20    -0.893041731407E+03    0.16684E-03   -0.89875E-05 15296   0.505E-02    0.230E-02
DAV:  21    -0.893041769747E+03   -0.38340E-04   -0.37077E-05 13304   0.473E-02
   1 F= -.89304177E+03 E0= -.89304177E+03  d E =-.260644E-08  mag=    -0.0000

band   197 # energy    4.58783476 # occ.  1.00000000
ion      s     py     pz     px    dxy    dyz    dz2    dxz  x2-y2  fy3x2   fxyz   fyz2    fz3   fxz2   fzx2    fx3    tot
    1  0.000  0.001  0.005  0.000  0.000  0.000  0.000  0.000  0.000  0.000  0.000  0.000  0.000  0.000  0.000  0.000  0.006
    2  0.000  0.001  0.000  0.002  0.000  0.000  0.000  0.000  0.000  0.000  0.000  0.000  0.000  0.000  0.000  0.000  0.002
    3  0.000  0.001  0.005  0.038  0.000  0.000  0.000  0.000  0.000  0.000  0.000  0.000  0.000  0.000  0.000  0.000  0.044
    4  0.000  0.010  0.002  0.005  0.000  0.000  0.000  0.000  0.000  0.000  0.000  0.000  0.000  0.000  0.000  0.000  0.019
    5  0.000  0.000  0.000  0.006  0.000  0.000  0.000  0.000  0.000  0.000  0.000  0.000  0.000  0.000  0.000  0.000  0.006
    6  0.000  0.001  0.002  0.003  0.000  0.000  0.000  0.000  0.000  0.000  0.000  0.000  0.000  0.000  0.000  0.000  0.006
    7  0.000  0.002  0.003  0.000  0.000  0.000  0.000  0.000  0.000  0.000  0.000  0.000  0.000  0.000  0.000  0.000  0.005
    8  0.000  0.018  0.001  0.001  0.000  0.000  0.000  0.000  0.000  0.000  0.000  0.000  0.000  0.000  0.000  0.000  0.021
    9  0.000  0.005  0.000  0.001  0.000  0.000  0.000  0.000  0.000  0.000  0.000  0.000  0.000  0.000  0.000  0.000  0.007
   10  0.000  0.001  0.003  0.001  0.000  0.000  0.000  0.000  0.000  0.000  0.000  0.000  0.000  0.000  0.000  0.000  0.005
   11  0.000  0.002  0.003  0.000  0.000  0.000  0.000  0.000  0.000  0.000  0.000  0.000  0.000  0.000  0.000  0.000  0.006
   12  0.000  0.001  0.000  0.009  0.000  0.000  0.000  0.000  0.000  0.000  0.000  0.000  0.000  0.000  0.000  0.000  0.010
   13  0.000  0.001  0.000  0.009  0.000  0.000  0.000  0.000  0.000  0.000  0.000  0.000  0.000  0.000  0.000  0.000  0.010
   14  0.000  0.002  0.003  0.000  0.000  0.000  0.000  0.000  0.000  0.000  0.000  0.000  0.000  0.000  0.000  0.000  0.006
   15  0.000  0.001  0.003  0.001  0.000  0.000  0.000  0.000  0.000  0.000  0.000  0.000  0.000  0.000  0.000  0.000  0.005
   16  0.000  0.005  0.000  0.001  0.000  0.000  0.000  0.000  0.000  0.000  0.000  0.000  0.000  0.000  0.000  0.000  0.007
   17  0.000  0.018  0.001  0.001  0.000  0.000  0.000  0.000  0.000  0.000  0.000  0.000  0.000  0.000  0.000  0.000  0.021
   18  0.000  0.002  0.003  0.000  0.000  0.000  0.000  0.000  0.000  0.000  0.000  0.000  0.000  0.000  0.000  0.000  0.005
   19  0.000  0.001  0.002  0.003  0.000  0.000  0.000  0.000  0.000  0.000  0.000  0.000  0.000  0.000  0.000  0.000  0.006
   20  0.000  0.000  0.000  0.006  0.000  0.000  0.000  0.000  0.000  0.000  0.000  0.000  0.000  0.000  0.000  0.000  0.006
   21  0.000  0.010  0.002  0.005  0.000  0.000  0.000  0.000  0.000  0.000  0.000  0.000  0.000  0.000  0.000  0.000  0.019
   22  0.000  0.001  0.005  0.038  0.000  0.000  0.000  0.000  0.000  0.000  0.000  0.000  0.000  0.000  0.000  0.000  0.044
   23  0.000  0.001  0.000  0.002  0.000  0.000  0.000  0.000  0.000  0.000  0.000  0.000  0.000  0.000  0.000  0.000  0.002
   24  0.000  0.001  0.005  0.000  0.000  0.000  0.000  0.000  0.000  0.000  0.000  0.000  0.000  0.000  0.000  0.000  0.006
   25  0.000  0.000  0.000  0.000  0.000  0.000  0.000  0.000  0.000  0.000  0.000  0.000  0.000  0.000  0.000  0.000  0.001
   26  0.000  0.000  0.004  0.000  0.001  0.000  0.000  0.000  0.000  0.000  0.000  0.000  0.000  0.000  0.000  0.000  0.007
   27  0.000  0.000  0.000  0.000  0.000  0.000  0.000  0.000  0.000  0.000  0.000  0.000  0.000  0.000  0.000  0.000  0.001
   28  0.000  0.000  0.004  0.000  0.001  0.000  0.000  0.000  0.000  0.000  0.000  0.000  0.000  0.000  0.000  0.000  0.007
   29  0.002  0.001  0.000  0.000  0.029  0.002  0.020  0.062  0.033  0.000  0.000  0.000  0.000  0.000  0.000  0.000  0.150
   30  0.000  0.000  0.000  0.000  0.027  0.006  0.001  0.003  0.038  0.000  0.000  0.000  0.000  0.000  0.000  0.000  0.075
   31  0.004  0.000  0.001  0.000  0.006  0.006  0.004  0.020  0.010  0.000  0.000  0.000  0.000  0.000  0.000  0.000  0.052
   32  0.002  0.001  0.000  0.000  0.029  0.002  0.020  0.062  0.033  0.000  0.000  0.000  0.000  0.000  0.000  0.000  0.150
   33  0.004  0.000  0.001  0.000  0.006  0.006  0.004  0.020  0.010  0.000  0.000  0.000  0.000  0.000  0.000  0.000  0.052
   34  0.000  0.000  0.000  0.000  0.027  0.006  0.001  0.003  0.038  0.000  0.000  0.000  0.000  0.000  0.000  0.000  0.075
   35  0.006  0.001  0.002  0.000  0.000  0.000  0.000  0.000  0.000  0.000  0.000  0.000  0.000  0.000  0.000  0.000  0.010
   36  0.000  0.000  0.000  0.000  0.000  0.000  0.000  0.000  0.000  0.000  0.000  0.000  0.000  0.000  0.000  0.000  0.002
   37  0.000  0.000  0.000  0.000  0.000  0.000  0.000  0.000  0.000  0.000  0.000  0.000  0.000  0.000  0.000  0.000  0.001
   38  0.000  0.000  0.000  0.000  0.000  0.000  0.000  0.000  0.000  0.000  0.000  0.000  0.000  0.000  0.000  0.000  0.001
   39  0.000  0.000  0.000  0.000  0.000  0.000  0.000  0.000  0.000  0.000  0.000  0.000  0.000  0.000  0.000  0.000  0.002
   40  0.006  0.001  0.002  0.000  0.000  0.000  0.000  0.000  0.000  0.000  0.000  0.000  0.000  0.000  0.000  0.000  0.010
tot    0.028  0.092  0.063  0.136  0.129  0.028  0.051  0.174  0.163  0.001  0.002  0.001  0.000  0.000  0.002  0.001  0.871
```

In LAK, on a 4×4×2 mesh, the highest filled level is at 5.0189 eV. The settings and the last cycles are below, and then, as a sample of VASP's projections, those of the highest filled band of spin up at the first k-point. The atoms are 24 O, 4 Ga, 6 Ir, 6 Pb, in that order.

```
ENCUT = 500
ISMEAR = 0
SIGMA = 0.03
ISPIN = 2
METAGGA = LAK
LORBIT = 1
RWIGS = 0.85 1.22 1.41 1.45

       N       E                     dE             d eps       ncg     rms          rms(c)
DAV:  18     0.516871101296E+03   -0.10716E-03   -0.12089E-04 16368   0.629E-02    0.740E-02
DAV:  19     0.516871122242E+03    0.20946E-04   -0.47803E-05 12976   0.492E-02
   1 F= 0.51687112E+03 E0= 0.51687112E+03  d E =-.392733E-13  mag=    -0.0000

band   197 # energy    4.72431351 # occ.  1.00000000
ion      s     py     pz     px    dxy    dyz    dz2    dxz  x2-y2  fy3x2   fxyz   fyz2    fz3   fxz2   fzx2    fx3    tot
    1  0.000  0.001  0.004  0.001  0.000  0.000  0.000  0.000  0.000  0.000  0.000  0.000  0.000  0.000  0.000  0.000  0.006
    2  0.000  0.001  0.000  0.001  0.000  0.000  0.000  0.000  0.000  0.000  0.000  0.000  0.000  0.000  0.000  0.000  0.002
    3  0.000  0.001  0.006  0.035  0.000  0.000  0.000  0.000  0.000  0.000  0.000  0.000  0.000  0.000  0.000  0.000  0.042
    4  0.000  0.012  0.002  0.006  0.000  0.000  0.000  0.000  0.000  0.000  0.000  0.000  0.000  0.000  0.000  0.000  0.021
    5  0.000  0.000  0.000  0.006  0.000  0.000  0.000  0.000  0.000  0.000  0.000  0.000  0.000  0.000  0.000  0.000  0.006
    6  0.000  0.001  0.001  0.003  0.000  0.000  0.000  0.000  0.000  0.000  0.000  0.000  0.000  0.000  0.000  0.000  0.006
    7  0.000  0.002  0.003  0.000  0.000  0.000  0.000  0.000  0.000  0.000  0.000  0.000  0.000  0.000  0.000  0.000  0.005
    8  0.000  0.017  0.001  0.001  0.000  0.000  0.000  0.000  0.000  0.000  0.000  0.000  0.000  0.000  0.000  0.000  0.020
    9  0.000  0.006  0.000  0.002  0.000  0.000  0.000  0.000  0.000  0.000  0.000  0.000  0.000  0.000  0.000  0.000  0.008
   10  0.000  0.001  0.002  0.001  0.000  0.000  0.000  0.000  0.000  0.000  0.000  0.000  0.000  0.000  0.000  0.000  0.003
   11  0.000  0.003  0.003  0.000  0.000  0.000  0.000  0.000  0.000  0.000  0.000  0.000  0.000  0.000  0.000  0.000  0.006
   12  0.000  0.001  0.000  0.011  0.000  0.000  0.000  0.000  0.000  0.000  0.000  0.000  0.000  0.000  0.000  0.000  0.012
   13  0.000  0.001  0.000  0.011  0.000  0.000  0.000  0.000  0.000  0.000  0.000  0.000  0.000  0.000  0.000  0.000  0.012
   14  0.000  0.003  0.003  0.000  0.000  0.000  0.000  0.000  0.000  0.000  0.000  0.000  0.000  0.000  0.000  0.000  0.006
   15  0.000  0.001  0.002  0.001  0.000  0.000  0.000  0.000  0.000  0.000  0.000  0.000  0.000  0.000  0.000  0.000  0.003
   16  0.000  0.006  0.000  0.002  0.000  0.000  0.000  0.000  0.000  0.000  0.000  0.000  0.000  0.000  0.000  0.000  0.008
   17  0.000  0.017  0.001  0.001  0.000  0.000  0.000  0.000  0.000  0.000  0.000  0.000  0.000  0.000  0.000  0.000  0.020
   18  0.000  0.002  0.003  0.000  0.000  0.000  0.000  0.000  0.000  0.000  0.000  0.000  0.000  0.000  0.000  0.000  0.005
   19  0.000  0.001  0.001  0.003  0.000  0.000  0.000  0.000  0.000  0.000  0.000  0.000  0.000  0.000  0.000  0.000  0.006
   20  0.000  0.000  0.000  0.006  0.000  0.000  0.000  0.000  0.000  0.000  0.000  0.000  0.000  0.000  0.000  0.000  0.006
   21  0.000  0.012  0.002  0.006  0.000  0.000  0.000  0.000  0.000  0.000  0.000  0.000  0.000  0.000  0.000  0.000  0.021
   22  0.000  0.001  0.006  0.035  0.000  0.000  0.000  0.000  0.000  0.000  0.000  0.000  0.000  0.000  0.000  0.000  0.042
   23  0.000  0.001  0.000  0.001  0.000  0.000  0.000  0.000  0.000  0.000  0.000  0.000  0.000  0.000  0.000  0.000  0.002
   24  0.000  0.001  0.004  0.001  0.000  0.000  0.000  0.000  0.000  0.000  0.000  0.000  0.000  0.000  0.000  0.000  0.006
   25  0.000  0.000  0.000  0.000  0.000  0.000  0.000  0.000  0.000  0.000  0.000  0.000  0.000  0.000  0.000  0.000  0.001
   26  0.000  0.000  0.004  0.000  0.001  0.000  0.000  0.000  0.000  0.000  0.000  0.000  0.000  0.000  0.000  0.000  0.007
   27  0.000  0.000  0.000  0.000  0.000  0.000  0.000  0.000  0.000  0.000  0.000  0.000  0.000  0.000  0.000  0.000  0.001
   28  0.000  0.000  0.004  0.000  0.001  0.000  0.000  0.000  0.000  0.000  0.000  0.000  0.000  0.000  0.000  0.000  0.007
   29  0.002  0.001  0.000  0.000  0.026  0.001  0.021  0.054  0.032  0.000  0.000  0.000  0.000  0.000  0.000  0.000  0.138
   30  0.000  0.000  0.000  0.000  0.030  0.006  0.000  0.002  0.051  0.000  0.000  0.000  0.000  0.000  0.000  0.000  0.091
   31  0.004  0.000  0.001  0.000  0.006  0.005  0.003  0.020  0.009  0.000  0.000  0.000  0.000  0.000  0.000  0.000  0.048
   32  0.002  0.001  0.000  0.000  0.026  0.001  0.021  0.054  0.032  0.000  0.000  0.000  0.000  0.000  0.000  0.000  0.138
   33  0.004  0.000  0.001  0.000  0.006  0.005  0.003  0.020  0.009  0.000  0.000  0.000  0.000  0.000  0.000  0.000  0.048
   34  0.000  0.000  0.000  0.000  0.030  0.006  0.000  0.002  0.051  0.000  0.000  0.000  0.000  0.000  0.000  0.000  0.091
   35  0.006  0.001  0.002  0.000  0.000  0.000  0.000  0.000  0.000  0.000  0.000  0.000  0.000  0.000  0.000  0.000  0.011
   36  0.000  0.000  0.000  0.000  0.000  0.000  0.000  0.000  0.000  0.000  0.000  0.000  0.000  0.000  0.000  0.000  0.002
   37  0.000  0.000  0.000  0.000  0.000  0.000  0.000  0.000  0.000  0.000  0.000  0.000  0.000  0.000  0.000  0.000  0.001
   38  0.000  0.000  0.000  0.000  0.000  0.000  0.000  0.000  0.000  0.000  0.000  0.000  0.000  0.000  0.000  0.000  0.001
   39  0.000  0.000  0.000  0.000  0.000  0.000  0.000  0.000  0.000  0.000  0.000  0.000  0.000  0.000  0.000  0.000  0.002
   40  0.006  0.001  0.002  0.000  0.000  0.000  0.000  0.000  0.000  0.000  0.000  0.000  0.000  0.000  0.000  0.000  0.011
tot    0.030  0.096  0.060  0.136  0.129  0.027  0.049  0.155  0.183  0.001  0.001  0.001  0.000  0.000  0.002  0.001  0.870
```

The filled states of r²SCAN, per eV and atom, summed from VASP's projections with a Gaussian of standard deviation 0.15 eV, and the two spectra in barns per eV and atom, are below. Rows with next to no filled states are left out.

| Binding energy (eV) | O s | O p | Ga s | Ga p | Ga d | Ir s | Ir p | Ir d | Ir f | Pb s | Pb p | Pb d | At 1.5 keV | At 6 keV |
| --- | --- | --- | --- | --- | --- | --- | --- | --- | --- | --- | --- | --- | --- | --- |
| -0.2 | 0.000 | 0.004 | 0.000 | 0.000 | 0.000 | 0.000 | 0.000 | 0.007 | 0.000 | 0.000 | 0.000 | 0.000 | 81 | 2.83 |
| 0.0 | 0.001 | 0.032 | 0.000 | 0.001 | 0.000 | 0.001 | 0.001 | 0.061 | 0.000 | 0.002 | 0.001 | 0.000 | 250 | 8.75 |
| 0.2 | 0.001 | 0.099 | 0.001 | 0.003 | 0.001 | 0.003 | 0.002 | 0.204 | 0.001 | 0.005 | 0.004 | 0.000 | 521 | 18.2 |
| 0.4 | 0.002 | 0.155 | 0.002 | 0.005 | 0.003 | 0.004 | 0.003 | 0.349 | 0.002 | 0.007 | 0.007 | 0.001 | 769 | 26.8 |
| 0.6 | 0.002 | 0.160 | 0.003 | 0.005 | 0.003 | 0.003 | 0.003 | 0.375 | 0.002 | 0.006 | 0.008 | 0.001 | 873 | 30.4 |
| 0.8 | 0.002 | 0.136 | 0.005 | 0.003 | 0.002 | 0.002 | 0.002 | 0.329 | 0.002 | 0.004 | 0.007 | 0.001 | 833 | 29.1 |
| 1.0 | 0.002 | 0.114 | 0.007 | 0.002 | 0.002 | 0.002 | 0.002 | 0.305 | 0.002 | 0.004 | 0.006 | 0.001 | 702 | 24.5 |
| 1.2 | 0.002 | 0.074 | 0.006 | 0.001 | 0.001 | 0.002 | 0.002 | 0.192 | 0.001 | 0.004 | 0.003 | 0.001 | 501 | 17.6 |
| 1.4 | 0.001 | 0.060 | 0.002 | 0.001 | 0.001 | 0.001 | 0.001 | 0.082 | 0.001 | 0.007 | 0.002 | 0.000 | 315 | 11.2 |
| 1.6 | 0.001 | 0.102 | 0.002 | 0.001 | 0.002 | 0.000 | 0.001 | 0.065 | 0.002 | 0.016 | 0.004 | 0.001 | 221 | 8.18 |
| 1.8 | 0.002 | 0.165 | 0.001 | 0.002 | 0.003 | 0.001 | 0.002 | 0.053 | 0.003 | 0.029 | 0.006 | 0.001 | 202 | 7.7 |
| 2.0 | 0.003 | 0.213 | 0.001 | 0.002 | 0.004 | 0.001 | 0.003 | 0.058 | 0.004 | 0.035 | 0.008 | 0.001 | 210 | 8.01 |
| 2.2 | 0.003 | 0.259 | 0.001 | 0.002 | 0.006 | 0.001 | 0.003 | 0.057 | 0.005 | 0.029 | 0.008 | 0.002 | 223 | 8.19 |
| 2.4 | 0.003 | 0.359 | 0.001 | 0.003 | 0.010 | 0.001 | 0.004 | 0.061 | 0.007 | 0.019 | 0.009 | 0.002 | 236 | 8.22 |
| 2.6 | 0.003 | 0.440 | 0.001 | 0.004 | 0.013 | 0.001 | 0.006 | 0.063 | 0.009 | 0.014 | 0.011 | 0.003 | 244 | 8.18 |
| 2.8 | 0.003 | 0.455 | 0.001 | 0.005 | 0.012 | 0.001 | 0.007 | 0.056 | 0.010 | 0.012 | 0.013 | 0.004 | 241 | 7.98 |
| 3.0 | 0.003 | 0.416 | 0.001 | 0.006 | 0.010 | 0.001 | 0.008 | 0.050 | 0.009 | 0.010 | 0.014 | 0.004 | 233 | 7.81 |
| 3.2 | 0.003 | 0.397 | 0.001 | 0.007 | 0.009 | 0.002 | 0.010 | 0.053 | 0.009 | 0.009 | 0.014 | 0.004 | 231 | 7.9 |
| 3.4 | 0.003 | 0.387 | 0.001 | 0.008 | 0.007 | 0.002 | 0.013 | 0.054 | 0.009 | 0.009 | 0.013 | 0.003 | 234 | 8.17 |
| 3.6 | 0.004 | 0.386 | 0.001 | 0.008 | 0.006 | 0.003 | 0.017 | 0.055 | 0.010 | 0.010 | 0.012 | 0.003 | 235 | 8.39 |
| 3.8 | 0.004 | 0.358 | 0.002 | 0.008 | 0.005 | 0.003 | 0.018 | 0.053 | 0.009 | 0.010 | 0.012 | 0.003 | 233 | 8.48 |
| 4.0 | 0.004 | 0.327 | 0.002 | 0.009 | 0.005 | 0.004 | 0.018 | 0.050 | 0.008 | 0.010 | 0.011 | 0.003 | 234 | 8.65 |
| 4.2 | 0.005 | 0.339 | 0.002 | 0.011 | 0.005 | 0.005 | 0.021 | 0.056 | 0.008 | 0.012 | 0.011 | 0.003 | 241 | 8.98 |
| 4.4 | 0.005 | 0.320 | 0.002 | 0.011 | 0.005 | 0.006 | 0.021 | 0.058 | 0.007 | 0.011 | 0.010 | 0.003 | 245 | 9.14 |
| 4.6 | 0.005 | 0.276 | 0.002 | 0.010 | 0.004 | 0.006 | 0.018 | 0.059 | 0.005 | 0.009 | 0.008 | 0.003 | 247 | 9.16 |
| 4.8 | 0.006 | 0.249 | 0.002 | 0.009 | 0.004 | 0.007 | 0.015 | 0.065 | 0.004 | 0.010 | 0.007 | 0.002 | 256 | 9.45 |
| 5.0 | 0.006 | 0.243 | 0.002 | 0.009 | 0.004 | 0.007 | 0.014 | 0.077 | 0.003 | 0.011 | 0.007 | 0.002 | 277 | 10.2 |
| 5.2 | 0.007 | 0.254 | 0.002 | 0.010 | 0.004 | 0.008 | 0.014 | 0.088 | 0.003 | 0.012 | 0.007 | 0.002 | 303 | 11.1 |
| 5.4 | 0.007 | 0.263 | 0.003 | 0.011 | 0.004 | 0.009 | 0.015 | 0.097 | 0.003 | 0.012 | 0.008 | 0.003 | 320 | 11.7 |
| 5.6 | 0.007 | 0.236 | 0.003 | 0.010 | 0.003 | 0.008 | 0.012 | 0.094 | 0.003 | 0.011 | 0.007 | 0.003 | 325 | 11.9 |
| 5.8 | 0.008 | 0.225 | 0.004 | 0.010 | 0.003 | 0.008 | 0.010 | 0.096 | 0.003 | 0.012 | 0.007 | 0.003 | 334 | 12.2 |
| 6.0 | 0.009 | 0.235 | 0.006 | 0.010 | 0.002 | 0.010 | 0.009 | 0.108 | 0.003 | 0.014 | 0.007 | 0.003 | 351 | 12.8 |
| 6.2 | 0.010 | 0.236 | 0.007 | 0.009 | 0.002 | 0.012 | 0.008 | 0.112 | 0.002 | 0.014 | 0.007 | 0.003 | 367 | 13.5 |
| 6.4 | 0.010 | 0.235 | 0.010 | 0.008 | 0.002 | 0.014 | 0.007 | 0.113 | 0.003 | 0.013 | 0.007 | 0.003 | 382 | 14.1 |
| 6.6 | 0.010 | 0.237 | 0.012 | 0.006 | 0.002 | 0.018 | 0.007 | 0.120 | 0.003 | 0.012 | 0.007 | 0.002 | 409 | 15.1 |
| 6.8 | 0.010 | 0.260 | 0.014 | 0.006 | 0.003 | 0.020 | 0.007 | 0.148 | 0.003 | 0.014 | 0.007 | 0.002 | 440 | 16.3 |
| 7.0 | 0.008 | 0.245 | 0.015 | 0.006 | 0.002 | 0.016 | 0.006 | 0.154 | 0.002 | 0.013 | 0.006 | 0.002 | 442 | 16.3 |
| 7.2 | 0.007 | 0.207 | 0.017 | 0.005 | 0.002 | 0.014 | 0.005 | 0.133 | 0.001 | 0.013 | 0.005 | 0.002 | 400 | 14.8 |
| 7.4 | 0.007 | 0.163 | 0.016 | 0.003 | 0.002 | 0.012 | 0.003 | 0.104 | 0.001 | 0.011 | 0.004 | 0.001 | 334 | 12.5 |
| 7.6 | 0.005 | 0.132 | 0.015 | 0.002 | 0.001 | 0.013 | 0.002 | 0.082 | 0.001 | 0.009 | 0.003 | 0.001 | 267 | 10.2 |
| 7.8 | 0.005 | 0.110 | 0.020 | 0.001 | 0.001 | 0.012 | 0.002 | 0.058 | 0.001 | 0.012 | 0.002 | 0.001 | 203 | 8 |
| 8.0 | 0.003 | 0.072 | 0.017 | 0.001 | 0.001 | 0.009 | 0.001 | 0.036 | 0.001 | 0.011 | 0.002 | 0.001 | 144 | 6.02 |
| 8.2 | 0.002 | 0.031 | 0.006 | 0.000 | 0.000 | 0.003 | 0.001 | 0.015 | 0.000 | 0.015 | 0.001 | 0.000 | 112 | 5.45 |
| 8.4 | 0.002 | 0.039 | 0.003 | 0.001 | 0.001 | 0.002 | 0.001 | 0.013 | 0.001 | 0.069 | 0.001 | 0.000 | 135 | 7.54 |
| 8.6 | 0.004 | 0.082 | 0.005 | 0.001 | 0.002 | 0.003 | 0.002 | 0.029 | 0.001 | 0.144 | 0.001 | 0.001 | 184 | 10.6 |
| 8.8 | 0.004 | 0.084 | 0.005 | 0.001 | 0.003 | 0.003 | 0.002 | 0.033 | 0.001 | 0.143 | 0.001 | 0.001 | 199 | 11.5 |
| 9.0 | 0.003 | 0.063 | 0.004 | 0.001 | 0.002 | 0.003 | 0.001 | 0.025 | 0.000 | 0.109 | 0.001 | 0.000 | 162 | 9.33 |
| 9.2 | 0.002 | 0.033 | 0.002 | 0.000 | 0.001 | 0.002 | 0.001 | 0.013 | 0.000 | 0.058 | 0.000 | 0.000 | 98.8 | 5.68 |
| 9.4 | 0.000 | 0.007 | 0.001 | 0.000 | 0.000 | 0.000 | 0.000 | 0.003 | 0.000 | 0.012 | 0.000 | 0.000 | 42.3 | 2.44 |
| 9.6 | 0.000 | 0.000 | 0.000 | 0.000 | 0.000 | 0.000 | 0.000 | 0.000 | 0.000 | 0.001 | 0.000 | 0.000 | 11.8 | 0.683 |
| 13.2 | 0.000 | 0.000 | 0.000 | 0.000 | 0.002 | 0.000 | 0.000 | 0.000 | 0.000 | 0.000 | 0.000 | 0.000 | 51.4 | 0.31 |
| 13.4 | 0.003 | 0.001 | 0.000 | 0.000 | 0.051 | 0.000 | 0.000 | 0.000 | 0.000 | 0.000 | 0.000 | 0.000 | 207 | 1.22 |
| 13.6 | 0.013 | 0.004 | 0.000 | 0.000 | 0.275 | 0.000 | 0.000 | 0.001 | 0.000 | 0.000 | 0.000 | 0.001 | 557 | 3.18 |
| 13.8 | 0.017 | 0.007 | 0.000 | 0.000 | 0.749 | 0.000 | 0.000 | 0.001 | 0.000 | 0.000 | 0.000 | 0.001 | 1050 | 5.84 |
| 14.0 | 0.013 | 0.008 | 0.000 | 0.000 | 1.128 | 0.000 | 0.000 | 0.001 | 0.000 | 0.000 | 0.000 | 0.002 | 1460 | 7.99 |
| 14.2 | 0.017 | 0.012 | 0.000 | 0.000 | 1.207 | 0.000 | 0.001 | 0.002 | 0.000 | 0.001 | 0.000 | 0.003 | 1550 | 8.46 |
| 14.4 | 0.010 | 0.008 | 0.000 | 0.000 | 1.052 | 0.000 | 0.000 | 0.001 | 0.000 | 0.000 | 0.000 | 0.001 | 1220 | 6.6 |
| 14.6 | 0.001 | 0.002 | 0.000 | 0.000 | 0.247 | 0.000 | 0.000 | 0.000 | 0.000 | 0.000 | 0.000 | 0.000 | 630 | 3.38 |
| 14.8 | 0.000 | 0.000 | 0.000 | 0.000 | 0.011 | 0.000 | 0.000 | 0.000 | 0.000 | 0.000 | 0.000 | 0.000 | 194 | 1.03 |
| 16.4 | 0.001 | 0.000 | 0.000 | 0.000 | 0.000 | 0.000 | 0.000 | 0.000 | 0.000 | 0.000 | 0.000 | 0.020 | 716 | 28.2 |
| 16.6 | 0.018 | 0.002 | 0.000 | 0.000 | 0.003 | 0.000 | 0.001 | 0.001 | 0.000 | 0.000 | 0.000 | 0.314 | 2490 | 98.5 |
| 16.8 | 0.054 | 0.006 | 0.001 | 0.001 | 0.008 | 0.001 | 0.002 | 0.003 | 0.000 | 0.000 | 0.000 | 1.403 | 5460 | 216 |
| 17.0 | 0.044 | 0.007 | 0.000 | 0.001 | 0.006 | 0.001 | 0.001 | 0.002 | 0.000 | 0.000 | 0.000 | 2.689 | 7540 | 299 |
| 17.2 | 0.014 | 0.003 | 0.000 | 0.000 | 0.002 | 0.000 | 0.000 | 0.001 | 0.000 | 0.000 | 0.000 | 2.096 | 6490 | 257 |
| 17.4 | 0.002 | 0.001 | 0.000 | 0.000 | 0.000 | 0.000 | 0.000 | 0.000 | 0.000 | 0.000 | 0.000 | 0.503 | 3390 | 135 |
| 17.6 | 0.000 | 0.000 | 0.000 | 0.000 | 0.000 | 0.000 | 0.000 | 0.000 | 0.000 | 0.000 | 0.000 | 0.029 | 1050 | 41.8 |
| 18.6 | 0.001 | 0.000 | 0.000 | 0.000 | 0.000 | 0.000 | 0.000 | 0.000 | 0.000 | 0.000 | 0.000 | 0.000 | 20.5 | 0.433 |
| 18.8 | 0.026 | 0.000 | 0.000 | 0.000 | 0.002 | 0.000 | 0.000 | 0.001 | 0.000 | 0.000 | 0.000 | 0.000 | 74.3 | 1.59 |
| 19.0 | 0.117 | 0.001 | 0.000 | 0.002 | 0.009 | 0.000 | 0.002 | 0.003 | 0.001 | 0.000 | 0.000 | 0.003 | 182 | 4 |
| 19.2 | 0.206 | 0.001 | 0.001 | 0.004 | 0.014 | 0.000 | 0.004 | 0.005 | 0.002 | 0.001 | 0.000 | 0.007 | 350 | 8.02 |
| 19.4 | 0.386 | 0.002 | 0.002 | 0.006 | 0.020 | 0.001 | 0.008 | 0.007 | 0.003 | 0.002 | 0.001 | 0.020 | 575 | 13.7 |
| 19.6 | 0.567 | 0.002 | 0.002 | 0.008 | 0.020 | 0.002 | 0.013 | 0.011 | 0.005 | 0.003 | 0.003 | 0.043 | 783 | 19.2 |
| 19.8 | 0.612 | 0.002 | 0.003 | 0.006 | 0.015 | 0.002 | 0.015 | 0.019 | 0.006 | 0.003 | 0.003 | 0.046 | 878 | 21.8 |
| 20.0 | 0.614 | 0.002 | 0.005 | 0.004 | 0.009 | 0.002 | 0.017 | 0.030 | 0.006 | 0.003 | 0.002 | 0.030 | 830 | 20.6 |
| 20.2 | 0.456 | 0.002 | 0.004 | 0.003 | 0.005 | 0.004 | 0.012 | 0.028 | 0.004 | 0.002 | 0.001 | 0.017 | 684 | 16.9 |
| 20.4 | 0.346 | 0.002 | 0.003 | 0.002 | 0.003 | 0.009 | 0.007 | 0.022 | 0.002 | 0.001 | 0.001 | 0.010 | 521 | 12.9 |
| 20.6 | 0.272 | 0.002 | 0.004 | 0.001 | 0.001 | 0.010 | 0.006 | 0.014 | 0.001 | 0.001 | 0.001 | 0.006 | 378 | 9.42 |
| 20.8 | 0.164 | 0.002 | 0.004 | 0.001 | 0.000 | 0.010 | 0.003 | 0.004 | 0.001 | 0.001 | 0.001 | 0.003 | 258 | 6.51 |
| 21.0 | 0.119 | 0.001 | 0.003 | 0.000 | 0.000 | 0.010 | 0.002 | 0.002 | 0.000 | 0.001 | 0.000 | 0.002 | 176 | 4.5 |
| 21.2 | 0.104 | 0.001 | 0.003 | 0.000 | 0.000 | 0.011 | 0.001 | 0.001 | 0.000 | 0.001 | 0.000 | 0.001 | 120 | 3.1 |
| 21.4 | 0.045 | 0.001 | 0.001 | 0.000 | 0.000 | 0.005 | 0.000 | 0.000 | 0.000 | 0.000 | 0.000 | 0.000 | 67.7 | 1.75 |
| 21.6 | 0.005 | 0.000 | 0.000 | 0.000 | 0.000 | 0.001 | 0.000 | 0.000 | 0.000 | 0.000 | 0.000 | 0.000 | 25.4 | 0.659 |

The peaks at 1.5 keV are below. A peak's place in LAK is the energy that has the same share of the electrons above it.

| Phase | Binding energy (eV) | In LAK (eV) | Height (b/eV per atom) | Made of |
| --- | --- | --- | --- | --- |
| S23 | 0.6 ± <0.1 | 0.6 | 873 | Ir d 95% |
| S23 | 6.9 ± 0.1 | 6.8 | 446 | Ir d 78% |
| S23 | 8.8 ± 0.1 | 8.7 | 199 | Pb s 54%, Ir d 34% |
| S23 | 14.1 ± 0.1 | 14.2 | 1550 | Ga d 98% |
| S23 | 17.0 ± 0.1 | 17.1 | 7540 | Pb d 99% |
| S23 | 19.8 ± 0.5 | 20.3 | 878 | O s 72%, Pb d 17% |

### Ir4Pb4O13, a competing phase

In r²SCAN, on a 6×6×6 mesh, the Fermi level is at 6.0578 eV. The settings and the last cycles are below, and then, as a sample of VASP's projections, those of the highest filled band at the first k-point. The atoms are 13 O, 4 Ir, 4 Pb, in that order.

```
ENCUT = 500
ISMEAR = 0
SIGMA = 0.1
METAGGA = R2SCAN
LORBIT = 1
RWIGS = 0.85 1.41 1.45

       N       E                     dE             d eps       ncg     rms          rms(c)
DAV:   6    -0.537748945488E+03    0.61976E-04   -0.54884E-04  5832   0.137E-01    0.109E-01
DAV:   7    -0.537748963666E+03   -0.18177E-04   -0.12427E-04  4832   0.744E-02
   1 F= -.53774896E+03 E0= -.53773789E+03  d E =-.221571E-01

band   105 # energy    5.69476691 # occ.  1.99999972
ion      s     py     pz     px    dxy    dyz    dz2    dxz  x2-y2  fy3x2   fxyz   fyz2    fz3   fxz2   fzx2    fx3    tot
    1  0.000  0.007  0.000  0.000  0.000  0.000  0.000  0.000  0.000  0.000  0.000  0.000  0.000  0.000  0.000  0.000  0.008
    2  0.000  0.000  0.007  0.000  0.000  0.000  0.001  0.000  0.000  0.000  0.000  0.000  0.000  0.000  0.000  0.000  0.008
    3  0.000  0.000  0.000  0.007  0.000  0.000  0.000  0.000  0.000  0.000  0.000  0.000  0.000  0.000  0.000  0.000  0.008
    4  0.002  0.000  0.029  0.000  0.000  0.000  0.000  0.000  0.000  0.000  0.000  0.000  0.000  0.000  0.000  0.000  0.031
    5  0.002  0.000  0.000  0.029  0.000  0.000  0.000  0.000  0.000  0.000  0.000  0.000  0.000  0.000  0.000  0.000  0.031
    6  0.002  0.029  0.000  0.000  0.000  0.000  0.000  0.000  0.000  0.000  0.000  0.000  0.000  0.000  0.000  0.000  0.031
    7  0.000  0.000  0.007  0.000  0.000  0.000  0.001  0.000  0.000  0.000  0.000  0.000  0.000  0.000  0.000  0.000  0.008
    8  0.000  0.007  0.000  0.000  0.000  0.000  0.000  0.000  0.000  0.000  0.000  0.000  0.000  0.000  0.000  0.000  0.008
    9  0.000  0.000  0.000  0.007  0.000  0.000  0.000  0.000  0.000  0.000  0.000  0.000  0.000  0.000  0.000  0.000  0.008
   10  0.002  0.000  0.000  0.029  0.000  0.000  0.000  0.000  0.000  0.000  0.000  0.000  0.000  0.000  0.000  0.000  0.031
   11  0.002  0.000  0.029  0.000  0.000  0.000  0.000  0.000  0.000  0.000  0.000  0.000  0.000  0.000  0.000  0.000  0.031
   12  0.002  0.029  0.000  0.000  0.000  0.000  0.000  0.000  0.000  0.000  0.000  0.000  0.000  0.000  0.000  0.000  0.031
   13  0.007  0.000  0.000  0.000  0.000  0.000  0.000  0.000  0.000  0.000  0.000  0.000  0.000  0.000  0.000  0.000  0.007
   14  0.007  0.000  0.000  0.000  0.034  0.034  0.000  0.034  0.000  0.000  0.000  0.000  0.000  0.000  0.000  0.000  0.111
   15  0.007  0.000  0.000  0.000  0.034  0.034  0.000  0.034  0.000  0.000  0.000  0.000  0.000  0.000  0.000  0.000  0.112
   16  0.007  0.000  0.000  0.000  0.034  0.034  0.000  0.034  0.000  0.000  0.000  0.000  0.000  0.000  0.000  0.000  0.111
   17  0.007  0.000  0.000  0.000  0.034  0.034  0.000  0.034  0.000  0.000  0.000  0.000  0.000  0.000  0.000  0.000  0.111
   18  0.000  0.006  0.006  0.006  0.001  0.001  0.000  0.001  0.000  0.000  0.000  0.000  0.000  0.000  0.000  0.000  0.020
   19  0.000  0.006  0.006  0.006  0.001  0.001  0.000  0.001  0.000  0.000  0.000  0.000  0.000  0.000  0.000  0.000  0.020
   20  0.000  0.006  0.006  0.006  0.001  0.001  0.000  0.001  0.000  0.000  0.000  0.000  0.000  0.000  0.000  0.000  0.020
   21  0.000  0.006  0.006  0.006  0.001  0.001  0.000  0.001  0.000  0.000  0.000  0.000  0.000  0.000  0.000  0.000  0.020
tot    0.050  0.097  0.097  0.097  0.142  0.142  0.002  0.142  0.002  0.000  0.001  0.000  0.000  0.000  0.000  0.000  0.772
```

In LAK, on a 6×6×6 mesh, the Fermi level is at 6.3180 eV. The settings and the last cycles are below, and then, as a sample of VASP's projections, those of the highest filled band at the first k-point. The atoms are 13 O, 4 Ir, 4 Pb, in that order.

```
ENCUT = 500
ISMEAR = 0
SIGMA = 0.1
METAGGA = LAK
LORBIT = 1
RWIGS = 0.85 1.41 1.45

       N       E                     dE             d eps       ncg     rms          rms(c)
DAV:   9     0.333132779281E+03   -0.31301E-04   -0.54374E-05  3936   0.497E-02    0.136E-02
DAV:  10     0.333132779602E+03    0.32080E-06   -0.11529E-05  2776   0.418E-02
   1 F= 0.33313278E+03 E0= 0.33314371E+03  d E =-.218707E-01

band   105 # energy    5.98984711 # occ.  1.99999653
ion      s     py     pz     px    dxy    dyz    dz2    dxz  x2-y2  fy3x2   fxyz   fyz2    fz3   fxz2   fzx2    fx3    tot
    1  0.000  0.009  0.000  0.000  0.000  0.000  0.000  0.000  0.000  0.000  0.000  0.000  0.000  0.000  0.000  0.000  0.010
    2  0.000  0.000  0.009  0.000  0.000  0.000  0.000  0.000  0.000  0.000  0.000  0.000  0.000  0.000  0.000  0.000  0.010
    3  0.000  0.000  0.000  0.009  0.000  0.000  0.000  0.000  0.000  0.000  0.000  0.000  0.000  0.000  0.000  0.000  0.010
    4  0.002  0.000  0.029  0.000  0.000  0.000  0.000  0.000  0.000  0.000  0.000  0.000  0.000  0.000  0.000  0.000  0.031
    5  0.002  0.000  0.000  0.029  0.000  0.000  0.000  0.000  0.000  0.000  0.000  0.000  0.000  0.000  0.000  0.000  0.031
    6  0.002  0.029  0.000  0.000  0.000  0.000  0.000  0.000  0.000  0.000  0.000  0.000  0.000  0.000  0.000  0.000  0.031
    7  0.000  0.000  0.009  0.000  0.000  0.000  0.000  0.000  0.000  0.000  0.000  0.000  0.000  0.000  0.000  0.000  0.010
    8  0.000  0.009  0.000  0.000  0.000  0.000  0.000  0.000  0.000  0.000  0.000  0.000  0.000  0.000  0.000  0.000  0.010
    9  0.000  0.000  0.000  0.009  0.000  0.000  0.000  0.000  0.000  0.000  0.000  0.000  0.000  0.000  0.000  0.000  0.010
   10  0.002  0.000  0.000  0.029  0.000  0.000  0.000  0.000  0.000  0.000  0.000  0.000  0.000  0.000  0.000  0.000  0.031
   11  0.002  0.000  0.029  0.000  0.000  0.000  0.000  0.000  0.000  0.000  0.000  0.000  0.000  0.000  0.000  0.000  0.031
   12  0.002  0.029  0.000  0.000  0.000  0.000  0.000  0.000  0.000  0.000  0.000  0.000  0.000  0.000  0.000  0.000  0.031
   13  0.005  0.000  0.000  0.000  0.000  0.000  0.000  0.000  0.000  0.000  0.000  0.000  0.000  0.000  0.000  0.000  0.005
   14  0.008  0.000  0.000  0.000  0.036  0.036  0.000  0.036  0.000  0.000  0.000  0.000  0.000  0.000  0.000  0.000  0.118
   15  0.008  0.000  0.000  0.000  0.036  0.036  0.000  0.036  0.000  0.000  0.000  0.000  0.000  0.000  0.000  0.000  0.118
   16  0.008  0.000  0.000  0.000  0.036  0.036  0.000  0.036  0.000  0.000  0.000  0.000  0.000  0.000  0.000  0.000  0.118
   17  0.008  0.000  0.000  0.000  0.036  0.036  0.000  0.036  0.000  0.000  0.000  0.000  0.000  0.000  0.000  0.000  0.118
   18  0.000  0.005  0.005  0.005  0.001  0.001  0.000  0.001  0.000  0.000  0.000  0.000  0.000  0.000  0.000  0.000  0.018
   19  0.000  0.005  0.005  0.005  0.001  0.001  0.000  0.001  0.000  0.000  0.000  0.000  0.000  0.000  0.000  0.000  0.018
   20  0.000  0.005  0.005  0.005  0.001  0.001  0.000  0.001  0.000  0.000  0.000  0.000  0.000  0.000  0.000  0.000  0.018
   21  0.000  0.005  0.005  0.005  0.001  0.001  0.000  0.001  0.000  0.000  0.000  0.000  0.000  0.000  0.000  0.000  0.018
tot    0.050  0.096  0.096  0.096  0.150  0.150  0.002  0.150  0.002  0.000  0.001  0.000  0.000  0.000  0.000  0.000  0.792
```

The filled states of r²SCAN, per eV and atom, summed from VASP's projections with a Gaussian of standard deviation 0.15 eV, and the two spectra in barns per eV and atom, are below. Rows with next to no filled states are left out.

| Binding energy (eV) | O s | O p | O d | Ir s | Ir p | Ir d | Ir f | Pb s | Pb p | Pb d | At 1.5 keV | At 6 keV |
| --- | --- | --- | --- | --- | --- | --- | --- | --- | --- | --- | --- | --- |
| -0.4 | 0.000 | 0.001 | 0.000 | 0.000 | 0.000 | 0.001 | 0.000 | 0.000 | 0.000 | 0.000 | 23.7 | 0.852 |
| -0.2 | 0.000 | 0.009 | 0.000 | 0.000 | 0.000 | 0.013 | 0.000 | 0.001 | 0.001 | 0.000 | 90.1 | 3.24 |
| 0.0 | 0.001 | 0.050 | 0.001 | 0.001 | 0.001 | 0.075 | 0.002 | 0.005 | 0.004 | 0.001 | 224 | 8.03 |
| 0.2 | 0.001 | 0.088 | 0.001 | 0.002 | 0.002 | 0.149 | 0.002 | 0.008 | 0.008 | 0.002 | 405 | 14.4 |
| 0.4 | 0.001 | 0.111 | 0.002 | 0.001 | 0.002 | 0.242 | 0.002 | 0.006 | 0.013 | 0.001 | 592 | 20.9 |
| 0.6 | 0.001 | 0.134 | 0.002 | 0.001 | 0.003 | 0.305 | 0.002 | 0.004 | 0.014 | 0.001 | 746 | 26.3 |
| 0.8 | 0.001 | 0.131 | 0.003 | 0.001 | 0.004 | 0.323 | 0.003 | 0.004 | 0.013 | 0.001 | 884 | 31.1 |
| 1.0 | 0.002 | 0.153 | 0.004 | 0.003 | 0.005 | 0.428 | 0.005 | 0.006 | 0.017 | 0.001 | 1010 | 35.4 |
| 1.2 | 0.002 | 0.154 | 0.004 | 0.002 | 0.006 | 0.470 | 0.005 | 0.003 | 0.016 | 0.001 | 998 | 35 |
| 1.4 | 0.003 | 0.096 | 0.003 | 0.001 | 0.004 | 0.330 | 0.003 | 0.001 | 0.008 | 0.001 | 764 | 26.7 |
| 1.6 | 0.002 | 0.033 | 0.001 | 0.000 | 0.001 | 0.132 | 0.001 | 0.000 | 0.002 | 0.000 | 433 | 15.1 |
| 1.8 | 0.001 | 0.009 | 0.000 | 0.000 | 0.000 | 0.040 | 0.000 | 0.000 | 0.000 | 0.000 | 195 | 6.92 |
| 2.0 | 0.000 | 0.017 | 0.000 | 0.000 | 0.000 | 0.015 | 0.000 | 0.005 | 0.001 | 0.000 | 119 | 4.61 |
| 2.2 | 0.001 | 0.101 | 0.000 | 0.000 | 0.001 | 0.042 | 0.002 | 0.032 | 0.006 | 0.001 | 156 | 6.48 |
| 2.4 | 0.001 | 0.203 | 0.001 | 0.000 | 0.003 | 0.072 | 0.005 | 0.054 | 0.010 | 0.003 | 216 | 8.95 |
| 2.6 | 0.002 | 0.267 | 0.001 | 0.001 | 0.004 | 0.063 | 0.007 | 0.042 | 0.008 | 0.003 | 247 | 9.94 |
| 2.8 | 0.003 | 0.394 | 0.001 | 0.001 | 0.009 | 0.067 | 0.010 | 0.034 | 0.008 | 0.005 | 263 | 10.2 |
| 3.0 | 0.004 | 0.496 | 0.001 | 0.002 | 0.014 | 0.068 | 0.014 | 0.027 | 0.009 | 0.006 | 276 | 10.4 |
| 3.2 | 0.005 | 0.519 | 0.001 | 0.002 | 0.019 | 0.068 | 0.014 | 0.022 | 0.009 | 0.006 | 284 | 10.6 |
| 3.4 | 0.005 | 0.467 | 0.001 | 0.003 | 0.019 | 0.066 | 0.013 | 0.019 | 0.011 | 0.006 | 293 | 11 |
| 3.6 | 0.006 | 0.480 | 0.001 | 0.005 | 0.020 | 0.079 | 0.014 | 0.018 | 0.014 | 0.006 | 311 | 11.7 |
| 3.8 | 0.007 | 0.462 | 0.001 | 0.007 | 0.017 | 0.085 | 0.012 | 0.018 | 0.017 | 0.007 | 323 | 12.3 |
| 4.0 | 0.006 | 0.398 | 0.001 | 0.009 | 0.013 | 0.085 | 0.010 | 0.018 | 0.019 | 0.008 | 317 | 12.1 |
| 4.2 | 0.004 | 0.333 | 0.001 | 0.008 | 0.012 | 0.079 | 0.009 | 0.013 | 0.019 | 0.006 | 293 | 11.2 |
| 4.4 | 0.003 | 0.252 | 0.001 | 0.005 | 0.011 | 0.069 | 0.007 | 0.007 | 0.016 | 0.005 | 274 | 10.4 |
| 4.6 | 0.003 | 0.231 | 0.001 | 0.003 | 0.012 | 0.081 | 0.007 | 0.006 | 0.015 | 0.005 | 282 | 10.6 |
| 4.8 | 0.004 | 0.245 | 0.001 | 0.004 | 0.015 | 0.096 | 0.008 | 0.008 | 0.012 | 0.005 | 312 | 11.7 |
| 5.0 | 0.005 | 0.282 | 0.001 | 0.006 | 0.019 | 0.107 | 0.009 | 0.010 | 0.012 | 0.005 | 339 | 12.8 |
| 5.2 | 0.006 | 0.282 | 0.001 | 0.008 | 0.019 | 0.108 | 0.009 | 0.013 | 0.012 | 0.005 | 344 | 13.1 |
| 5.4 | 0.006 | 0.242 | 0.001 | 0.007 | 0.018 | 0.091 | 0.006 | 0.012 | 0.012 | 0.004 | 336 | 12.9 |
| 5.6 | 0.007 | 0.278 | 0.001 | 0.010 | 0.024 | 0.097 | 0.007 | 0.013 | 0.013 | 0.005 | 340 | 13.2 |
| 5.8 | 0.007 | 0.269 | 0.001 | 0.012 | 0.022 | 0.101 | 0.006 | 0.012 | 0.012 | 0.004 | 356 | 13.8 |
| 6.0 | 0.006 | 0.267 | 0.001 | 0.012 | 0.019 | 0.117 | 0.006 | 0.011 | 0.013 | 0.004 | 375 | 14.4 |
| 6.2 | 0.006 | 0.274 | 0.001 | 0.011 | 0.021 | 0.122 | 0.005 | 0.014 | 0.015 | 0.004 | 388 | 14.9 |
| 6.4 | 0.005 | 0.242 | 0.001 | 0.011 | 0.015 | 0.120 | 0.004 | 0.014 | 0.015 | 0.003 | 393 | 15 |
| 6.6 | 0.004 | 0.246 | 0.001 | 0.012 | 0.013 | 0.139 | 0.004 | 0.011 | 0.014 | 0.003 | 387 | 14.6 |
| 6.8 | 0.003 | 0.203 | 0.001 | 0.007 | 0.013 | 0.119 | 0.003 | 0.008 | 0.011 | 0.002 | 355 | 13.3 |
| 7.0 | 0.002 | 0.183 | 0.000 | 0.009 | 0.014 | 0.101 | 0.003 | 0.007 | 0.010 | 0.002 | 305 | 11.5 |
| 7.2 | 0.002 | 0.145 | 0.000 | 0.009 | 0.012 | 0.079 | 0.002 | 0.003 | 0.007 | 0.001 | 263 | 9.94 |
| 7.4 | 0.001 | 0.123 | 0.000 | 0.008 | 0.010 | 0.068 | 0.001 | 0.002 | 0.006 | 0.001 | 265 | 9.98 |
| 7.6 | 0.003 | 0.166 | 0.000 | 0.014 | 0.012 | 0.104 | 0.002 | 0.006 | 0.006 | 0.001 | 333 | 12.5 |
| 7.8 | 0.005 | 0.225 | 0.001 | 0.018 | 0.013 | 0.163 | 0.003 | 0.014 | 0.004 | 0.002 | 424 | 15.8 |
| 8.0 | 0.005 | 0.202 | 0.001 | 0.012 | 0.007 | 0.173 | 0.002 | 0.022 | 0.003 | 0.001 | 483 | 18.1 |
| 8.2 | 0.006 | 0.225 | 0.001 | 0.025 | 0.003 | 0.183 | 0.001 | 0.037 | 0.002 | 0.002 | 489 | 18.9 |
| 8.4 | 0.006 | 0.226 | 0.000 | 0.044 | 0.002 | 0.150 | 0.001 | 0.046 | 0.002 | 0.002 | 430 | 17.7 |
| 8.6 | 0.004 | 0.133 | 0.000 | 0.025 | 0.001 | 0.073 | 0.001 | 0.071 | 0.001 | 0.002 | 327 | 15.1 |
| 8.8 | 0.005 | 0.094 | 0.000 | 0.007 | 0.000 | 0.026 | 0.001 | 0.156 | 0.002 | 0.002 | 238 | 12.9 |
| 9.0 | 0.003 | 0.077 | 0.000 | 0.004 | 0.000 | 0.019 | 0.001 | 0.140 | 0.002 | 0.002 | 173 | 10.3 |
| 9.2 | 0.001 | 0.034 | 0.000 | 0.002 | 0.000 | 0.010 | 0.000 | 0.059 | 0.001 | 0.001 | 121 | 7.48 |
| 9.4 | 0.003 | 0.028 | 0.000 | 0.002 | 0.000 | 0.007 | 0.001 | 0.066 | 0.001 | 0.001 | 98.6 | 6.22 |
| 9.6 | 0.005 | 0.039 | 0.000 | 0.003 | 0.000 | 0.010 | 0.001 | 0.101 | 0.001 | 0.001 | 85.7 | 5.48 |
| 9.8 | 0.001 | 0.013 | 0.000 | 0.001 | 0.000 | 0.003 | 0.000 | 0.034 | 0.000 | 0.000 | 53 | 3.41 |
| 10.0 | 0.000 | 0.001 | 0.000 | 0.000 | 0.000 | 0.000 | 0.000 | 0.002 | 0.000 | 0.000 | 19.2 | 1.23 |
| 16.0 | 0.000 | 0.000 | 0.000 | 0.000 | 0.000 | 0.000 | 0.000 | 0.000 | 0.000 | 0.003 | 108 | 4.2 |
| 16.2 | 0.008 | 0.000 | 0.000 | 0.000 | 0.000 | 0.000 | 0.000 | 0.000 | 0.000 | 0.054 | 337 | 13.2 |
| 16.4 | 0.030 | 0.000 | 0.000 | 0.000 | 0.000 | 0.000 | 0.000 | 0.001 | 0.001 | 0.194 | 767 | 30.1 |
| 16.6 | 0.021 | 0.000 | 0.000 | 0.000 | 0.000 | 0.000 | 0.000 | 0.001 | 0.001 | 0.175 | 1910 | 75.4 |
| 16.8 | 0.028 | 0.002 | 0.000 | 0.000 | 0.001 | 0.003 | 0.000 | 0.000 | 0.000 | 0.775 | 4760 | 189 |
| 17.0 | 0.058 | 0.007 | 0.000 | 0.001 | 0.002 | 0.006 | 0.001 | 0.000 | 0.000 | 2.734 | 8370 | 332 |
| 17.2 | 0.028 | 0.008 | 0.000 | 0.000 | 0.001 | 0.003 | 0.000 | 0.001 | 0.000 | 3.325 | 9210 | 366 |
| 17.4 | 0.006 | 0.005 | 0.000 | 0.000 | 0.000 | 0.000 | 0.000 | 0.001 | 0.000 | 1.505 | 6210 | 247 |
| 17.6 | 0.001 | 0.001 | 0.000 | 0.000 | 0.000 | 0.000 | 0.000 | 0.000 | 0.000 | 0.202 | 2540 | 101 |
| 17.8 | 0.000 | 0.000 | 0.000 | 0.000 | 0.000 | 0.000 | 0.000 | 0.000 | 0.000 | 0.006 | 616 | 24.5 |
| 19.2 | 0.007 | 0.000 | 0.000 | 0.000 | 0.000 | 0.000 | 0.000 | 0.000 | 0.000 | 0.000 | 52.8 | 1.31 |
| 19.4 | 0.061 | 0.000 | 0.000 | 0.000 | 0.003 | 0.001 | 0.002 | 0.000 | 0.000 | 0.002 | 199 | 4.97 |
| 19.6 | 0.277 | 0.000 | 0.000 | 0.000 | 0.014 | 0.007 | 0.006 | 0.000 | 0.001 | 0.014 | 511 | 12.8 |
| 19.8 | 0.732 | 0.001 | 0.000 | 0.001 | 0.034 | 0.029 | 0.014 | 0.001 | 0.002 | 0.036 | 886 | 22.3 |
| 20.0 | 0.898 | 0.001 | 0.000 | 0.001 | 0.035 | 0.054 | 0.013 | 0.002 | 0.003 | 0.042 | 1050 | 26.6 |
| 20.2 | 0.594 | 0.001 | 0.000 | 0.002 | 0.017 | 0.051 | 0.005 | 0.002 | 0.002 | 0.028 | 932 | 23.7 |
| 20.4 | 0.385 | 0.001 | 0.000 | 0.012 | 0.007 | 0.027 | 0.002 | 0.002 | 0.002 | 0.019 | 773 | 20.1 |
| 20.6 | 0.541 | 0.001 | 0.000 | 0.024 | 0.008 | 0.024 | 0.002 | 0.005 | 0.004 | 0.039 | 698 | 18.5 |
| 20.8 | 0.398 | 0.001 | 0.000 | 0.019 | 0.004 | 0.011 | 0.001 | 0.007 | 0.005 | 0.035 | 560 | 15 |
| 21.0 | 0.187 | 0.000 | 0.000 | 0.015 | 0.002 | 0.003 | 0.001 | 0.003 | 0.002 | 0.008 | 346 | 9.27 |
| 21.2 | 0.114 | 0.000 | 0.000 | 0.013 | 0.001 | 0.001 | 0.000 | 0.002 | 0.001 | 0.001 | 176 | 4.65 |
| 21.4 | 0.043 | 0.000 | 0.000 | 0.005 | 0.000 | 0.000 | 0.000 | 0.001 | 0.000 | 0.000 | 77.7 | 2.03 |
| 21.6 | 0.006 | 0.000 | 0.000 | 0.001 | 0.000 | 0.000 | 0.000 | 0.000 | 0.000 | 0.000 | 26.7 | 0.694 |

The peaks at 1.5 keV are below. A peak's place in LAK is the energy that has the same share of the electrons above it.

| Phase | Binding energy (eV) | In LAK (eV) | Height (b/eV per atom) | Made of |
| --- | --- | --- | --- | --- |
| Ir4Pb4O13 | 1.1 ± <0.1 | 1.1 | 1030 | Ir d 96% |
| Ir4Pb4O13 | 6.4 ± 0.1 | 6.3 | 393 | Ir d 77% |
| Ir4Pb4O13 | 8.1 ± 0.1 | 8.0 | 494 | Ir d 83% |
| Ir4Pb4O13 | 17.1 ± 0.2 | 17.3 | 9330 | Pb d 99% |
| Ir4Pb4O13 | 20.0 ± 0.5 | 20.5 | 1050 | O s 74%, Pb d 12% |

### Ga2O3, a competing phase

In r²SCAN, on a 9×5×5 mesh, the highest filled level is at 5.1469 eV. The settings and the last cycles are below, and then, as a sample of VASP's projections, those of the highest filled band at the first k-point. The atoms are 6 O, 4 Ga, in that order.

```
ENCUT = 500
ISMEAR = 0
SIGMA = 0.03
METAGGA = R2SCAN
LORBIT = 1
RWIGS = 0.85 1.22

       N       E                     dE             d eps       ncg     rms          rms(c)
DAV:  15    -0.102561334069E+03    0.13157E-04   -0.38050E-07 10219   0.574E-03    0.454E-03
DAV:  16    -0.102561340565E+03   -0.64962E-05   -0.22857E-07 10336   0.436E-03
   1 F= -.10256134E+03 E0= -.10256134E+03  d E =-.802670E-16

band    44 # energy    5.12805884 # occ.  2.00000000
ion      s     py     pz     px    dxy    dyz    dz2    dxz  x2-y2    tot
    1  0.000  0.000  0.228  0.021  0.000  0.000  0.000  0.000  0.000  0.249
    2  0.000  0.000  0.228  0.021  0.000  0.000  0.000  0.000  0.000  0.249
    3  0.000  0.000  0.043  0.004  0.000  0.000  0.000  0.000  0.000  0.048
    4  0.000  0.000  0.043  0.004  0.000  0.000  0.000  0.000  0.000  0.048
    5  0.000  0.000  0.054  0.016  0.000  0.000  0.000  0.000  0.000  0.070
    6  0.000  0.000  0.054  0.016  0.000  0.000  0.000  0.000  0.000  0.070
    7  0.000  0.000  0.001  0.000  0.000  0.000  0.000  0.001  0.001  0.002
    8  0.000  0.000  0.001  0.000  0.000  0.000  0.000  0.001  0.001  0.002
    9  0.000  0.000  0.000  0.000  0.000  0.000  0.003  0.012  0.001  0.016
   10  0.000  0.000  0.000  0.000  0.000  0.000  0.003  0.012  0.001  0.016
tot    0.001  0.000  0.651  0.083  0.000  0.000  0.005  0.026  0.003  0.770
```

In LAK, on a 9×5×5 mesh, the highest filled level is at 5.3474 eV. The settings and the last cycles are below, and then, as a sample of VASP's projections, those of the highest filled band at the first k-point. The atoms are 6 O, 4 Ga, in that order.

```
ENCUT = 500
ISMEAR = 0
SIGMA = 0.03
METAGGA = LAK
LORBIT = 1
RWIGS = 0.85 1.22

       N       E                     dE             d eps       ncg     rms          rms(c)
DAV:  13     0.414270221533E+01   -0.34451E-04   -0.21344E-06 10147   0.236E-02    0.114E-03
DAV:  14     0.414269424253E+01   -0.79728E-05   -0.11475E-06 10125   0.128E-02
   1 F= 0.41426942E+01 E0= 0.41426942E+01  d E =-.152608E-14

band    44 # energy    5.32352524 # occ.  2.00000000
ion      s     py     pz     px    dxy    dyz    dz2    dxz  x2-y2    tot
    1  0.000  0.000  0.228  0.022  0.000  0.000  0.000  0.000  0.000  0.249
    2  0.000  0.000  0.228  0.022  0.000  0.000  0.000  0.000  0.000  0.249
    3  0.000  0.000  0.042  0.004  0.000  0.000  0.000  0.000  0.000  0.046
    4  0.000  0.000  0.042  0.004  0.000  0.000  0.000  0.000  0.000  0.046
    5  0.000  0.000  0.052  0.017  0.000  0.000  0.000  0.000  0.000  0.070
    6  0.000  0.000  0.052  0.017  0.000  0.000  0.000  0.000  0.000  0.070
    7  0.000  0.000  0.001  0.000  0.000  0.000  0.000  0.001  0.001  0.002
    8  0.000  0.000  0.001  0.000  0.000  0.000  0.000  0.001  0.001  0.002
    9  0.000  0.000  0.000  0.000  0.000  0.000  0.002  0.012  0.001  0.016
   10  0.000  0.000  0.000  0.000  0.000  0.000  0.002  0.012  0.001  0.016
tot    0.001  0.000  0.645  0.087  0.000  0.000  0.005  0.026  0.003  0.767
```

The filled states of r²SCAN, per eV and atom, summed from VASP's projections with a Gaussian of standard deviation 0.15 eV, and the two spectra in barns per eV and atom, are below. Rows with next to no filled states are left out.

| Binding energy (eV) | O s | O p | Ga s | Ga p | Ga d | At 1.5 keV | At 6 keV |
| --- | --- | --- | --- | --- | --- | --- | --- |
| -0.4 | 0.000 | 0.001 | 0.000 | 0.000 | 0.000 | 3.02 | 0.018 |
| -0.2 | 0.000 | 0.032 | 0.000 | 0.000 | 0.001 | 11.7 | 0.0717 |
| 0.0 | 0.000 | 0.185 | 0.000 | 0.001 | 0.007 | 29.6 | 0.189 |
| 0.2 | 0.001 | 0.337 | 0.001 | 0.002 | 0.014 | 56 | 0.376 |
| 0.4 | 0.002 | 0.476 | 0.001 | 0.006 | 0.027 | 89.2 | 0.629 |
| 0.6 | 0.002 | 0.669 | 0.002 | 0.010 | 0.045 | 122 | 0.896 |
| 0.8 | 0.002 | 0.693 | 0.002 | 0.015 | 0.053 | 142 | 1.1 |
| 1.0 | 0.003 | 0.627 | 0.003 | 0.021 | 0.052 | 144 | 1.21 |
| 1.2 | 0.004 | 0.528 | 0.003 | 0.025 | 0.043 | 133 | 1.25 |
| 1.4 | 0.004 | 0.460 | 0.003 | 0.027 | 0.035 | 119 | 1.23 |
| 1.6 | 0.003 | 0.342 | 0.003 | 0.027 | 0.026 | 109 | 1.26 |
| 1.8 | 0.004 | 0.327 | 0.003 | 0.037 | 0.024 | 114 | 1.47 |
| 2.0 | 0.005 | 0.419 | 0.005 | 0.056 | 0.031 | 130 | 1.8 |
| 2.2 | 0.005 | 0.439 | 0.007 | 0.064 | 0.032 | 136 | 1.99 |
| 2.4 | 0.005 | 0.354 | 0.007 | 0.055 | 0.024 | 129 | 1.96 |
| 2.6 | 0.005 | 0.317 | 0.007 | 0.051 | 0.020 | 119 | 1.92 |
| 2.8 | 0.005 | 0.320 | 0.009 | 0.054 | 0.020 | 117 | 1.98 |
| 3.0 | 0.006 | 0.306 | 0.011 | 0.053 | 0.020 | 120 | 2.11 |
| 3.2 | 0.007 | 0.301 | 0.013 | 0.054 | 0.020 | 122 | 2.22 |
| 3.4 | 0.007 | 0.307 | 0.014 | 0.057 | 0.020 | 121 | 2.25 |
| 3.6 | 0.007 | 0.265 | 0.013 | 0.051 | 0.018 | 114 | 2.16 |
| 3.8 | 0.006 | 0.226 | 0.013 | 0.045 | 0.016 | 105 | 2.06 |
| 4.0 | 0.006 | 0.214 | 0.015 | 0.044 | 0.016 | 98 | 2 |
| 4.2 | 0.005 | 0.175 | 0.015 | 0.037 | 0.013 | 90.5 | 1.95 |
| 4.4 | 0.006 | 0.155 | 0.018 | 0.033 | 0.012 | 84.4 | 1.92 |
| 4.6 | 0.005 | 0.143 | 0.017 | 0.031 | 0.011 | 82.1 | 1.98 |
| 4.8 | 0.006 | 0.135 | 0.021 | 0.030 | 0.011 | 85.3 | 2.24 |
| 5.0 | 0.009 | 0.144 | 0.035 | 0.027 | 0.012 | 90.7 | 2.66 |
| 5.2 | 0.008 | 0.120 | 0.042 | 0.017 | 0.010 | 93.6 | 3.04 |
| 5.4 | 0.007 | 0.107 | 0.045 | 0.013 | 0.009 | 101 | 3.57 |
| 5.6 | 0.009 | 0.143 | 0.067 | 0.015 | 0.012 | 121 | 4.49 |
| 5.8 | 0.011 | 0.179 | 0.091 | 0.018 | 0.015 | 141 | 5.4 |
| 6.0 | 0.008 | 0.174 | 0.093 | 0.016 | 0.013 | 146 | 5.79 |
| 6.2 | 0.006 | 0.165 | 0.096 | 0.013 | 0.011 | 137 | 5.6 |
| 6.4 | 0.004 | 0.132 | 0.081 | 0.009 | 0.008 | 116 | 4.91 |
| 6.6 | 0.002 | 0.103 | 0.067 | 0.006 | 0.006 | 89.6 | 3.86 |
| 6.8 | 0.001 | 0.064 | 0.043 | 0.004 | 0.004 | 59.2 | 2.57 |
| 7.0 | 0.001 | 0.024 | 0.017 | 0.001 | 0.002 | 30.4 | 1.32 |
| 7.2 | 0.000 | 0.004 | 0.003 | 0.000 | 0.000 | 11 | 0.48 |
| 11.4 | 0.000 | 0.000 | 0.000 | 0.000 | 0.003 | 78 | 0.48 |
| 11.6 | 0.007 | 0.000 | 0.000 | 0.000 | 0.076 | 295 | 1.81 |
| 11.8 | 0.040 | 0.003 | 0.002 | 0.003 | 0.439 | 712 | 4.3 |
| 12.0 | 0.065 | 0.006 | 0.003 | 0.005 | 0.817 | 1280 | 7.51 |
| 12.2 | 0.056 | 0.009 | 0.004 | 0.005 | 1.046 | 2230 | 12.3 |
| 12.4 | 0.039 | 0.013 | 0.005 | 0.004 | 2.318 | 3920 | 20.7 |
| 12.6 | 0.023 | 0.029 | 0.005 | 0.003 | 4.747 | 5720 | 29.5 |
| 12.8 | 0.012 | 0.068 | 0.006 | 0.003 | 5.236 | 6060 | 31 |
| 13.0 | 0.005 | 0.071 | 0.004 | 0.002 | 3.333 | 4440 | 22.7 |
| 13.2 | 0.001 | 0.022 | 0.001 | 0.001 | 0.849 | 2150 | 11 |
| 13.4 | 0.000 | 0.002 | 0.000 | 0.000 | 0.059 | 659 | 3.36 |
| 13.6 | 0.000 | 0.000 | 0.000 | 0.000 | 0.001 | 122 | 0.621 |
| 17.6 | 0.010 | 0.000 | 0.000 | 0.000 | 0.001 | 114 | 2.03 |
| 17.8 | 0.165 | 0.001 | 0.002 | 0.007 | 0.024 | 357 | 6.34 |
| 18.0 | 0.614 | 0.002 | 0.007 | 0.028 | 0.087 | 683 | 12.2 |
| 18.2 | 0.753 | 0.002 | 0.010 | 0.033 | 0.101 | 889 | 16 |
| 18.4 | 0.710 | 0.001 | 0.016 | 0.031 | 0.086 | 895 | 16.5 |
| 18.6 | 0.615 | 0.001 | 0.024 | 0.027 | 0.064 | 766 | 14.5 |
| 18.8 | 0.426 | 0.001 | 0.024 | 0.017 | 0.035 | 568 | 11.1 |
| 19.0 | 0.252 | 0.001 | 0.019 | 0.009 | 0.015 | 376 | 7.66 |
| 19.2 | 0.161 | 0.000 | 0.015 | 0.005 | 0.007 | 245 | 5.21 |
| 19.4 | 0.133 | 0.000 | 0.015 | 0.003 | 0.004 | 172 | 3.79 |
| 19.6 | 0.099 | 0.000 | 0.013 | 0.002 | 0.002 | 117 | 2.65 |
| 19.8 | 0.040 | 0.000 | 0.006 | 0.000 | 0.001 | 63.4 | 1.46 |
| 20.0 | 0.006 | 0.000 | 0.001 | 0.000 | 0.000 | 23.7 | 0.553 |

The peaks at 1.5 keV are below. A peak's place in LAK is the energy that has the same share of the electrons above it.

| Phase | Binding energy (eV) | In LAK (eV) | Height (b/eV per atom) | Made of |
| --- | --- | --- | --- | --- |
| Ga2O3 | 0.9 ± <0.1 | 0.9 | 145 | Ga d 49%, O p 36%, Ga p 11% |
| Ga2O3 | 2.2 ± <0.1 | 2.2 | 136 | Ga p 37%, Ga d 30%, O p 24% |
| Ga2O3 | 6.0 ± 0.1 | 5.9 | 146 | Ga s 63%, Ga d 12% |
| Ga2O3 | 12.7 ± <0.1 | 12.7 | 6150 | Ga d 99% |
| Ga2O3 | 18.3 ± 0.5 | 18.8 | 914 | O s 82%, Ga d 14% |

### PbO, a competing phase

In r²SCAN, on a 6×5×1 mesh, the highest filled level is at 2.4679 eV. The settings and the last cycles are below, and then, as a sample of VASP's projections, those of the highest filled band at the first k-point. The atoms are 32 O, 32 Pb, in that order.

```
ENCUT = 500
ISMEAR = 0
SIGMA = 0.03
METAGGA = R2SCAN
LORBIT = 1
RWIGS = 0.85 1.45

       N       E                     dE             d eps       ncg     rms          rms(c)
DAV:   6    -0.206540680396E+04    0.93398E-04   -0.64709E-04 12460   0.179E-01    0.421E-02
DAV:   7    -0.206540685801E+04   -0.54049E-04   -0.47410E-04 10880   0.754E-02
   1 F= -.20654069E+04 E0= -.20654069E+04  d E =-.635733E-30

band   352 # energy    2.46794101 # occ.  2.00000000
ion      s     py     pz     px    dxy    dyz    dz2    dxz  x2-y2  fy3x2   fxyz   fyz2    fz3   fxz2   fzx2    fx3    tot
    1  0.000  0.001  0.000  0.008  0.000  0.000  0.000  0.000  0.000  0.000  0.000  0.000  0.000  0.000  0.000  0.000  0.009
    2  0.000  0.000  0.000  0.025  0.000  0.000  0.000  0.000  0.000  0.000  0.000  0.000  0.000  0.000  0.000  0.000  0.026
    3  0.000  0.000  0.000  0.025  0.000  0.000  0.000  0.000  0.000  0.000  0.000  0.000  0.000  0.000  0.000  0.000  0.026
    4  0.000  0.000  0.000  0.025  0.000  0.000  0.000  0.000  0.000  0.000  0.000  0.000  0.000  0.000  0.000  0.000  0.026
    5  0.000  0.000  0.000  0.025  0.000  0.000  0.000  0.000  0.000  0.000  0.000  0.000  0.000  0.000  0.000  0.000  0.026
    6  0.000  0.001  0.000  0.008  0.000  0.000  0.000  0.000  0.000  0.000  0.000  0.000  0.000  0.000  0.000  0.000  0.009
    7  0.000  0.000  0.000  0.025  0.000  0.000  0.000  0.000  0.000  0.000  0.000  0.000  0.000  0.000  0.000  0.000  0.026
    8  0.000  0.000  0.000  0.018  0.000  0.000  0.000  0.000  0.000  0.000  0.000  0.000  0.000  0.000  0.000  0.000  0.019
    9  0.000  0.001  0.000  0.001  0.000  0.000  0.000  0.000  0.000  0.000  0.000  0.000  0.000  0.000  0.000  0.000  0.002
   10  0.000  0.000  0.000  0.025  0.000  0.000  0.000  0.000  0.000  0.000  0.000  0.000  0.000  0.000  0.000  0.000  0.026
   11  0.000  0.001  0.000  0.001  0.000  0.000  0.000  0.000  0.000  0.000  0.000  0.000  0.000  0.000  0.000  0.000  0.002
   12  0.000  0.001  0.000  0.001  0.000  0.000  0.000  0.000  0.000  0.000  0.000  0.000  0.000  0.000  0.000  0.000  0.002
   13  0.000  0.000  0.000  0.018  0.000  0.000  0.000  0.000  0.000  0.000  0.000  0.000  0.000  0.000  0.000  0.000  0.019
   14  0.000  0.001  0.000  0.001  0.000  0.000  0.000  0.000  0.000  0.000  0.000  0.000  0.000  0.000  0.000  0.000  0.002
   15  0.000  0.001  0.000  0.001  0.000  0.000  0.000  0.000  0.000  0.000  0.000  0.000  0.000  0.000  0.000  0.000  0.002
   16  0.000  0.000  0.000  0.018  0.000  0.000  0.000  0.000  0.000  0.000  0.000  0.000  0.000  0.000  0.000  0.000  0.019
   17  0.000  0.001  0.000  0.001  0.000  0.000  0.000  0.000  0.000  0.000  0.000  0.000  0.000  0.000  0.000  0.000  0.002
   18  0.000  0.000  0.000  0.018  0.000  0.000  0.000  0.000  0.000  0.000  0.000  0.000  0.000  0.000  0.000  0.000  0.019
   19  0.000  0.001  0.000  0.008  0.000  0.000  0.000  0.000  0.000  0.000  0.000  0.000  0.000  0.000  0.000  0.000  0.009
   20  0.000  0.000  0.000  0.025  0.000  0.000  0.000  0.000  0.000  0.000  0.000  0.000  0.000  0.000  0.000  0.000  0.026
   21  0.000  0.001  0.000  0.001  0.000  0.000  0.000  0.000  0.000  0.000  0.000  0.000  0.000  0.000  0.000  0.000  0.002
   22  0.000  0.000  0.000  0.018  0.000  0.000  0.000  0.000  0.000  0.000  0.000  0.000  0.000  0.000  0.000  0.000  0.019
   23  0.000  0.001  0.000  0.008  0.000  0.000  0.000  0.000  0.000  0.000  0.000  0.000  0.000  0.000  0.000  0.000  0.009
   24  0.000  0.001  0.000  0.008  0.000  0.000  0.000  0.000  0.000  0.000  0.000  0.000  0.000  0.000  0.000  0.000  0.009
   25  0.000  0.001  0.000  0.001  0.000  0.000  0.000  0.000  0.000  0.000  0.000  0.000  0.000  0.000  0.000  0.000  0.002
   26  0.000  0.000  0.000  0.018  0.000  0.000  0.000  0.000  0.000  0.000  0.000  0.000  0.000  0.000  0.000  0.000  0.019
   27  0.000  0.000  0.000  0.018  0.000  0.000  0.000  0.000  0.000  0.000  0.000  0.000  0.000  0.000  0.000  0.000  0.019
   28  0.000  0.001  0.000  0.008  0.000  0.000  0.000  0.000  0.000  0.000  0.000  0.000  0.000  0.000  0.000  0.000  0.009
   29  0.000  0.001  0.000  0.008  0.000  0.000  0.000  0.000  0.000  0.000  0.000  0.000  0.000  0.000  0.000  0.000  0.009
   30  0.000  0.001  0.000  0.008  0.000  0.000  0.000  0.000  0.000  0.000  0.000  0.000  0.000  0.000  0.000  0.000  0.009
   31  0.000  0.000  0.000  0.025  0.000  0.000  0.000  0.000  0.000  0.000  0.000  0.000  0.000  0.000  0.000  0.000  0.026
   32  0.000  0.000  0.000  0.018  0.000  0.000  0.000  0.000  0.000  0.000  0.000  0.000  0.000  0.000  0.000  0.000  0.019
   33  0.008  0.000  0.000  0.001  0.000  0.000  0.000  0.000  0.001  0.000  0.000  0.000  0.000  0.000  0.000  0.000  0.009
   34  0.002  0.000  0.000  0.000  0.000  0.000  0.000  0.000  0.000  0.000  0.000  0.000  0.000  0.000  0.000  0.000  0.003
   35  0.008  0.000  0.000  0.001  0.000  0.000  0.000  0.000  0.001  0.000  0.000  0.000  0.000  0.000  0.000  0.000  0.009
   36  0.013  0.000  0.000  0.001  0.000  0.000  0.000  0.000  0.001  0.000  0.000  0.000  0.000  0.000  0.000  0.000  0.015
   37  0.015  0.000  0.000  0.001  0.000  0.000  0.000  0.000  0.001  0.000  0.000  0.000  0.000  0.000  0.000  0.000  0.018
   38  0.002  0.000  0.000  0.000  0.000  0.000  0.000  0.000  0.000  0.000  0.000  0.000  0.000  0.000  0.000  0.000  0.003
   39  0.002  0.000  0.000  0.000  0.000  0.000  0.000  0.000  0.000  0.000  0.000  0.000  0.000  0.000  0.000  0.000  0.003
   40  0.013  0.000  0.000  0.001  0.000  0.000  0.000  0.000  0.001  0.000  0.000  0.000  0.000  0.000  0.000  0.000  0.015
   41  0.015  0.000  0.000  0.001  0.000  0.000  0.000  0.000  0.001  0.000  0.000  0.000  0.000  0.000  0.000  0.000  0.018
   42  0.015  0.000  0.000  0.001  0.000  0.000  0.000  0.000  0.001  0.000  0.000  0.000  0.000  0.000  0.000  0.000  0.018
   43  0.015  0.000  0.000  0.001  0.000  0.000  0.000  0.000  0.001  0.000  0.000  0.000  0.000  0.000  0.000  0.000  0.018
   44  0.013  0.000  0.000  0.001  0.000  0.000  0.000  0.000  0.001  0.000  0.000  0.000  0.000  0.000  0.000  0.000  0.015
   45  0.002  0.000  0.000  0.000  0.000  0.000  0.000  0.000  0.000  0.000  0.000  0.000  0.000  0.000  0.000  0.000  0.003
   46  0.008  0.000  0.000  0.001  0.000  0.000  0.000  0.000  0.001  0.000  0.000  0.000  0.000  0.000  0.000  0.000  0.009
   47  0.008  0.000  0.000  0.001  0.000  0.000  0.000  0.000  0.001  0.000  0.000  0.000  0.000  0.000  0.000  0.000  0.009
   48  0.008  0.000  0.000  0.001  0.000  0.000  0.000  0.000  0.001  0.000  0.000  0.000  0.000  0.000  0.000  0.000  0.009
   49  0.000  0.000  0.000  0.000  0.000  0.000  0.000  0.000  0.000  0.000  0.000  0.000  0.000  0.000  0.000  0.000  0.000
   50  0.008  0.000  0.000  0.001  0.000  0.000  0.000  0.000  0.001  0.000  0.000  0.000  0.000  0.000  0.000  0.000  0.009
   51  0.000  0.000  0.000  0.000  0.000  0.000  0.000  0.000  0.000  0.000  0.000  0.000  0.000  0.000  0.000  0.000  0.000
   52  0.000  0.000  0.000  0.000  0.000  0.000  0.000  0.000  0.000  0.000  0.000  0.000  0.000  0.000  0.000  0.000  0.000
   53  0.013  0.000  0.000  0.001  0.000  0.000  0.000  0.000  0.001  0.000  0.000  0.000  0.000  0.000  0.000  0.000  0.015
   54  0.000  0.000  0.000  0.000  0.000  0.000  0.000  0.000  0.000  0.000  0.000  0.000  0.000  0.000  0.000  0.000  0.000
   55  0.002  0.000  0.000  0.000  0.000  0.000  0.000  0.000  0.000  0.000  0.000  0.000  0.000  0.000  0.000  0.000  0.003
   56  0.002  0.000  0.000  0.000  0.000  0.000  0.000  0.000  0.000  0.000  0.000  0.000  0.000  0.000  0.000  0.000  0.003
   57  0.013  0.000  0.000  0.001  0.000  0.000  0.000  0.000  0.001  0.000  0.000  0.000  0.000  0.000  0.000  0.000  0.015
   58  0.008  0.000  0.000  0.001  0.000  0.000  0.000  0.000  0.001  0.000  0.000  0.000  0.000  0.000  0.000  0.000  0.009
   59  0.008  0.000  0.000  0.001  0.000  0.000  0.000  0.000  0.001  0.000  0.000  0.000  0.000  0.000  0.000  0.000  0.009
   60  0.002  0.000  0.000  0.000  0.000  0.000  0.000  0.000  0.000  0.000  0.000  0.000  0.000  0.000  0.000  0.000  0.003
   61  0.013  0.000  0.000  0.001  0.000  0.000  0.000  0.000  0.001  0.000  0.000  0.000  0.000  0.000  0.000  0.000  0.015
   62  0.002  0.000  0.000  0.000  0.000  0.000  0.000  0.000  0.000  0.000  0.000  0.000  0.000  0.000  0.000  0.000  0.003
   63  0.013  0.000  0.000  0.001  0.000  0.000  0.000  0.000  0.001  0.000  0.000  0.000  0.000  0.000  0.000  0.000  0.015
   64  0.013  0.000  0.000  0.001  0.000  0.000  0.000  0.000  0.001  0.000  0.000  0.000  0.000  0.000  0.000  0.000  0.015
tot    0.245  0.023  0.000  0.440  0.000  0.001  0.006  0.001  0.017  0.000  0.000  0.000  0.000  0.002  0.001  0.003  0.741
```

In LAK, on a 6×5×1 mesh, the highest filled level is at 2.7760 eV. The settings and the last cycles are below, and then, as a sample of VASP's projections, those of the highest filled band at the first k-point. The atoms are 32 O, 32 Pb, in that order.

```
ENCUT = 500
ISMEAR = 0
SIGMA = 0.03
METAGGA = LAK
LORBIT = 1
RWIGS = 0.85 1.45

       N       E                     dE             d eps       ncg     rms          rms(c)
DAV:   9     0.150175590723E+04   -0.23116E-03   -0.48475E-04 11052   0.936E-02    0.283E-02
DAV:  10     0.150175593582E+04    0.28589E-04   -0.61959E-05  5992   0.721E-02
   1 F= 0.15017559E+04 E0= 0.15017559E+04  d E =-.117971E-34

band   352 # energy    2.77597492 # occ.  2.00000000
ion      s     py     pz     px    dxy    dyz    dz2    dxz  x2-y2  fy3x2   fxyz   fyz2    fz3   fxz2   fzx2    fx3    tot
    1  0.000  0.001  0.000  0.008  0.000  0.000  0.000  0.000  0.000  0.000  0.000  0.000  0.000  0.000  0.000  0.000  0.009
    2  0.000  0.000  0.000  0.025  0.000  0.000  0.000  0.000  0.000  0.000  0.000  0.000  0.000  0.000  0.000  0.000  0.025
    3  0.000  0.000  0.000  0.025  0.000  0.000  0.000  0.000  0.000  0.000  0.000  0.000  0.000  0.000  0.000  0.000  0.025
    4  0.000  0.000  0.000  0.025  0.000  0.000  0.000  0.000  0.000  0.000  0.000  0.000  0.000  0.000  0.000  0.000  0.025
    5  0.000  0.000  0.000  0.025  0.000  0.000  0.000  0.000  0.000  0.000  0.000  0.000  0.000  0.000  0.000  0.000  0.025
    6  0.000  0.001  0.000  0.008  0.000  0.000  0.000  0.000  0.000  0.000  0.000  0.000  0.000  0.000  0.000  0.000  0.009
    7  0.000  0.000  0.000  0.025  0.000  0.000  0.000  0.000  0.000  0.000  0.000  0.000  0.000  0.000  0.000  0.000  0.025
    8  0.000  0.000  0.000  0.018  0.000  0.000  0.000  0.000  0.000  0.000  0.000  0.000  0.000  0.000  0.000  0.000  0.019
    9  0.000  0.001  0.000  0.001  0.000  0.000  0.000  0.000  0.000  0.000  0.000  0.000  0.000  0.000  0.000  0.000  0.002
   10  0.000  0.000  0.000  0.025  0.000  0.000  0.000  0.000  0.000  0.000  0.000  0.000  0.000  0.000  0.000  0.000  0.025
   11  0.000  0.001  0.000  0.001  0.000  0.000  0.000  0.000  0.000  0.000  0.000  0.000  0.000  0.000  0.000  0.000  0.002
   12  0.000  0.001  0.000  0.001  0.000  0.000  0.000  0.000  0.000  0.000  0.000  0.000  0.000  0.000  0.000  0.000  0.002
   13  0.000  0.000  0.000  0.018  0.000  0.000  0.000  0.000  0.000  0.000  0.000  0.000  0.000  0.000  0.000  0.000  0.019
   14  0.000  0.001  0.000  0.001  0.000  0.000  0.000  0.000  0.000  0.000  0.000  0.000  0.000  0.000  0.000  0.000  0.002
   15  0.000  0.001  0.000  0.001  0.000  0.000  0.000  0.000  0.000  0.000  0.000  0.000  0.000  0.000  0.000  0.000  0.002
   16  0.000  0.000  0.000  0.018  0.000  0.000  0.000  0.000  0.000  0.000  0.000  0.000  0.000  0.000  0.000  0.000  0.019
   17  0.000  0.001  0.000  0.001  0.000  0.000  0.000  0.000  0.000  0.000  0.000  0.000  0.000  0.000  0.000  0.000  0.002
   18  0.000  0.000  0.000  0.018  0.000  0.000  0.000  0.000  0.000  0.000  0.000  0.000  0.000  0.000  0.000  0.000  0.019
   19  0.000  0.001  0.000  0.008  0.000  0.000  0.000  0.000  0.000  0.000  0.000  0.000  0.000  0.000  0.000  0.000  0.009
   20  0.000  0.000  0.000  0.025  0.000  0.000  0.000  0.000  0.000  0.000  0.000  0.000  0.000  0.000  0.000  0.000  0.025
   21  0.000  0.001  0.000  0.001  0.000  0.000  0.000  0.000  0.000  0.000  0.000  0.000  0.000  0.000  0.000  0.000  0.002
   22  0.000  0.000  0.000  0.018  0.000  0.000  0.000  0.000  0.000  0.000  0.000  0.000  0.000  0.000  0.000  0.000  0.019
   23  0.000  0.001  0.000  0.008  0.000  0.000  0.000  0.000  0.000  0.000  0.000  0.000  0.000  0.000  0.000  0.000  0.009
   24  0.000  0.001  0.000  0.008  0.000  0.000  0.000  0.000  0.000  0.000  0.000  0.000  0.000  0.000  0.000  0.000  0.009
   25  0.000  0.001  0.000  0.001  0.000  0.000  0.000  0.000  0.000  0.000  0.000  0.000  0.000  0.000  0.000  0.000  0.002
   26  0.000  0.000  0.000  0.018  0.000  0.000  0.000  0.000  0.000  0.000  0.000  0.000  0.000  0.000  0.000  0.000  0.019
   27  0.000  0.000  0.000  0.018  0.000  0.000  0.000  0.000  0.000  0.000  0.000  0.000  0.000  0.000  0.000  0.000  0.019
   28  0.000  0.001  0.000  0.008  0.000  0.000  0.000  0.000  0.000  0.000  0.000  0.000  0.000  0.000  0.000  0.000  0.009
   29  0.000  0.001  0.000  0.008  0.000  0.000  0.000  0.000  0.000  0.000  0.000  0.000  0.000  0.000  0.000  0.000  0.009
   30  0.000  0.001  0.000  0.008  0.000  0.000  0.000  0.000  0.000  0.000  0.000  0.000  0.000  0.000  0.000  0.000  0.009
   31  0.000  0.000  0.000  0.025  0.000  0.000  0.000  0.000  0.000  0.000  0.000  0.000  0.000  0.000  0.000  0.000  0.025
   32  0.000  0.000  0.000  0.018  0.000  0.000  0.000  0.000  0.000  0.000  0.000  0.000  0.000  0.000  0.000  0.000  0.019
   33  0.008  0.000  0.000  0.001  0.000  0.000  0.000  0.000  0.001  0.000  0.000  0.000  0.000  0.000  0.000  0.000  0.009
   34  0.002  0.000  0.000  0.000  0.000  0.000  0.000  0.000  0.000  0.000  0.000  0.000  0.000  0.000  0.000  0.000  0.003
   35  0.008  0.000  0.000  0.001  0.000  0.000  0.000  0.000  0.001  0.000  0.000  0.000  0.000  0.000  0.000  0.000  0.009
   36  0.013  0.000  0.000  0.001  0.000  0.000  0.000  0.000  0.001  0.000  0.000  0.000  0.000  0.000  0.000  0.000  0.016
   37  0.016  0.000  0.000  0.001  0.000  0.000  0.000  0.000  0.001  0.000  0.000  0.000  0.000  0.000  0.000  0.000  0.019
   38  0.002  0.000  0.000  0.000  0.000  0.000  0.000  0.000  0.000  0.000  0.000  0.000  0.000  0.000  0.000  0.000  0.003
   39  0.002  0.000  0.000  0.000  0.000  0.000  0.000  0.000  0.000  0.000  0.000  0.000  0.000  0.000  0.000  0.000  0.003
   40  0.013  0.000  0.000  0.001  0.000  0.000  0.000  0.000  0.001  0.000  0.000  0.000  0.000  0.000  0.000  0.000  0.016
   41  0.016  0.000  0.000  0.001  0.000  0.000  0.000  0.000  0.001  0.000  0.000  0.000  0.000  0.000  0.000  0.000  0.019
   42  0.016  0.000  0.000  0.001  0.000  0.000  0.000  0.000  0.001  0.000  0.000  0.000  0.000  0.000  0.000  0.000  0.019
   43  0.016  0.000  0.000  0.001  0.000  0.000  0.000  0.000  0.001  0.000  0.000  0.000  0.000  0.000  0.000  0.000  0.019
   44  0.013  0.000  0.000  0.001  0.000  0.000  0.000  0.000  0.001  0.000  0.000  0.000  0.000  0.000  0.000  0.000  0.016
   45  0.002  0.000  0.000  0.000  0.000  0.000  0.000  0.000  0.000  0.000  0.000  0.000  0.000  0.000  0.000  0.000  0.003
   46  0.008  0.000  0.000  0.001  0.000  0.000  0.000  0.000  0.001  0.000  0.000  0.000  0.000  0.000  0.000  0.000  0.009
   47  0.008  0.000  0.000  0.001  0.000  0.000  0.000  0.000  0.001  0.000  0.000  0.000  0.000  0.000  0.000  0.000  0.009
   48  0.008  0.000  0.000  0.001  0.000  0.000  0.000  0.000  0.001  0.000  0.000  0.000  0.000  0.000  0.000  0.000  0.009
   49  0.000  0.000  0.000  0.000  0.000  0.000  0.000  0.000  0.000  0.000  0.000  0.000  0.000  0.000  0.000  0.000  0.000
   50  0.008  0.000  0.000  0.001  0.000  0.000  0.000  0.000  0.001  0.000  0.000  0.000  0.000  0.000  0.000  0.000  0.009
   51  0.000  0.000  0.000  0.000  0.000  0.000  0.000  0.000  0.000  0.000  0.000  0.000  0.000  0.000  0.000  0.000  0.000
   52  0.000  0.000  0.000  0.000  0.000  0.000  0.000  0.000  0.000  0.000  0.000  0.000  0.000  0.000  0.000  0.000  0.000
   53  0.013  0.000  0.000  0.001  0.000  0.000  0.000  0.000  0.001  0.000  0.000  0.000  0.000  0.000  0.000  0.000  0.016
   54  0.000  0.000  0.000  0.000  0.000  0.000  0.000  0.000  0.000  0.000  0.000  0.000  0.000  0.000  0.000  0.000  0.000
   55  0.002  0.000  0.000  0.000  0.000  0.000  0.000  0.000  0.000  0.000  0.000  0.000  0.000  0.000  0.000  0.000  0.003
   56  0.002  0.000  0.000  0.000  0.000  0.000  0.000  0.000  0.000  0.000  0.000  0.000  0.000  0.000  0.000  0.000  0.003
   57  0.013  0.000  0.000  0.001  0.000  0.000  0.000  0.000  0.001  0.000  0.000  0.000  0.000  0.000  0.000  0.000  0.016
   58  0.008  0.000  0.000  0.001  0.000  0.000  0.000  0.000  0.001  0.000  0.000  0.000  0.000  0.000  0.000  0.000  0.009
   59  0.008  0.000  0.000  0.001  0.000  0.000  0.000  0.000  0.001  0.000  0.000  0.000  0.000  0.000  0.000  0.000  0.009
   60  0.002  0.000  0.000  0.000  0.000  0.000  0.000  0.000  0.000  0.000  0.000  0.000  0.000  0.000  0.000  0.000  0.003
   61  0.013  0.000  0.000  0.001  0.000  0.000  0.000  0.000  0.001  0.000  0.000  0.000  0.000  0.000  0.000  0.000  0.016
   62  0.002  0.000  0.000  0.000  0.000  0.000  0.000  0.000  0.000  0.000  0.000  0.000  0.000  0.000  0.000  0.000  0.003
   63  0.013  0.000  0.000  0.001  0.000  0.000  0.000  0.000  0.001  0.000  0.000  0.000  0.000  0.000  0.000  0.000  0.016
   64  0.013  0.000  0.000  0.001  0.000  0.000  0.000  0.000  0.001  0.000  0.000  0.000  0.000  0.000  0.000  0.000  0.016
tot    0.248  0.023  0.000  0.438  0.000  0.001  0.006  0.001  0.016  0.000  0.000  0.000  0.000  0.002  0.000  0.003  0.741
```

The filled states of r²SCAN, per eV and atom, summed from VASP's projections with a Gaussian of standard deviation 0.15 eV, and the two spectra in barns per eV and atom, are below. Rows with next to no filled states are left out.

| Binding energy (eV) | O s | O p | Pb s | Pb p | Pb d | Pb f | At 1.5 keV | At 6 keV |
| --- | --- | --- | --- | --- | --- | --- | --- | --- |
| -0.4 | 0.000 | 0.000 | 0.000 | 0.000 | 0.000 | 0.000 | 3.21 | 0.194 |
| -0.2 | 0.000 | 0.007 | 0.003 | 0.000 | 0.000 | 0.000 | 11.9 | 0.716 |
| 0.0 | 0.000 | 0.036 | 0.018 | 0.003 | 0.002 | 0.000 | 27.7 | 1.67 |
| 0.2 | 0.000 | 0.067 | 0.031 | 0.007 | 0.003 | 0.001 | 45.3 | 2.73 |
| 0.4 | 0.000 | 0.082 | 0.033 | 0.013 | 0.003 | 0.001 | 61 | 3.68 |
| 0.6 | 0.000 | 0.116 | 0.040 | 0.020 | 0.004 | 0.002 | 78.3 | 4.67 |
| 0.8 | 0.000 | 0.149 | 0.043 | 0.030 | 0.004 | 0.003 | 104 | 6 |
| 1.0 | 0.000 | 0.272 | 0.054 | 0.045 | 0.007 | 0.005 | 142 | 7.83 |
| 1.2 | 0.000 | 0.470 | 0.065 | 0.058 | 0.013 | 0.010 | 186 | 9.75 |
| 1.4 | 0.001 | 0.601 | 0.063 | 0.067 | 0.018 | 0.013 | 221 | 11.1 |
| 1.6 | 0.001 | 0.626 | 0.061 | 0.075 | 0.020 | 0.013 | 237 | 11.9 |
| 1.8 | 0.002 | 0.552 | 0.061 | 0.078 | 0.019 | 0.010 | 234 | 11.8 |
| 2.0 | 0.003 | 0.475 | 0.058 | 0.079 | 0.017 | 0.008 | 215 | 11 |
| 2.2 | 0.002 | 0.368 | 0.036 | 0.063 | 0.014 | 0.005 | 189 | 9.45 |
| 2.4 | 0.003 | 0.378 | 0.018 | 0.064 | 0.015 | 0.006 | 171 | 8.24 |
| 2.6 | 0.004 | 0.430 | 0.009 | 0.070 | 0.018 | 0.006 | 160 | 7.37 |
| 2.8 | 0.003 | 0.344 | 0.004 | 0.055 | 0.015 | 0.004 | 138 | 6.23 |
| 3.0 | 0.002 | 0.232 | 0.001 | 0.038 | 0.011 | 0.003 | 116 | 5.2 |
| 3.2 | 0.002 | 0.227 | 0.001 | 0.041 | 0.010 | 0.003 | 114 | 5.17 |
| 3.4 | 0.002 | 0.310 | 0.002 | 0.062 | 0.014 | 0.003 | 129 | 6.03 |
| 3.6 | 0.002 | 0.346 | 0.003 | 0.074 | 0.015 | 0.004 | 142 | 6.78 |
| 3.8 | 0.002 | 0.288 | 0.004 | 0.069 | 0.012 | 0.003 | 148 | 7.21 |
| 4.0 | 0.002 | 0.309 | 0.005 | 0.078 | 0.015 | 0.002 | 158 | 7.8 |
| 4.2 | 0.003 | 0.327 | 0.009 | 0.087 | 0.018 | 0.002 | 164 | 8.18 |
| 4.4 | 0.003 | 0.280 | 0.012 | 0.079 | 0.016 | 0.001 | 145 | 7.38 |
| 4.6 | 0.002 | 0.159 | 0.010 | 0.049 | 0.008 | 0.000 | 105 | 5.45 |
| 4.8 | 0.002 | 0.073 | 0.011 | 0.025 | 0.003 | 0.000 | 64.5 | 3.51 |
| 5.0 | 0.003 | 0.023 | 0.019 | 0.008 | 0.001 | 0.000 | 39.9 | 2.35 |
| 5.2 | 0.004 | 0.006 | 0.021 | 0.001 | 0.000 | 0.000 | 30.1 | 1.92 |
| 5.4 | 0.004 | 0.005 | 0.027 | 0.001 | 0.000 | 0.000 | 28.5 | 1.88 |
| 5.6 | 0.004 | 0.005 | 0.025 | 0.001 | 0.000 | 0.000 | 30.1 | 2.01 |
| 5.8 | 0.004 | 0.006 | 0.026 | 0.001 | 0.000 | 0.000 | 38 | 2.55 |
| 6.0 | 0.007 | 0.011 | 0.049 | 0.002 | 0.000 | 0.000 | 54.8 | 3.69 |
| 6.2 | 0.011 | 0.017 | 0.077 | 0.003 | 0.001 | 0.000 | 71.6 | 4.82 |
| 6.4 | 0.009 | 0.016 | 0.069 | 0.002 | 0.000 | 0.000 | 82.8 | 5.58 |
| 6.6 | 0.011 | 0.019 | 0.084 | 0.002 | 0.001 | 0.000 | 98.1 | 6.61 |
| 6.8 | 0.016 | 0.024 | 0.117 | 0.003 | 0.001 | 0.000 | 120 | 8.09 |
| 7.0 | 0.015 | 0.027 | 0.122 | 0.002 | 0.001 | 0.000 | 145 | 9.9 |
| 7.2 | 0.015 | 0.048 | 0.169 | 0.002 | 0.002 | 0.000 | 180 | 12.4 |
| 7.4 | 0.016 | 0.068 | 0.232 | 0.002 | 0.003 | 0.001 | 216 | 15.2 |
| 7.6 | 0.012 | 0.067 | 0.227 | 0.002 | 0.002 | 0.001 | 251 | 17.9 |
| 7.8 | 0.010 | 0.093 | 0.308 | 0.003 | 0.004 | 0.000 | 295 | 21.3 |
| 8.0 | 0.009 | 0.121 | 0.391 | 0.004 | 0.005 | 0.001 | 315 | 22.9 |
| 8.2 | 0.004 | 0.095 | 0.307 | 0.003 | 0.004 | 0.001 | 267 | 19.4 |
| 8.4 | 0.001 | 0.046 | 0.165 | 0.002 | 0.002 | 0.000 | 171 | 12.5 |
| 8.6 | 0.000 | 0.014 | 0.061 | 0.001 | 0.001 | 0.000 | 83.4 | 6.15 |
| 8.8 | 0.000 | 0.003 | 0.016 | 0.000 | 0.000 | 0.000 | 31 | 2.3 |
| 9.0 | 0.000 | 0.000 | 0.002 | 0.000 | 0.000 | 0.000 | 8.6 | 0.642 |
| 14.6 | 0.000 | 0.000 | 0.000 | 0.000 | 0.001 | 0.000 | 80.1 | 3.05 |
| 14.8 | 0.008 | 0.000 | 0.000 | 0.000 | 0.022 | 0.000 | 352 | 13.4 |
| 15.0 | 0.059 | 0.000 | 0.000 | 0.000 | 0.181 | 0.001 | 972 | 37.2 |
| 15.2 | 0.133 | 0.000 | 0.000 | 0.002 | 0.462 | 0.001 | 1830 | 70.5 |
| 15.4 | 0.158 | 0.000 | 0.002 | 0.004 | 0.685 | 0.001 | 2610 | 101 |
| 15.6 | 0.145 | 0.001 | 0.004 | 0.006 | 0.797 | 0.000 | 3330 | 130 |
| 15.8 | 0.091 | 0.001 | 0.005 | 0.004 | 0.745 | 0.000 | 5520 | 218 |
| 16.0 | 0.044 | 0.002 | 0.005 | 0.002 | 1.717 | 0.000 | 12100 | 480 |
| 16.2 | 0.016 | 0.012 | 0.002 | 0.000 | 6.967 | 0.000 | 21100 | 839 |
| 16.4 | 0.003 | 0.025 | 0.000 | 0.000 | 8.805 | 0.000 | 22700 | 903 |
| 16.6 | 0.000 | 0.011 | 0.000 | 0.000 | 2.728 | 0.000 | 14100 | 562 |
| 16.8 | 0.000 | 0.001 | 0.000 | 0.000 | 0.191 | 0.000 | 4990 | 199 |
| 17.0 | 0.000 | 0.000 | 0.000 | 0.000 | 0.003 | 0.000 | 997 | 39.7 |
| 18.4 | 0.006 | 0.000 | 0.000 | 0.000 | 0.003 | 0.000 | 217 | 6.96 |
| 18.6 | 0.127 | 0.000 | 0.000 | 0.002 | 0.060 | 0.001 | 738 | 23.4 |
| 18.8 | 0.660 | 0.000 | 0.005 | 0.011 | 0.272 | 0.003 | 1480 | 46.4 |
| 19.0 | 1.048 | 0.000 | 0.021 | 0.023 | 0.341 | 0.003 | 1790 | 55.4 |
| 19.2 | 0.716 | 0.000 | 0.033 | 0.017 | 0.147 | 0.001 | 1370 | 41.3 |
| 19.4 | 0.278 | 0.000 | 0.021 | 0.007 | 0.028 | 0.000 | 680 | 20 |
| 19.6 | 0.042 | 0.000 | 0.004 | 0.001 | 0.002 | 0.000 | 226 | 6.42 |
| 19.8 | 0.002 | 0.000 | 0.000 | 0.000 | 0.000 | 0.000 | 49.3 | 1.36 |

The peaks at 1.5 keV are below. A peak's place in LAK is the energy that has the same share of the electrons above it.

| Phase | Binding energy (eV) | In LAK (eV) | Height (b/eV per atom) | Made of |
| --- | --- | --- | --- | --- |
| PbO | 1.7 ± <0.1 | 1.7 | 238 | Pb d 30%, Pb p 28%, Pb s 22%, O p 19% |
| PbO | 4.2 ± <0.1 | 4.2 | 164 | Pb p 43%, Pb d 36%, O p 15% |
| PbO | 8.0 ± <0.1 | 8.0 | 315 | Pb s 89% |
| PbO | 16.3 ± 0.2 | 16.5 | 23400 | Pb d 100% |
| PbO | 19.0 ± 0.5 | 19.5 | 1790 | Pb d 51%, O s 47% |

### Ir, a competing phase

In r²SCAN, on a 17×17×17 mesh, the Fermi level is at 12.6077 eV. The settings and the last cycles are below, and then, as a sample of VASP's projections, those of the highest filled band at the first k-point. The atoms are 1 Ir, in that order.

```
ENCUT = 500
ISMEAR = 0
SIGMA = 0.1
METAGGA = R2SCAN
LORBIT = 1
RWIGS = 1.41

       N       E                     dE             d eps       ncg     rms          rms(c)
DAV:   5    -0.529040521389E+02    0.22402E-05   -0.16403E-05  6472   0.418E-02    0.703E-02
DAV:   6    -0.529040525807E+02   -0.44172E-06   -0.97244E-07  6008   0.794E-03
   1 F= -.52904053E+02 E0= -.52901929E+02  d E =-.424702E-02

band    10 # energy   11.42448981 # occ.  2.00000000
ion      s     py     pz     px    dxy    dyz    dz2    dxz  x2-y2  fy3x2   fxyz   fyz2    fz3   fxz2   fzx2    fx3    tot
    1  0.000  0.000  0.000  0.000  0.000  0.000  0.948  0.000  0.000  0.000  0.000  0.000  0.000  0.000  0.000  0.000  0.948
```

In LAK, on a 17×17×17 mesh, the Fermi level is at 12.8669 eV. The settings and the last cycles are below, and then, as a sample of VASP's projections, those of the highest filled band at the first k-point. The atoms are 1 Ir, in that order.

```
ENCUT = 500
ISMEAR = 0
SIGMA = 0.1
METAGGA = LAK
LORBIT = 1
RWIGS = 1.41

       N       E                     dE             d eps       ncg     rms          rms(c)
DAV:   6     0.507460001287E+02   -0.21930E-04   -0.23786E-05  5992   0.500E-02    0.600E-02
DAV:   7     0.507460009489E+02    0.82024E-06   -0.31156E-06  6576   0.193E-02
   1 F= 0.50746001E+02 E0= 0.50747945E+02  d E =-.388830E-02

band    10 # energy   11.62107285 # occ.  2.00000000
ion      s     py     pz     px    dxy    dyz    dz2    dxz  x2-y2  fy3x2   fxyz   fyz2    fz3   fxz2   fzx2    fx3    tot
    1  0.000  0.000  0.000  0.000  0.000  0.000  0.948  0.000  0.000  0.000  0.000  0.000  0.000  0.000  0.000  0.000  0.948
```

The filled states of r²SCAN, per eV and atom, summed from VASP's projections with a Gaussian of standard deviation 0.15 eV, and the two spectra in barns per eV and atom, are below. Rows with next to no filled states are left out.

| Binding energy (eV) | Ir s | Ir p | Ir d | Ir f | At 1.5 keV | At 6 keV |
| --- | --- | --- | --- | --- | --- | --- |
| -0.4 | 0.000 | 0.000 | 0.005 | 0.000 | 155 | 5.51 |
| -0.2 | 0.001 | 0.005 | 0.097 | 0.002 | 568 | 20.2 |
| 0.0 | 0.007 | 0.025 | 0.537 | 0.010 | 1260 | 44.4 |
| 0.2 | 0.010 | 0.037 | 0.945 | 0.018 | 1750 | 61.7 |
| 0.4 | 0.004 | 0.021 | 0.702 | 0.013 | 1710 | 60.2 |
| 0.6 | 0.002 | 0.016 | 0.475 | 0.009 | 1540 | 54.1 |
| 0.8 | 0.003 | 0.026 | 0.618 | 0.012 | 1680 | 59.3 |
| 1.0 | 0.008 | 0.038 | 0.896 | 0.019 | 1990 | 70.5 |
| 1.2 | 0.012 | 0.050 | 0.911 | 0.020 | 2110 | 75.1 |
| 1.4 | 0.013 | 0.049 | 0.732 | 0.017 | 2090 | 74.8 |
| 1.6 | 0.016 | 0.055 | 0.854 | 0.020 | 2190 | 78.5 |
| 1.8 | 0.014 | 0.059 | 1.012 | 0.022 | 2320 | 82.9 |
| 2.0 | 0.007 | 0.062 | 0.944 | 0.019 | 2220 | 79.3 |
| 2.2 | 0.006 | 0.054 | 0.725 | 0.014 | 1950 | 69.9 |
| 2.4 | 0.010 | 0.046 | 0.614 | 0.012 | 1810 | 65.2 |
| 2.6 | 0.018 | 0.070 | 0.775 | 0.015 | 1880 | 68.5 |
| 2.8 | 0.021 | 0.095 | 0.765 | 0.015 | 2030 | 74 |
| 3.0 | 0.018 | 0.087 | 0.817 | 0.013 | 2240 | 81.4 |
| 3.2 | 0.015 | 0.075 | 1.009 | 0.014 | 2600 | 93.6 |
| 3.4 | 0.018 | 0.075 | 1.243 | 0.016 | 2970 | 107 |
| 3.6 | 0.031 | 0.111 | 1.313 | 0.018 | 3140 | 114 |
| 3.8 | 0.043 | 0.126 | 1.192 | 0.018 | 3030 | 111 |
| 4.0 | 0.035 | 0.118 | 1.069 | 0.017 | 2780 | 102 |
| 4.2 | 0.028 | 0.096 | 0.974 | 0.015 | 2540 | 92.8 |
| 4.4 | 0.024 | 0.081 | 0.895 | 0.014 | 2370 | 86.3 |
| 4.6 | 0.022 | 0.082 | 0.912 | 0.016 | 2260 | 82 |
| 4.8 | 0.019 | 0.066 | 0.824 | 0.015 | 2160 | 78.1 |
| 5.0 | 0.015 | 0.067 | 0.811 | 0.014 | 2090 | 75.5 |
| 5.2 | 0.012 | 0.076 | 0.828 | 0.013 | 2020 | 73.3 |
| 5.4 | 0.011 | 0.074 | 0.724 | 0.010 | 1930 | 69.9 |
| 5.6 | 0.014 | 0.079 | 0.750 | 0.010 | 1790 | 65.2 |
| 5.8 | 0.010 | 0.057 | 0.596 | 0.007 | 1640 | 59.8 |
| 6.0 | 0.018 | 0.047 | 0.571 | 0.007 | 1600 | 58.5 |
| 6.2 | 0.043 | 0.057 | 0.689 | 0.008 | 1700 | 62.3 |
| 6.4 | 0.051 | 0.049 | 0.702 | 0.008 | 1820 | 66.9 |
| 6.6 | 0.072 | 0.049 | 0.731 | 0.008 | 1920 | 71.1 |
| 6.8 | 0.104 | 0.052 | 0.795 | 0.008 | 1990 | 74.5 |
| 7.0 | 0.116 | 0.046 | 0.770 | 0.007 | 1980 | 74.9 |
| 7.2 | 0.144 | 0.049 | 0.708 | 0.005 | 1860 | 71.5 |
| 7.4 | 0.175 | 0.051 | 0.625 | 0.004 | 1630 | 64.1 |
| 7.6 | 0.160 | 0.042 | 0.445 | 0.003 | 1320 | 53.3 |
| 7.8 | 0.149 | 0.032 | 0.339 | 0.002 | 1030 | 42.6 |
| 8.0 | 0.152 | 0.029 | 0.252 | 0.001 | 780 | 33.6 |
| 8.2 | 0.148 | 0.027 | 0.164 | 0.001 | 550 | 24.9 |
| 8.4 | 0.099 | 0.018 | 0.077 | 0.000 | 341 | 16.5 |
| 8.6 | 0.067 | 0.013 | 0.025 | 0.000 | 199 | 10.6 |
| 8.8 | 0.082 | 0.015 | 0.018 | 0.000 | 135 | 8.04 |
| 9.0 | 0.077 | 0.014 | 0.012 | 0.000 | 104 | 6.58 |
| 9.2 | 0.044 | 0.007 | 0.005 | 0.000 | 78.5 | 5.2 |
| 9.4 | 0.051 | 0.007 | 0.004 | 0.000 | 66.3 | 4.55 |
| 9.6 | 0.059 | 0.008 | 0.004 | 0.000 | 61.7 | 4.34 |
| 9.8 | 0.048 | 0.006 | 0.002 | 0.000 | 53.1 | 3.8 |
| 10.0 | 0.034 | 0.003 | 0.001 | 0.000 | 43.6 | 3.18 |
| 10.2 | 0.039 | 0.003 | 0.001 | 0.000 | 39 | 2.88 |
| 10.4 | 0.040 | 0.003 | 0.001 | 0.000 | 34.9 | 2.61 |
| 10.6 | 0.025 | 0.002 | 0.000 | 0.000 | 28.8 | 2.17 |
| 10.8 | 0.027 | 0.001 | 0.000 | 0.000 | 23.5 | 1.79 |
| 11.0 | 0.021 | 0.001 | 0.000 | 0.000 | 18.4 | 1.41 |
| 11.2 | 0.013 | 0.000 | 0.000 | 0.000 | 12.2 | 0.938 |
| 11.4 | 0.006 | 0.000 | 0.000 | 0.000 | 6.36 | 0.489 |

The peaks at 1.5 keV are below. A peak's place in LAK is the energy that has the same share of the electrons above it.

| Phase | Binding energy (eV) | In LAK (eV) | Height (b/eV per atom) | Made of |
| --- | --- | --- | --- | --- |
| Ir | 0.3 ± <0.1 | 0.3 | 1780 | Ir d 98% |
| Ir | 1.8 ± <0.1 | 1.8 | 2320 | Ir d 97% |
| Ir | 3.6 ± 0.1 | 3.7 | 3140 | Ir d 95% |
| Ir | 6.9 ± 0.1 | 7.0 | 2000 | Ir d 92% |

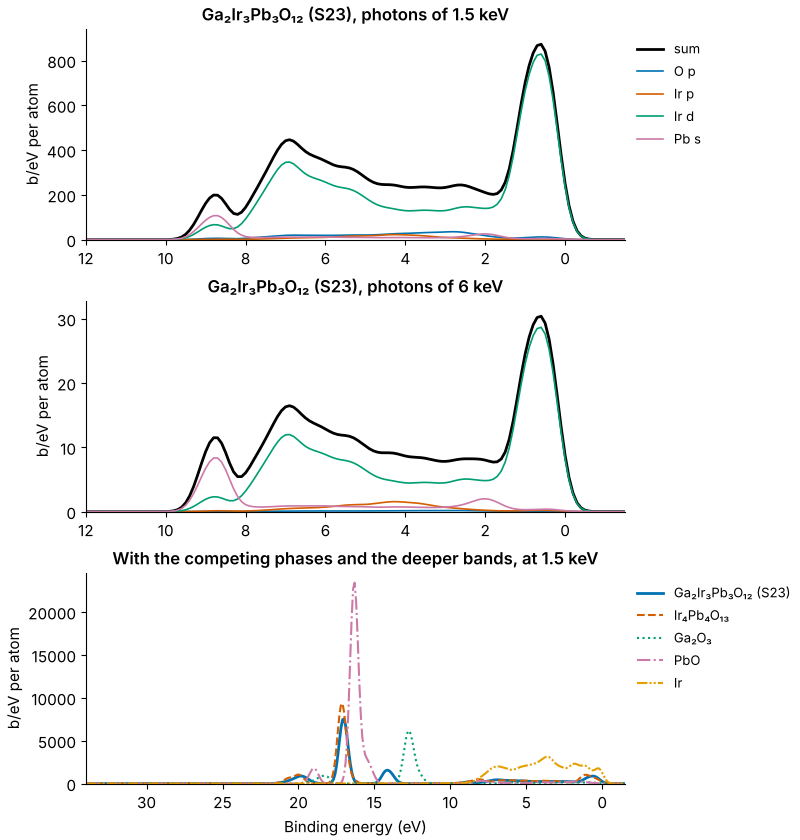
The valence photoemission of Ga2Ir3Pb3O12 (S23) in r²SCAN without spin–orbit coupling, by orbital at two photon energies, and beside its competing phases. Each crystal's energies are counted from its own valence top, or Fermi level if it has no gap, and lines are drawn 0.6 eV wide. The first two panels are scaled to the upper band, so a deeper peak may run off them.


Each is the whole time from the start to the converged result. Like runs can differ several times over from one machine to another.

```
```

## X-ray absorption at the K edges of Ga2Ir3Pb3O12, polymorph S23

At a K edge an X-ray lifts a 1s electron into the empty states that have p character at the same atom. The edge's place follows the atom's charge, and its shape the neighbours' arrangement, so it is a fingerprint of the site that needs no long-range order. An electron-loss spectrum at small angles has the same shape.

The hole pulls those states down, so it is put in. For each absorbing site a supercell is converged in r²SCAN at a cutoff of 450 eV, with the atoms held and one electron taken from that atom's 1s shell. With that density held, many more bands are found on a mesh at least as fine, and VASP sums the dipole transitions into the imaginary permittivity ε₂. It prints that multiplied by the factor CH_AMPLIFICATION, and the cross-section is σ = ωε₂V/c, with V the supercell's volume.

A transition's energy is the cost of making the hole, plus the empty level's own energy, which in a metal is counted from the Fermi level. That holds a constant of the absorber's PAW file, so only differences between crystals have meaning. The absorbing atom can have a fuller PAW file than the others, with its hole or without, so one supercell's energy and count of electrons can differ from one absorbing element to the next. The holes are made on sites that are picked to differ in the ground state's core levels and in neighbours, and each stands for the sites that are most like it in both. Quadrupole transitions, spin–orbit coupling, vibrations, multiplets and the hole's lifetime are left out.

Polymorph S23 has the space group P-1 and 40 atoms in its cell. Taken as metals: Ir4Pb4O13.

Spins in S23 are collinear and opposed, as relaxed, which need not be the lowest order. No phase here has a Hubbard U.

For reference, Ir4Pb4O13, Ga2O3 and PbO are relaxed in r²SCAN+rVV10 with no U and put through the same calculation. They formed part of the lowest mixture of competing phases at 0 K in the learned potential of the structure search. DFT may favour another mixture, so a sample that split could hold other phases, with other spectra.

### Ga2Ir3Pb3O12, polymorph S23

Within 0.02 Å its space group is P-1, and its cell of 40 atoms has these vectors in Å, which fix x, y and z: a₁ = (7.1609, -0.0362, -0.0331); a₂ = (3.1164, 6.9785, -0.0162); a₃ = (2.5123, 0.5332, 11.2024). Each atom's number in VASP's tables for this cell (a supercell has its own), its site and its fractional coordinates are:

(This output is printed above, under “Field gradients at the nuclei of Ga2Ir3Pb3O12, polymorph S23”.)

(This table is printed above, under “Field gradients at the nuclei of Ga2Ir3Pb3O12, polymorph S23”.)

Its holes are made in a supercell of 120 atoms, in which a hole's images lie at least 12.4 Å away. The electron leaves the cell, whose charge a uniform background cancels.

With this electronic permittivity, from r²SCAN for independent particles, the images' energy is 0.161 eV.

(This output is printed above, under “Core-level photoemission of Ga2Ir3Pb3O12, polymorph S23”.)

A hole in O2's 1s shell, on a 2×2×2 mesh. The net moment is held, since making a hole flips no spin. The settings with the hole are below, and then the last cycles without it and with it.

(This output is printed above, under “Core-level photoemission of Ga2Ir3Pb3O12, polymorph S23”.)

The transitions use 1320 bands on a 3×3×3 mesh, and are amplified 10000 times. These are VASP's rows round the strongest, with the energy in eV on its own scale and ε₂ along xx, yy and zz, cut of the off-diagonal columns, which aren't used:

```
    520.969703399058      0.068407437409      0.264888822796      0.205984418774
    520.990148207015      0.075163645530      0.296292020794      0.243694772414
    521.010593014973      0.088691984172      0.337072281503      0.280927822272
    521.031037822930      0.110083743151      0.382322046270      0.314867580666
    521.051482630887      0.136947060143      0.427104183557      0.340366795380
    521.071927438844      0.162798833008      0.467831684789      0.349531490166
    521.092372246801      0.178431453977      0.496172548093      0.343071430039
    521.112817054758      0.180702383579      0.494359255233      0.329590433600
    521.133261862715      0.180289731705      0.449782920620      0.311620555772
    521.153706670672      0.190134304606      0.376179422932      0.285427165355
    521.174151478629      0.204739748655      0.308715816827      0.253714662888
    521.194596286586      0.204803691810      0.274268646575      0.226632691506
    521.215041094543      0.185111218251      0.272347527268      0.213242831905
```

In the strongest row the mean of xx, yy and zz is 0.339, so before any further broadening σ = 521.1 eV × (0.339/10000) × 1685 Å³/(ħc = 1973.3 eV Å) = 1.51 Mb, as 1 Å² is 100 Mb. The table's scale differs from the bands' by a constant, and on theirs that row is at 6.39 eV.

With the PAW file's arbitrary constant, the hole changes the energy by (-2805.111) − (-2674.477) = -130.634 eV, and the lowest empty level is at 3.874 eV. So on the scale with that constant, which isn't the photon's energy, the transitions begin at -126.760 eV. This site stands for O2, O3, O5, O6, O7, O8, O9, O12.

A hole in O4's 1s shell, on a 2×2×2 mesh. The net moment is held, since making a hole flips no spin. The settings with the hole are below, and then the last cycles without it and with it.

(This output is printed above, under “Core-level photoemission of Ga2Ir3Pb3O12, polymorph S23”.)

The transitions use 1320 bands on a 3×3×3 mesh, and are amplified 10000 times. These are VASP's rows round the strongest, with the energy in eV on its own scale and ε₂ along xx, yy and zz, cut of the off-diagonal columns, which aren't used:

```
    519.824863835837      0.024143606910      0.014432607633      0.007653239147
    519.845308668969      0.091749986243      0.055751440017      0.029145465268
    519.865753502100      0.259888080572      0.161580416483      0.082668551950
    519.886198335231      0.556353651527      0.357723944299      0.177043172549
    519.906643168362      0.918184598132      0.619895536250      0.292019022529
    519.927088001494      1.198455367085      0.863784026218      0.380643634909
    519.947532834625      1.269471492209      0.986932422962      0.402431356031
    519.967977667756      1.107755160401      0.926102041313      0.350262791373
    519.988422500888      0.792702244867      0.701814777564      0.249717279348
    520.008867334019      0.455395054186      0.418783052001      0.142713543919
    520.029312167150      0.204457449264      0.192133366495      0.063652296192
    520.049757000281      0.070061970329      0.066542894817      0.021648752589
    520.070201833413      0.018004654774      0.017172063763      0.005519929517
```

In the strongest row the mean of xx, yy and zz is 0.886, so before any further broadening σ = 519.9 eV × (0.886/10000) × 1685 Å³/(ħc = 1973.3 eV Å) = 3.93 Mb, as 1 Å² is 100 Mb. The table's scale differs from the bands' by a constant, and on theirs that row is at 5.24 eV.

With the PAW file's arbitrary constant, the hole changes the energy by (-2804.724) − (-2674.483) = -130.242 eV, and the lowest empty level is at 3.879 eV. So on the scale with that constant, which isn't the photon's energy, the transitions begin at -126.362 eV. This site stands for O1, O4, O10, O11.

A hole in Ga1's 1s shell, on a 2×2×2 mesh. The net moment is held, since making a hole flips no spin. The settings with the hole are below, and then the last cycles without it and with it.

```
ENCUT = 450
LREAL = Auto
NBANDS = 374
ISMEAR = 0
SIGMA = 0.03
ISPIN = 2
NELECT = 712.0
METAGGA = R2SCAN
ICORELEVEL = 2
CLNT = 2
CLN = 1
CLL = 0
CLZ = 1
NUPDOWN = 0

       N       E                     dE             d eps       ncg     rms          rms(c)
DAV:  18    -0.267431928456E+04   -0.14608E-03   -0.37401E-04  8085   0.562E-02    0.101E-01
DAV:  19    -0.267431934850E+04   -0.63938E-04   -0.10639E-03 13365   0.622E-02
   1 F= -.26743193E+04 E0= -.26743193E+04  d E =-.251209E-05  mag=     0.0000
the core state eigenenergies are
  73-  1s -10286.0661  2s  -1274.4973  2p  -1112.2906  3s   -148.0601  3p    -98.0206

       N       E                     dE             d eps       ncg     rms          rms(c)
DAV:  12    -0.281062271928E+04    0.54534E-03   -0.27078E-03 17190   0.155E-01    0.234E-01
DAV:  13    -0.281062274221E+04   -0.22929E-04   -0.91859E-04 13470   0.872E-02
   1 F= -.28106227E+04 E0= -.28106227E+04  d E =-.316166E-07  mag=     0.0000
```

The transitions use 1320 bands on a 3×3×3 mesh, and are amplified 4e+06 times. These are VASP's rows round the strongest, with the energy in eV on its own scale and ε₂ along xx, yy and zz, cut of the off-diagonal columns, which aren't used:

```
  10240.088432682278      0.002299613276      0.023125100745      0.003999771334
  10240.112833296727      0.001610567503      0.043312154863      0.022335613109
  10240.137233911177      0.007662462261      0.229755206217      0.133726207785
  10240.161634525626      0.030810111437      0.909467939057      0.528043192451
  10240.186035140076      0.081875159686      2.417266131377      1.383131215526
  10240.210435754523      0.146662688243      4.427711179273      2.474455395355
  10240.234836368973      0.184555793534      5.789249758854      3.149061033889
  10240.259236983422      0.170957091377      5.542815515616      2.962993132209
  10240.283637597871      0.119581913371      3.890791428872      2.087792787573
  10240.308038212321      0.062662854721      1.963219271406      1.079003583251
  10240.332438826770      0.027071200054      0.715041737796      0.404500507258
  10240.356839441218      0.022645275544      0.275828258634      0.152794696349
  10240.381240055667      0.044634876546      0.311426655876      0.166116858564
```

In the strongest row the mean of xx, yy and zz is 3.04, so before any further broadening σ = 10240.2 eV × (3.04/4e+06) × 1685 Å³/(ħc = 1973.3 eV Å) = 0.665 Mb, as 1 Å² is 100 Mb. The table's scale differs from the bands' by a constant, and on theirs that row is at 11.41 eV.

With the PAW file's arbitrary constant, the hole changes the energy by (-2810.623) − (-2674.319) = -136.303 eV, and the lowest empty level is at 3.983 eV. So on the scale with that constant, which isn't the photon's energy, the transitions begin at -132.320 eV. This site stands for Ga1.

A hole in Ga2's 1s shell, on a 2×2×2 mesh. The net moment is held, since making a hole flips no spin. The settings with the hole are below, and then the last cycles without it and with it.

```
ENCUT = 450
LREAL = Auto
NBANDS = 374
ISMEAR = 0
SIGMA = 0.03
ISPIN = 2
NELECT = 712.0
METAGGA = R2SCAN
ICORELEVEL = 2
CLNT = 2
CLN = 1
CLL = 0
CLZ = 1
NUPDOWN = 0

       N       E                     dE             d eps       ncg     rms          rms(c)
DAV:  18    -0.267431404076E+04   -0.13785E-03   -0.37376E-04  8040   0.547E-02    0.100E-01
DAV:  19    -0.267431409278E+04   -0.52026E-04   -0.96951E-04 12810   0.605E-02
   1 F= -.26743141E+04 E0= -.26743141E+04  d E =-.268745E-05  mag=     0.0000
the core state eigenenergies are
  73-  1s -10285.6940  2s  -1274.1240  2p  -1111.9176  3s   -147.6804  3p    -97.6406

       N       E                     dE             d eps       ncg     rms          rms(c)
DAV:  12    -0.281099644723E+04    0.24671E-03   -0.20704E-03 17445   0.107E-01    0.281E-01
DAV:  13    -0.281099651438E+04   -0.67145E-04   -0.51386E-04 10095   0.694E-02
   1 F= -.28109965E+04 E0= -.28109965E+04  d E =-.248118E-09  mag=     0.0000
```

The transitions use 1320 bands on a 3×3×3 mesh, and are amplified 4e+06 times. These are VASP's rows round the strongest, with the energy in eV on its own scale and ε₂ along xx, yy and zz, cut of the off-diagonal columns, which aren't used:

```
  10239.835613062067      0.446336852554      0.194919009499      0.018309573268
  10239.860003682792      0.716585435657      0.255991359852      0.022966173230
  10239.884394303519      1.409720914265      0.383399546885      0.043442299464
  10239.908784924244      2.788072517913      0.632322853806      0.087979113956
  10239.933175544971      4.843194105659      1.024835374341      0.156587547064
  10239.957566165696      6.970900282916      1.452758418107      0.228500556981
  10239.981956786423      7.992589750254      1.660703545448      0.264636446622
  10240.006347407150      6.969480629839      1.440574784228      0.234324882449
  10240.030738027875      4.399954311189      0.905412345312      0.151626576262
  10240.055128648602      1.939071662204      0.404597409435      0.069687794283
  10240.079519269328      0.595115435722      0.134169506349      0.023411674313
  10240.103909890055      0.136357450097      0.037926490554      0.006511934096
  10240.128300510780      0.027184612474      0.010206406297      0.001696290054
```

In the strongest row the mean of xx, yy and zz is 3.31, so before any further broadening σ = 10240.0 eV × (3.31/4e+06) × 1685 Å³/(ħc = 1973.3 eV Å) = 0.723 Mb, as 1 Å² is 100 Mb. The table's scale differs from the bands' by a constant, and on theirs that row is at 11.16 eV.

With the PAW file's arbitrary constant, the hole changes the energy by (-2810.997) − (-2674.314) = -136.682 eV, and the lowest empty level is at 3.996 eV. So on the scale with that constant, which isn't the photon's energy, the transitions begin at -132.686 eV. This site stands for Ga2.

### Ir4Pb4O13, a competing phase

Within 0.02 Å its space group is F-43m, and its cell of 21 atoms has these vectors in Å, which fix x, y and z: a₁ = (0.0000, 5.1144, 5.1144); a₂ = (5.1144, 0.0000, 5.1144); a₃ = (5.1144, 5.1144, 0.0000). Each atom's number in VASP's tables for this cell (a supercell has its own), its site and its fractional coordinates are:

(This output is printed above, under “Field gradients at the nuclei of Ga2Ir3Pb3O12, polymorph S23”.)

(This table is printed above, under “Field gradients at the nuclei of Ga2Ir3Pb3O12, polymorph S23”.)

Its holes are made in a supercell of 84 atoms, in which a hole's images lie at least 10.2 Å away. It has no gap, so the electron stays in the cell, at the Fermi level.

A hole in O1's 1s shell, on a 4×4×3 mesh. The settings with the hole are below, and then the last cycles without it and with it.

(This output is printed above, under “Core-level photoemission of Ga2Ir3Pb3O12, polymorph S23”.)

The transitions use 900 bands on a 4×4×4 mesh, and are amplified 10000 times. These are VASP's rows round the strongest, with the energy in eV on its own scale and ε₂ along xx, yy and zz, cut of the off-diagonal columns, which aren't used:

```
    531.153337094946      0.395658230429      0.118645655467      0.395658230429
    531.173666269255      0.448024141504      0.093219941273      0.448024141504
    531.193995443564      0.556981474562      0.085324373830      0.556981474562
    531.214324617873      0.722028352329      0.108977554545      0.722028352329
    531.234653792182      0.882229674746      0.163281410999      0.882229674746
    531.254982966491      0.965835970641      0.231004766611      0.965835970641
    531.275312140800      0.946177471842      0.284824573662      0.946177471842
    531.295641315109      0.841268272863      0.300332056554      0.841268272863
    531.315970489418      0.706862772353      0.277928259462      0.706862772353
    531.336299663727      0.613996800681      0.246405871512      0.613996800681
    531.356628838036      0.583312907255      0.228073068533      0.583312907255
    531.376958012345      0.571355786816      0.213482998642      0.571355786816
    531.397287186654      0.536187316448      0.185237182316      0.536187316448
```

In the strongest row the mean of xx, yy and zz is 0.726, so before any further broadening σ = 531.3 eV × (0.726/10000) × 1070 Å³/(ħc = 1973.3 eV Å) = 2.09 Mb, as 1 Å² is 100 Mb. The table's scale differs from the bands' by a constant, and on theirs that row is at 16.57 eV.

With the PAW file's arbitrary constant, the hole changes the energy by (-2272.703) − (-2145.884) = -126.819 eV, and the lowest empty level is at 5.559 eV, with the Fermi level at 5.556. So on the scale with that constant, which isn't the photon's energy, the transitions begin at -126.816 eV. This site stands for O1, O2.

A hole in O3's 1s shell, on a 4×4×3 mesh. The settings with the hole are below, and then the last cycles without it and with it.

(This output is printed above, under “Core-level photoemission of Ga2Ir3Pb3O12, polymorph S23”.)

The transitions use 900 bands on a 4×4×4 mesh, and are amplified 10000 times. These are VASP's rows round the strongest, with the energy in eV on its own scale and ε₂ along xx, yy and zz, cut of the off-diagonal columns, which aren't used:

```
    522.475664803938      0.380334916912      0.728868216031      0.380334916912
    522.496029911905      0.341889585442      0.613971952292      0.341889585442
    522.516395019872      0.355831917207      0.607388749851      0.355831917207
    522.536760127839      0.499449237214      0.778116689214      0.499449237214
    522.557125235806      0.784160068710      1.054867849133      0.784160068710
    522.577490343772      1.096492797928      1.248556494208      1.096492797928
    522.597855451739      1.248350018897      1.211211979282      1.248350018897
    522.618220559706      1.126327073285      0.952638793173      1.126327073285
    522.638585667673      0.809691304655      0.621158801293      0.809691304655
    522.658950775640      0.501270727589      0.389058671073      0.501270727589
    522.679315883607      0.351515692382      0.334728298649      0.351515692382
    522.699680991573      0.369276197217      0.405858518320      0.369276197217
    522.720046099540      0.454591374501      0.478677386023      0.454591374501
```

In the strongest row the mean of xx, yy and zz is 1.24, so before any further broadening σ = 522.6 eV × (1.24/10000) × 1070 Å³/(ħc = 1973.3 eV Å) = 3.5 Mb, as 1 Å² is 100 Mb. The table's scale differs from the bands' by a constant, and on theirs that row is at 7.89 eV.

With the PAW file's arbitrary constant, the hole changes the energy by (-2272.587) − (-2145.882) = -126.705 eV, and the lowest empty level is at 5.610 eV, with the Fermi level at 5.603. So on the scale with that constant, which isn't the photon's energy, the transitions begin at -126.697 eV. This site stands for O3.

### Ga2O3, a competing phase

Within 0.02 Å its space group is C2/m, and its cell of 10 atoms has these vectors in Å, which fix x, y and z: a₁ = (0.0000, 3.0388, 0.0000); a₂ = (-1.3838, 0.0000, 5.6393); a₃ = (6.1131, -1.5194, -0.0031). Each atom's number in VASP's tables for this cell (a supercell has its own), its site and its fractional coordinates are:

(This output is printed above, under “Field gradients at the nuclei of Ga2Ir3Pb3O12, polymorph S23”.)

(This table is printed above, under “Field gradients at the nuclei of Ga2Ir3Pb3O12, polymorph S23”.)

Its holes are made in a supercell of 60 atoms, in which a hole's images lie at least 8.7 Å away. The electron leaves the cell, whose charge a uniform background cancels.

With this electronic permittivity, from r²SCAN for independent particles, the images' energy is 0.668 eV.

(This output is printed above, under “Core-level photoemission of Ga2Ir3Pb3O12, polymorph S23”.)

A hole in O2's 1s shell, on a 3×3×2 mesh. The settings with the hole are below, and then the last cycles without it and with it.

(This output is printed above, under “Core-level photoemission of Ga2Ir3Pb3O12, polymorph S23”.)

The transitions use 512 bands on a 4×4×3 mesh, and are amplified 10000 times. These are VASP's rows round the strongest, with the energy in eV on its own scale and ε₂ along xx, yy and zz, cut of the off-diagonal columns, which aren't used:

```
    522.306647906464      0.722429904599      1.126810057008      0.991387981052
    522.327573546626      0.698424925607      1.454131804371      0.964760875740
    522.348499186788      0.709016375709      1.591643994636      0.973206054519
    522.369424826950      0.822967279202      1.785935395944      1.023743144126
    522.390350467113      1.114392604271      2.443272449357      1.172961770078
    522.411276107275      1.524156149609      3.414118806936      1.415409082042
    522.432201747437      1.810894296178      3.932737534819      1.606738848918
    522.453127387599      1.750133143027      3.521599085178      1.568500510515
    522.474053027762      1.367839408925      2.545808690456      1.275116150015
    522.494978667924      0.895201701917      1.673676756720      0.873713217961
    522.515904308086      0.546001629727      1.228234211977      0.542497462914
    522.536829948249      0.385796939790      1.149855878790      0.381331605385
    522.557755588411      0.355026608252      1.217384678818      0.401900451742
```

In the strongest row the mean of xx, yy and zz is 2.45, so before any further broadening σ = 522.4 eV × (2.45/10000) × 628 Å³/(ħc = 1973.3 eV Å) = 4.08 Mb, as 1 Å² is 100 Mb. The table's scale differs from the bands' by a constant, and on theirs that row is at 7.73 eV.

With the PAW file's arbitrary constant, the hole changes the energy by (-747.436) − (-617.857) = -129.579 eV, and the lowest empty level is at 4.333 eV. So on the scale with that constant, which isn't the photon's energy, the transitions begin at -125.245 eV. This site stands for O2.

A hole in O3's 1s shell, on a 3×3×2 mesh. The settings with the hole are below, and then the last cycles without it and with it.

(This output is printed above, under “Core-level photoemission of Ga2Ir3Pb3O12, polymorph S23”.)

The transitions use 512 bands on a 4×4×3 mesh, and are amplified 10000 times. These are VASP's rows round the strongest, with the energy in eV on its own scale and ε₂ along xx, yy and zz, cut of the off-diagonal columns, which aren't used:

```
    522.304588682669      0.202430428615      1.784315882426      0.954257004300
    522.325483986155      0.192121160207      1.907408696145      0.979014994593
    522.346379289641      0.175719865656      1.777663295169      0.948199672280
    522.367274593126      0.159766690432      1.871621305504      0.842332022006
    522.388169896612      0.162951548346      2.507283840586      0.728223096020
    522.409065200098      0.197025375609      3.375385785442      0.735936260017
    522.429960503584      0.243275778545      3.813395433472      0.891665542800
    522.450855807069      0.264844099304      3.506505258600      1.048788421266
    522.471751110555      0.242036636803      2.705744199733      1.034236575239
    522.492646414041      0.189675268910      1.840123711391      0.843374675265
    522.513541717527      0.143157966439      1.178503381184      0.657088073888
    522.534437021013      0.130841599529      0.799026967419      0.680129334558
    522.555332324498      0.159224701602      0.662950915019      0.990900454076
```

In the strongest row the mean of xx, yy and zz is 1.65, so before any further broadening σ = 522.4 eV × (1.65/10000) × 628 Å³/(ħc = 1973.3 eV Å) = 2.74 Mb, as 1 Å² is 100 Mb. The table's scale differs from the bands' by a constant, and on theirs that row is at 7.73 eV.

With the PAW file's arbitrary constant, the hole changes the energy by (-747.760) − (-617.860) = -129.900 eV, and the lowest empty level is at 4.332 eV. So on the scale with that constant, which isn't the photon's energy, the transitions begin at -125.568 eV. This site stands for O1, O3.

A hole in Ga1's 1s shell, on a 3×3×2 mesh. The settings with the hole are below, and then the last cycles without it and with it.

```
ENCUT = 450
LREAL = Auto
NBANDS = 158
ISMEAR = 0
SIGMA = 0.03
NELECT = 298.0
METAGGA = R2SCAN
ICORELEVEL = 2
CLNT = 2
CLN = 1
CLL = 0
CLZ = 1

       N       E                     dE             d eps       ncg     rms          rms(c)
DAV:   7    -0.617714975123E+03    0.30186E-04   -0.85572E-04  3260   0.100E-01    0.311E-02
DAV:   8    -0.617714983399E+03   -0.82763E-05   -0.10090E-04  1952   0.437E-02
   1 F= -.61771498E+03 E0= -.61771498E+03  d E =-.198009E-18
the core state eigenenergies are
  37-  1s -10286.6654  2s  -1275.0668  2p  -1112.8618  3s   -148.6502  3p    -98.6095

       N       E                     dE             d eps       ncg     rms          rms(c)
DAV:  14    -0.753133855091E+03    0.77823E-04   -0.46320E-04  3232   0.864E-02    0.280E-02
DAV:  15    -0.753133852240E+03    0.28514E-05   -0.12715E-04  2064   0.362E-02
   1 F= -.75313385E+03 E0= -.75313385E+03  d E =-.137166E-26
```

The transitions use 512 bands on a 4×4×3 mesh, and are amplified 4e+06 times. These are VASP's rows round the strongest, with the energy in eV on its own scale and ε₂ along xx, yy and zz, cut of the off-diagonal columns, which aren't used:

```
  10241.066461645845      1.419186948720      2.597886662375      0.681977056954
  10241.090903791548      1.624115862881      2.682634956821      0.673644173562
  10241.115345937253      1.883142374344      3.072666144533      0.690477486606
  10241.139788082955      2.043978998553      3.569767423638      0.688019884244
  10241.164230228660      2.225674670545      4.208111754386      0.688514588511
  10241.188672374363      2.581671848080      4.915937573893      0.711816611728
  10241.213114520067      2.833709511149      5.107242268936      0.716756194808
  10241.237556665770      2.628011903612      4.479763292478      0.651951189845
  10241.261998811473      2.117515180817      3.569835070127      0.535186326343
  10241.286440957178      1.616764227274      2.936977245993      0.426146974649
  10241.310883102880      1.248169724326      2.599037154151      0.356579401288
  10241.335325248585      1.070682046558      2.279385040199      0.325795662098
  10241.359767394288      1.111954963931      1.963520291647      0.332606973133
```

In the strongest row the mean of xx, yy and zz is 2.89, so before any further broadening σ = 10241.2 eV × (2.89/4e+06) × 628 Å³/(ħc = 1973.3 eV Å) = 0.235 Mb, as 1 Å² is 100 Mb. The table's scale differs from the bands' by a constant, and on theirs that row is at 12.39 eV.

With the PAW file's arbitrary constant, the hole changes the energy by (-753.134) − (-617.715) = -135.419 eV, and the lowest empty level is at 4.270 eV. So on the scale with that constant, which isn't the photon's energy, the transitions begin at -131.149 eV. This site stands for Ga1.

A hole in Ga2's 1s shell, on a 3×3×2 mesh. The settings with the hole are below, and then the last cycles without it and with it.

```
ENCUT = 450
LREAL = Auto
NBANDS = 158
ISMEAR = 0
SIGMA = 0.03
NELECT = 298.0
METAGGA = R2SCAN
ICORELEVEL = 2
CLNT = 2
CLN = 1
CLL = 0
CLZ = 1

       N       E                     dE             d eps       ncg     rms          rms(c)
DAV:   7    -0.617845242918E+03    0.13569E-04   -0.86838E-04  3232   0.101E-01    0.331E-02
DAV:   8    -0.617845245861E+03   -0.29430E-05   -0.90414E-05  1936   0.464E-02
   1 F= -.61784525E+03 E0= -.61784525E+03  d E =-.198320E-17
the core state eigenenergies are
  37-  1s -10286.7429  2s  -1275.2321  2p  -1113.0210  3s   -148.7648  3p    -98.7251

       N       E                     dE             d eps       ncg     rms          rms(c)
DAV:  14    -0.753277884100E+03    0.66869E-04   -0.49404E-04  3128   0.744E-02    0.423E-02
DAV:  15    -0.753277866554E+03    0.17545E-04   -0.57278E-05  1832   0.313E-02
   1 F= -.75327787E+03 E0= -.75327787E+03  d E =-.100419E-13
```

The transitions use 512 bands on a 4×4×3 mesh, and are amplified 4e+06 times. These are VASP's rows round the strongest, with the energy in eV on its own scale and ε₂ along xx, yy and zz, cut of the off-diagonal columns, which aren't used:

```
  10236.332307617819      1.520398883988      3.158310584478      0.286186690168
  10236.356753423666      1.292026894716      3.234808373274      0.236575876417
  10236.381199229516      1.349239242570      3.136807166095      0.214755551369
  10236.405645035364      1.612320538905      3.381770342492      0.229520652615
  10236.430090841213      2.055224983324      4.141320913272      0.283171940700
  10236.454536647061      2.654510260824      4.903243600281      0.360608353458
  10236.478982452909      2.957637450009      5.142775670088      0.401166079219
  10236.503428258759      2.748068947520      4.926187790862      0.373911558663
  10236.527874064606      2.395430729927      4.474817892732      0.314710698165
  10236.552319870456      2.158461994437      3.645840871772      0.266143750436
  10236.576765676304      2.176588515274      2.473420842138      0.272013010589
  10236.601211482153      2.579925581190      1.445849340433      0.362581932542
  10236.625657288001      3.129034899268      0.817601394126      0.488966378453
```

In the strongest row the mean of xx, yy and zz is 2.83, so before any further broadening σ = 10236.5 eV × (2.83/4e+06) × 628 Å³/(ħc = 1973.3 eV Å) = 0.231 Mb, as 1 Å² is 100 Mb. The table's scale differs from the bands' by a constant, and on theirs that row is at 7.65 eV.

With the PAW file's arbitrary constant, the hole changes the energy by (-753.278) − (-617.845) = -135.433 eV, and the lowest empty level is at 4.230 eV. So on the scale with that constant, which isn't the photon's energy, the transitions begin at -131.203 eV. This site stands for Ga2.

### PbO, a competing phase

It has no runs with a core hole.

### The spectra

Each is the mean over directions and sites, broadened by a Gaussian of 0.7 eV and a Lorentzian of 0.4 eV. Energies are counted from where the reference's curve first reaches half its greatest height. Two crystals' maxima need not be the same features. So the reference's whole curve is moved, in steps of 0.01 eV up to 4 either way, and scaled, until it fits the other best by least squares, leaving out the last 4 eV. The misfit is the root mean square of what is left, as a share of the curve's own, and the shift is given only where that is under 15%. Transitions are kept up to 20 eV above the lowest empty level, or until bands run out, so an edge with weak low states ends soon after its main peak. A charged cell's images would raise a tightly bound final state by their energy and lower a free one by as much, so they aren't corrected for. The error bar is the largest of the difference between two crystals' image energies, the fit's own uncertainty, taken as half the range of shifts whose misfit is within a tenth of the best, and the spectra's step of 0.05 eV. Ir's edge in Ga2Ir3Pb3O12 wasn't calculated, as past barium the hole's short life blurs a K edge too much. Pb's edge in Ga2Ir3Pb3O12 wasn't calculated, as past barium the hole's short life blurs a K edge too much. O's edge in PbO has no result, as it has no runs with a hole. In S23 these sites' edges stand in for their element's other sites: O2 and O4 (of 12 sites). In S23 the edge of O1, O3, O9, O10 and O11 is borrowed from a site whose neighbours aren't of the same elements, so that element's curve may lack peaks. In S23 the edge of O3 is borrowed from a site with a core level over 0.6 eV away, or with clearly more or fewer neighbours of the nearest element, which may be of another kind or oxidation state, so a peak that rests on that borrowing may be false.

#### O

The curves' zero, the half height of Ir4Pb4O13's, lies at -124.70 eV on the scale with the file's constant. The cross-sections are in Mb per atom.

| Energy (eV) | Ga2Ir3Pb3O12 (S23) | Ir4Pb4O13 | Ga2O3 |
| --- | --- | --- | --- |
| -5.10 | 0.00381 | 0.00401 | 0 |
| -4.85 | 0.00487 | 0.0052 | 0 |
| -4.60 | 0.00604 | 0.00649 | 0 |
| -4.35 | 0.0073 | 0.00786 | 0 |
| -4.10 | 0.00874 | 0.00953 | 0.00137 |
| -3.85 | 0.0104 | 0.012 | 0.00198 |
| -3.60 | 0.0125 | 0.015 | 0.00277 |
| -3.35 | 0.0152 | 0.0195 | 0.00382 |
| -3.10 | 0.0191 | 0.0273 | 0.00499 |
| -2.85 | 0.0257 | 0.0436 | 0.00624 |
| -2.60 | 0.0381 | 0.0786 | 0.00761 |
| -2.35 | 0.0609 | 0.139 | 0.00911 |
| -2.10 | 0.0947 | 0.209 | 0.0108 |
| -1.85 | 0.129 | 0.247 | 0.0127 |
| -1.60 | 0.148 | 0.237 | 0.0151 |
| -1.35 | 0.146 | 0.199 | 0.0182 |
| -1.10 | 0.152 | 0.165 | 0.0228 |
| -0.85 | 0.206 | 0.161 | 0.0298 |
| -0.60 | 0.328 | 0.203 | 0.041 |
| -0.35 | 0.495 | 0.302 | 0.0574 |
| -0.10 | 0.677 | 0.465 | 0.0803 |
| +0.15 | 0.874 | 0.678 | 0.113 |
| +0.40 | 1.06 | 0.881 | 0.16 |
| +0.65 | 1.15 | 1 | 0.221 |
| +0.90 | 1.15 | 1.02 | 0.304 |
| +1.15 | 1.08 | 0.969 | 0.423 |
| +1.40 | 0.998 | 0.898 | 0.576 |
| +1.65 | 0.912 | 0.865 | 0.748 |
| +1.90 | 0.836 | 0.867 | 0.922 |
| +2.15 | 0.783 | 0.846 | 1.09 |
| +2.40 | 0.764 | 0.792 | 1.22 |
| +2.65 | 0.769 | 0.757 | 1.28 |
| +2.90 | 0.767 | 0.77 | 1.26 |
| +3.15 | 0.732 | 0.798 | 1.18 |
| +3.40 | 0.661 | 0.775 | 1.08 |
| +3.65 | 0.576 | 0.692 | 0.958 |
| +3.90 | 0.509 | 0.606 | 0.844 |
| +4.15 | 0.462 | 0.562 | 0.764 |
| +4.40 | 0.41 | 0.542 | 0.737 |
| +4.65 | 0.342 | 0.516 | 0.747 |
| +4.90 | 0.277 | 0.488 | 0.764 |
| +5.15 | 0.239 | 0.466 | 0.776 |
| +5.40 | 0.251 | 0.44 | 0.788 |
| +5.65 | 0.32 | 0.415 | 0.804 |
| +5.90 | 0.43 | 0.399 | 0.825 |
| +6.15 | 0.558 | 0.383 | 0.85 |
| +6.40 | 0.678 | 0.364 | 0.872 |
| +6.65 | 0.762 | 0.351 | 0.885 |
| +6.90 | 0.8 | 0.347 | 0.884 |
| +7.15 | 0.806 | 0.342 | 0.87 |
| +7.40 | 0.796 | 0.339 | 0.855 |
| +7.65 | 0.775 | 0.358 | 0.867 |
| +7.90 | 0.752 | 0.415 | 0.914 |
| +8.15 | 0.731 | 0.509 | 0.965 |
| +8.40 | 0.713 | 0.616 | 0.99 |
| +8.65 | 0.69 | 0.709 | 0.989 |
| +8.90 | 0.662 | 0.749 | 0.981 |
| +9.15 | 0.633 | 0.713 | 0.979 |
| +9.40 | 0.6 | 0.632 | 0.966 |
| +9.65 | 0.563 | 0.547 | 0.919 |
| +9.90 | 0.527 | 0.479 | 0.833 |
| +10.15 | 0.501 | 0.44 | 0.729 |
| +10.40 | 0.483 | 0.43 | 0.63 |
| +10.65 | 0.464 | 0.448 | 0.54 |
| +10.90 | 0.436 | 0.502 | 0.465 |
| +11.15 | 0.404 | 0.576 | 0.405 |
| +11.40 | 0.376 | 0.622 | 0.36 |
| +11.65 | 0.359 | 0.621 | 0.329 |
| +11.90 | 0.351 | 0.595 | 0.31 |
| +12.15 | 0.349 | 0.555 | 0.3 |
| +12.40 | 0.347 | 0.506 | 0.298 |
| +12.65 | 0.345 | 0.477 | 0.298 |
| +12.90 | 0.344 | 0.482 | 0.298 |
| +13.15 | 0.346 | 0.511 | 0.292 |
| +13.40 | 0.348 | 0.557 | 0.283 |
| +13.65 | 0.351 | 0.6 | 0.271 |
| +13.90 | 0.357 | 0.605 | 0.257 |
| +14.15 | 0.365 | 0.568 | 0.24 |
| +14.40 | 0.373 | 0.519 | 0.226 |
| +14.65 | 0.38 | 0.476 | 0.22 |
| +14.90 | 0.387 | 0.443 | 0.222 |
| +15.15 | 0.39 | 0.43 | 0.231 |
| +15.40 | 0.389 | 0.436 | 0.241 |
| +15.65 | 0.388 | 0.434 | 0.254 |
| +15.90 | 0.39 | 0.412 | 0.275 |
| +16.15 | 0.394 | 0.378 | 0.298 |
| +16.40 | 0.4 | 0.347 | 0.319 |
| +16.65 | 0.406 | 0.327 | 0.34 |
| +16.90 |  |  | 0.36 |
| +17.15 |  |  | 0.373 |
| +17.40 |  |  | 0.379 |
| +17.65 |  |  | 0.378 |
| +17.90 |  |  | 0.367 |

#### Ga

The curves' zero, the half height of Ga2O3's, lies at -127.91 eV on the scale with the file's constant. The cross-sections are in Mb per atom.

| Energy (eV) | Ga2Ir3Pb3O12 (S23) | Ga2O3 |
| --- | --- | --- |
| -7.80 | 0 | 0 |
| -7.55 | 0 | 0 |
| -7.30 | 0 | 0 |
| -7.05 | 0 | 0 |
| -6.80 | 0 | 0 |
| -6.55 | 0 | 0 |
| -6.30 | 0 | 0 |
| -6.05 | 0 | 0 |
| -5.80 | 0 | 0 |
| -5.55 | 0.000184 | 0.000119 |
| -5.30 | 0.000252 | 0.000165 |
| -5.05 | 0.00037 | 0.000212 |
| -4.80 | 0.000566 | 0.000261 |
| -4.55 | 0.000817 | 0.000315 |
| -4.30 | 0.001 | 0.000383 |
| -4.05 | 0.00105 | 0.000471 |
| -3.80 | 0.00109 | 0.000598 |
| -3.55 | 0.0014 | 0.000762 |
| -3.30 | 0.00218 | 0.00097 |
| -3.05 | 0.00366 | 0.00127 |
| -2.80 | 0.00581 | 0.00171 |
| -2.55 | 0.00808 | 0.00226 |
| -2.30 | 0.00989 | 0.00278 |
| -2.05 | 0.011 | 0.00315 |
| -1.80 | 0.0114 | 0.00363 |
| -1.55 | 0.0113 | 0.00464 |
| -1.30 | 0.0109 | 0.00631 |
| -1.05 | 0.0104 | 0.00876 |
| -0.80 | 0.0102 | 0.0129 |
| -0.55 | 0.0103 | 0.0206 |
| -0.30 | 0.0107 | 0.0332 |
| -0.05 | 0.0112 | 0.0486 |
| +0.20 | 0.0121 | 0.06 |
| +0.45 | 0.0134 | 0.0631 |
| +0.70 | 0.0157 | 0.0603 |
| +0.95 | 0.0194 | 0.0572 |
| +1.20 | 0.0256 | 0.0576 |
| +1.45 | 0.0367 | 0.0631 |
| +1.70 | 0.0565 | 0.0725 |
| +1.95 | 0.0868 | 0.0813 |
| +2.20 | 0.121 | 0.083 |
| +2.45 | 0.146 | 0.0766 |
| +2.70 | 0.158 | 0.069 |
| +2.95 | 0.157 | 0.0668 |
| +3.20 | 0.144 | 0.0688 |
| +3.45 | 0.125 | 0.0714 |
| +3.70 | 0.112 | 0.0745 |
| +3.95 | 0.108 | 0.0802 |
| +4.20 | 0.109 | 0.0883 |
| +4.45 | 0.108 | 0.0953 |
| +4.70 | 0.0999 | 0.097 |
| +4.95 | 0.0876 | 0.0932 |
| +5.20 | 0.0776 | 0.0864 |
| +5.45 | 0.0718 | 0.0783 |
| +5.70 | 0.0684 | 0.0698 |
| +5.95 | 0.0647 | 0.0626 |
| +6.20 | 0.0593 | 0.0575 |
| +6.45 | 0.0532 | 0.0542 |
| +6.70 | 0.0478 | 0.052 |
| +6.95 | 0.0437 | 0.0498 |
| +7.20 | 0.0412 | 0.0463 |
| +7.45 | 0.0401 | 0.0422 |
| +7.70 | 0.0397 | 0.0385 |
| +7.95 | 0.0391 | 0.0353 |
| +8.20 | 0.038 | 0.0326 |
| +8.45 | 0.0366 | 0.0306 |
| +8.70 | 0.0355 | 0.0294 |
| +8.95 | 0.0345 | 0.0288 |
| +9.20 | 0.0336 | 0.0289 |
| +9.45 | 0.0324 | 0.0302 |
| +9.70 | 0.0309 | 0.0329 |
| +9.95 | 0.0293 | 0.0361 |
| +10.20 | 0.0278 | 0.038 |
| +10.45 | 0.0267 | 0.0374 |
| +10.70 | 0.0258 | 0.0351 |
| +10.95 | 0.0249 | 0.0326 |
| +11.20 | 0.0239 | 0.0306 |
| +11.45 | 0.023 | 0.0291 |
| +11.70 | 0.0221 | 0.0281 |
| +11.95 | 0.0211 | 0.028 |
| +12.20 | 0.0202 | 0.0292 |
| +12.45 | 0.0195 | 0.0311 |
| +12.70 | 0.0187 | 0.0323 |
| +12.95 | 0.0178 | 0.0322 |
| +13.20 | 0.0169 | 0.0313 |
| +13.45 | 0.016 | 0.0304 |
| +13.70 | 0.0151 | 0.0295 |
| +13.95 | 0.0144 | 0.0283 |
| +14.20 |  | 0.0274 |
| +14.45 |  | 0.0276 |
| +14.70 |  | 0.0286 |
| +14.95 |  | 0.0288 |
| +15.20 |  | 0.0278 |
| +15.45 |  | 0.0261 |

| Element | Phase | Reference | Up to five most prominent maxima, in eV (height in Mb) | Misfit to the reference (%) | Shift that aligns them (eV) |
| --- | --- | --- | --- | --- | --- |
| O | Ga2Ir3Pb3O12 (S23) | Ir4Pb4O13 | +0.8 (1.16), +7.1 (0.807) | 27.3 | shapes differ |
| O | Ir4Pb4O13 | Ir4Pb4O13 | -1.8 (0.249), +0.8 (1.02), +8.9 (0.749), +11.5 (0.627), +13.8 (0.609) | the reference |  |
| O | Ga2O3 | Ir4Pb4O13 | +2.7 (1.28), +8.5 (0.991) | 36.1 | shapes differ |
| Ga | Ga2Ir3Pb3O12 (S23) | Ga2O3 | +2.8 (0.159) | 40.7 | shapes differ |
| Ga | Ga2O3 | Ga2O3 | +0.4 (0.0631), +2.1 (0.0835), +4.6 (0.0971), +10.2 (0.0381), +12.8 (0.0324) | the reference |  |

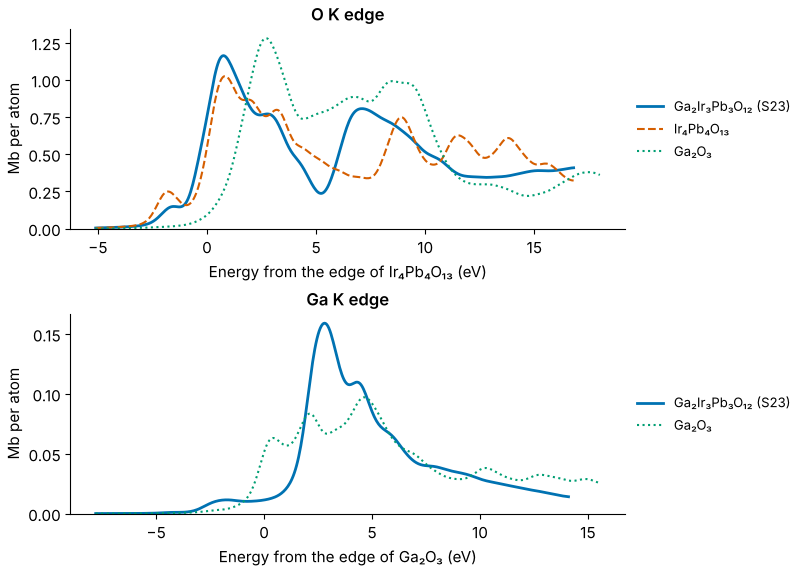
The K edges of a powder of Ga2Ir3Pb3O12 (S23) and of its competing phases, with a whole core hole, in r²SCAN. Lines are broadened by a Gaussian of 0.7 eV and a Lorentzian of 0.4 eV. The hole's lifetime isn't included, and would blur a heavy element's edge much more.

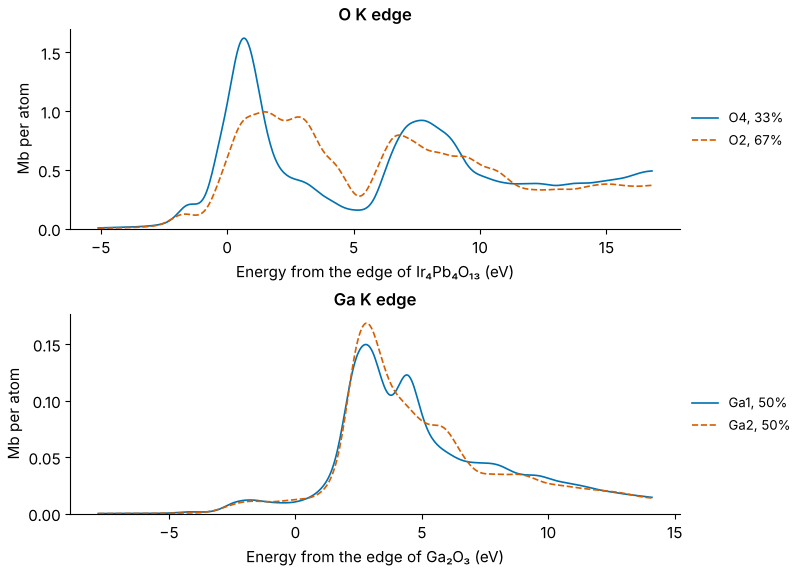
The K edges of single sites of Ga2Ir3Pb3O12 (S23), each with the share of the element's atoms that it stands for.


Each is the whole time from the start to the converged result. Like runs can differ several times over from one machine to another.

```
```

Further known sources of error: forms, sites, paths or phases that the search missed.

